# Simulated properties of Se4Si3Cl4, polymorph S1 (part 1 of 2)

The nominal charges in Se4Si3Cl4 are Se +4, Si -4 and Cl -1. A structure search gave the polymorphs and their orderings their names. “The learned potential” is the interatomic potential of that search. PET-MAD and PET-OMat are open learned potentials, and are named wherever they're used. Our DFT code, like VASP, is a plane-wave DFT code. These logs supplement a report on the compound, whose other calculations supply the inputs that aren't derived here.

S1, an ordered state, as relaxed in r²SCAN+rVV10 with no U, in fractional coordinates:
P1; a 6.202, b 8.003, c 12.420, α 98.3, β 91.3, γ 90.0
Si 0.685 0.529 0.439
Si 0.185 0.758 0.440
Si 0.441 0.649 0.944
Si 0.099 0.171 0.069
Si 0.860 0.289 0.574
Si 0.360 0.059 0.573
Se 0.817 0.263 0.389
Se 0.321 0.000 0.389
Se 0.729 0.555 0.624
Se 0.224 0.818 0.624
Se 0.703 0.075 0.647
Se 0.204 0.306 0.645
Se 0.342 0.512 0.368
Se 0.843 0.743 0.366
Cl 0.076 0.133 0.905
Cl 0.587 0.842 0.884
Cl 0.954 0.392 0.126
Cl 0.127 0.639 0.896
Cl 0.586 0.428 0.887
Cl 0.413 0.181 0.117
Cl 0.953 0.978 0.129
Cl 0.464 0.687 0.108
Si has 4 Se/Cl at 2.02–2.29 Å.
By those neighbours, the Si polyhedra share corners and edges with one another and form isolated groups and sheets. All the bonds between cations and anions together form isolated groups and sheets.

A calculation below may use another cell or other axes, or relax the structure again.

## Elastic constants of Se4Si3Cl4, polymorph S1

The elastic tensor says how hard the crystal is to deform in each way, and so whether it is mechanically stable, how stiff a polycrystal or a film of it would be, and how fast sound travels in it. It is found here by straining the cell a little, relaxing the atoms and reading the stress.

### The set-up

The calculations are in VASP, with the projector augmented-wave method, plane waves up to 600 eV and r²SCAN+rVV10. The cell has 22 atoms, and its k-mesh is 3×2×2, centred on Γ. There is no spin polarisation or spin–orbit coupling. Every distorted cell keeps that mesh and the same Fourier grids, of which the finer is 90×120×180, so that the errors of the grids cancel between cells. VASP calculates one fixed geometry at a time, which is called a point, and a quasi-Newton optimiser outside it moves the atoms between points, with a first guess at the curvatures that it corrects as it goes. The first point of a run starts from rough orbitals in PBE.

These settings move the minimum a little, so the cell was relaxed again, from where an earlier relaxation had ended, and then the atoms alone. The points' volumes were 609.81, 622.08, 607.71, 607.71, 607.71, 607.71 and 607.71 Å³. The second is a deliberate change, which tests the stress against the energy. A soft crystal's stress depends strongly on where its atoms sit, so the limit on forces is 3 meV/Å, or 6 after eight points. VASP's input for the last of these points was:

```
ENCUT = 600
PREC = Normal
LASPH = True
GGA_COMPAT = False
LMAXMIX = 6
LREAL = False
ISIF = 2
ALGO = Normal
EDIFF = 1.1e-06
NELM = 100
NELMIN = 5
NBANDS = 84
ISMEAR = 0
SIGMA = 0.03
NGXF = 90
NGYF = 120
NGZF = 180
NGX = 40
NGY = 50
NGZ = 80
AMIX = 0.4
AMIX_MAG = 0.6
BMIX_MAG = 0.3
AMIN = 0.1
METAGGA = R2SCAN
LUSE_VDW = True
IVDW_NL = 2
BPARAM = 11.95
CPARAM = 0.0093
```

At the first point the electrons settled in these cycles, whose columns are the step, the energy in eV, its change, the change of the band energy, the number of evaluations, and the residuals of the orbitals and of the density:

```
DAV:   1    -0.232221596648E+03   -0.23222E+03   -0.35212E+00  1456   0.809E+00    0.466E+00
DAV:   2    -0.232160757740E+03    0.60839E-01   -0.21230E-01  1568   0.156E+00    0.311E+00
DAV:   3    -0.232162018185E+03   -0.12604E-02   -0.12902E-01  1568   0.977E-01    0.387E-01
DAV:   4    -0.232157667632E+03    0.43506E-02   -0.23354E-02  1560   0.452E-01    0.173E-01
DAV:   5    -0.232157537778E+03    0.12985E-03   -0.24167E-03  1728   0.130E-01    0.102E-01
DAV:   6    -0.232157384365E+03    0.15341E-03   -0.16081E-04  1768   0.509E-02    0.483E-02
DAV:   7    -0.232157283092E+03    0.10127E-03   -0.11170E-04  1768   0.459E-02    0.116E-02
DAV:   8    -0.232157259825E+03    0.23267E-04   -0.10994E-04  1864   0.345E-02    0.884E-03
DAV:   9    -0.232157254802E+03    0.50224E-05   -0.26490E-05  1744   0.184E-02    0.648E-03
DAV:  10    -0.232157254407E+03    0.39532E-06   -0.62030E-06  1464   0.770E-03
```

For each point the next listing has VASP's last cycle, its energy in eV and its stress, and then the largest force. The stress is in kbar, in the order xx, yy, zz, xy, yz, zx, and is positive in compression. Below, stresses are multiplied by −0.1, to be in GPa and positive in tension, and are put in the order xx, yy, zz, yz, xz, xy.

```
point 1
DAV:  10    -0.232157254407E+03    0.39532E-06   -0.62030E-06  1464   0.770E-03
   1 F= -.23215725E+03 E0= -.23215725E+03  d E =-.665926E-12
  in kB      -0.25041    -0.52974    -0.06451    -0.00470    -0.02570    -0.11271
  largest force 52.1 meV/Å
point 2
DAV:  11    -0.232146705836E+03    0.22483E-06   -0.39175E-07   856   0.191E-03
   1 F= -.23214671E+03 E0= -.23214671E+03  d E =-.361585E-13
  in kB      -2.35629    -2.60862    -1.93591    -0.00198    -0.01515    -0.06863
  largest force 47.7 meV/Å
point 3
DAV:   9    -0.232160407018E+03    0.72006E-06   -0.76097E-06  1600   0.788E-03
   1 F= -.23216041E+03 E0= -.23216041E+03  d E =-.111884E-21
  in kB      -0.16773    -0.13111    -0.02931    -0.06200    -0.00103     0.13461
  largest force 11.7 meV/Å
point 4
DAV:   5    -0.232160407440E+03   -0.16824E-07   -0.11140E-07   816   0.110E-03
   1 F= -.23216041E+03 E0= -.23216041E+03  d E =-.542706E-22
  in kB      -0.19769    -0.17247    -0.05966    -0.06223    -0.00321     0.13775
  largest force 11.7 meV/Å
point 5
DAV:   7    -0.232160592694E+03    0.71147E-06   -0.20394E-06  1072   0.460E-03
   1 F= -.23216059E+03 E0= -.23216059E+03  d E =-.180662E-22
  in kB      -0.05305    -0.02677    -0.10471    -0.03787    -0.00206     0.05744
  largest force 4.4 meV/Å
point 6
DAV:   7    -0.232160649761E+03    0.13034E-06   -0.44138E-07   808   0.239E-03
   1 F= -.23216065E+03 E0= -.23216065E+03  d E =-.283105E-22
  in kB      -0.10352    -0.06913    -0.13295    -0.05220    -0.01922     0.07379
  largest force 1.1 meV/Å
point 7
DAV:   5    -0.232160649671E+03   -0.45820E-08   -0.14121E-08   696   0.387E-04
   1 F= -.23216065E+03 E0= -.23216065E+03  d E =-.272630E-22
  in kB      -0.10393    -0.06979    -0.13047    -0.05345    -0.01793     0.07407
  largest force 1.1 meV/Å
```

The last point's cell, and its atoms' positions in Å and forces in eV/Å, follow. The atoms are in the order 6 Si, 8 Cl and 8 Se.

```
  volume of cell :      607.71
      direct lattice vectors                 reciprocal lattice vectors
    -6.199543463 -0.000732339 -0.009443488    -0.161296746 -0.000032905 -0.003578128
     0.001392676 -7.993434303  0.010728592     0.000042844 -0.125127393 -0.018422863
    -0.271715630 -1.805925584 12.265146988    -0.000124227  0.000109426  0.081545200

 POSITION                                       TOTAL-FORCE (eV/Angst)
 -----------------------------------------------------------------------------------
     -2.07605     -4.55330      5.39123        -0.000103      0.000347     -0.000150
     -5.17938     -2.72849      5.38865         0.000005     -0.000093      0.000123
     -3.71840     -4.51219     11.58496         0.000090      0.000172      0.000481
     -5.59811     -6.75766      0.83947         0.000095     -0.000127     -0.000272
     -1.02452     -6.72171      7.04381        -0.000180     -0.000338      0.000054
     -4.12077     -8.54747      7.03638        -0.000356      0.000282     -0.000108
     -5.96214     -8.58414     11.08440         0.000208     -0.000032      0.000204
     -2.78754     -2.87381     10.84588         0.000176      0.000188     -0.000021
     -0.30937     -5.08612      1.53593         0.000386     -0.000479      0.000033
     -5.65316     -4.50439     10.99622         0.000193      0.000007     -0.000401
     -2.80832     -6.18400     10.89959         0.000193      0.000305     -0.000244
     -3.66311     -6.76441      1.42737         0.000345      0.000075      0.000251
     -0.32939     -0.40294      1.57668         0.000358     -0.000153     -0.000078
     -3.35540     -2.68388      1.34010         0.000235     -0.000256     -0.000239
     -1.21994     -6.58104      4.77578         0.000454     -0.000218     -0.000187
     -4.29557     -0.71996      4.75412         0.000485      0.000002      0.000105
     -1.88049     -4.69394      7.65932        -0.000998      0.000273      0.000191
     -5.00592     -2.56256      7.66009        -0.000872      0.000025      0.000085
     -2.01869     -8.56682      7.93566        -0.000063     -0.000211     -0.000036
     -5.11339     -6.69371      7.90536        -0.000132     -0.000200      0.000096
     -4.18667     -4.58223      4.51980        -0.000183      0.000247     -0.000069
     -1.08210     -2.70813      4.49923        -0.000336      0.000185      0.000183
 -----------------------------------------------------------------------------------
    total drift:                               -0.000970      0.002641      0.000641
```

This is the unstrained structure of polymorph S1. Reduced by its symmetry, with the conventional cell in Å and degrees and one atom of each site, it is:

```
P1; a 6.200, b 7.993, c 12.400, α 98.5, β 91.2, γ 90.0
Si 0.684 0.530 0.439
Si 0.184 0.758 0.440
Si 0.442 0.649 0.945
Si 0.100 0.170 0.068
Si 0.860 0.289 0.574
Si 0.360 0.060 0.573
Se 0.820 0.265 0.389
Se 0.324 0.998 0.388
Se 0.724 0.554 0.624
Se 0.220 0.821 0.625
Se 0.703 0.074 0.646
Se 0.203 0.308 0.645
Se 0.341 0.510 0.369
Se 0.841 0.744 0.367
Cl 0.078 0.130 0.904
Cl 0.589 0.840 0.884
Cl 0.955 0.392 0.125
Cl 0.127 0.639 0.897
Cl 0.586 0.427 0.888
Cl 0.414 0.180 0.116
Cl 0.952 0.979 0.129
Cl 0.463 0.689 0.109
Se has 2 Si at 2.28–2.29 Å; Si–Cl contacts of 2.02 Å.
```

Tensors and directions refer to the frame that has x along a and y along b. In it the conventional cell's vectors, in Å, are:

```
a = 6.1995 0.0007 0.0094
b = -0.0014 7.9934 -0.0107
c = -0.2717 -1.8059 12.2651
```

### The strained cells

Hooke's law in Voigt's notation is σ = C ε, where the indices 1 to 6 stand for xx, yy, zz, yz, xz and xy, and a shear is the engineering strain, twice the tensor's entry. The symmetry of this cell leaves 21 independent constants. Each strain gives six stresses, and 6 strains fix them all. Each is taken with both signs, and half the difference of the two stresses is used, which cancels the stress at rest and the term of second order. In each run the first point has the atoms carried along by the strain, and the later ones relax them at a fixed cell. The last geometry is calculated again, from its own orbitals, since the stress settles later than the energy. The forces' change between such repeats is their noise, and can take them a little over the limit.

Strain 1 is ε₁ = 1%.

```
point 1
DAV:  10    -0.232139037690E+03    0.55301E-06   -0.56811E-06  1472   0.768E-03
   1 F= -.23213904E+03 E0= -.23213904E+03  d E =-.145088E-16
  in kB     -11.47788    -3.45732    -1.57417    -0.06955     0.01046    -2.10860
  largest force 351.3 meV/Å
point 2
DAV:   8    -0.232153028075E+03   -0.31720E-06   -0.49431E-06  1272   0.716E-03
   1 F= -.23215303E+03 E0= -.23215303E+03  d E =-.157459E-14
  in kB      -3.57045    -1.03067    -0.32104    -0.09323    -0.05868     0.04667
  largest force 22.6 meV/Å
point 3
DAV:   6    -0.232153166066E+03   -0.58679E-06   -0.10873E-06  1000   0.411E-03
   1 F= -.23215317E+03 E0= -.23215317E+03  d E =-.159205E-13
  in kB      -4.13275    -1.09298    -0.31754    -0.06394    -0.04285    -0.17133
  largest force 1.9 meV/Å
point 4
DAV:   5    -0.232153173127E+03   -0.74712E-06   -0.31887E-06   984   0.571E-03
   1 F= -.23215317E+03 E0= -.23215317E+03  d E =-.203844E-13
  in kB      -4.14272    -1.12734    -0.34357    -0.07696    -0.04109    -0.14427
  largest force 1.9 meV/Å
point 5
DAV:  14    -0.232153173207E+03   -0.61846E-10    0.32334E-12   708   0.337E-06
   1 F= -.23215317E+03 E0= -.23215317E+03  d E =-.219427E-13
  in kB      -4.14201    -1.12684    -0.34339    -0.07694    -0.04137    -0.14443
  largest force 2.0 meV/Å
```

The last point's cell, positions and forces are:

```
  volume of cell :      613.78
      direct lattice vectors                 reciprocal lattice vectors
    -6.261538900 -0.000732300 -0.009443500    -0.159699748 -0.000032905 -0.003578129
     0.001406600 -7.993434300  0.010728600     0.000042419 -0.125127393 -0.018422863
    -0.274432800 -1.805925600 12.265147000    -0.000122997  0.000109426  0.081545200

 POSITION                                       TOTAL-FORCE (eV/Angst)
 -----------------------------------------------------------------------------------
     -2.08575     -4.54800      5.39190        -0.000260      0.000184     -0.000247
     -5.22015     -2.73246      5.38937        -0.000276     -0.000248     -0.000237
     -3.75181     -4.51101     11.58709        -0.000745      0.000034     -0.000206
     -5.65388     -6.76027      0.83692         0.000896      0.000109      0.000183
     -1.04918     -6.72583      7.04333         0.000220     -0.000148      0.000075
     -4.17635     -8.54223      7.03619         0.000134      0.000278      0.000231
     -6.02084     -8.58675     11.08177        -0.000320     -0.000234     -0.000018
     -2.81630     -2.87492     10.84849        -0.000241     -0.000168     -0.000129
     -0.29996     -5.08688      1.53352         0.000265     -0.000341     -0.000052
     -5.68746     -4.49970     10.99960         0.001843     -0.000076      0.000789
     -2.84387     -6.18381     10.90071        -0.000225      0.000188      0.000019
     -3.71812     -6.77137      1.42391        -0.001708      0.000027     -0.000625
     -0.32874     -0.40246      1.57427         0.000422      0.000061      0.000156
     -3.38574     -2.68371      1.34228         0.000605      0.000297      0.000037
     -1.23244     -6.57763      4.77430        -0.000416      0.000232     -0.000174
     -4.33791     -0.72245      4.75320        -0.000608     -0.000140     -0.000168
     -1.90242     -4.69618      7.66094         0.000231     -0.000212      0.000112
     -5.05997     -2.55881      7.66159         0.000448      0.000139      0.000168
     -2.06893     -8.56003      7.93502        -0.000597     -0.000288     -0.000406
     -5.19461     -6.69896      7.90431        -0.000529      0.000264     -0.000201
     -4.20181     -4.57566      4.52117         0.000427     -0.000276      0.000257
     -1.06609     -2.71378      4.50013         0.000432      0.000319      0.000435
 -----------------------------------------------------------------------------------
    total drift:                               -0.000650      0.001623      0.000167
```

Strain 1 reversed is ε₁ = −1%.

```
point 1
DAV:  10    -0.232137539180E+03    0.55618E-06   -0.50400E-06  1464   0.724E-03
   1 F= -.23213754E+03 E0= -.23213754E+03  d E =-.385840E-22
  in kB      12.10858     3.48553     1.40011    -0.03640    -0.04769     2.53048
  largest force 381.8 meV/Å
point 2
DAV:   8    -0.232152020732E+03   -0.74279E-06   -0.38433E-06  1256   0.613E-03
   1 F= -.23215202E+03 E0= -.23215202E+03  d E =-.314146E-15
  in kB       4.14587     0.97912     0.09249    -0.00727     0.01055     0.28521
  largest force 14.9 meV/Å
point 3
DAV:   7    -0.232152128308E+03    0.99267E-06   -0.19085E-06  1048   0.441E-03
   1 F= -.23215213E+03 E0= -.23215213E+03  d E =-.132207E-15
  in kB       4.32290     1.09705     0.10042    -0.03374     0.03133     0.35413
  largest force 5.0 meV/Å
point 4
DAV:   7    -0.232152194150E+03    0.30412E-07   -0.10235E-06   856   0.307E-03
   1 F= -.23215219E+03 E0= -.23215219E+03  d E =-.158197E-15
  in kB       4.34066     1.12907     0.11640    -0.02889     0.01578     0.33202
  largest force 1.4 meV/Å
point 5
DAV:  14    -0.232152193995E+03    0.10004E-10   -0.36760E-11   708   0.174E-05
   1 F= -.23215219E+03 E0= -.23215219E+03  d E =-.157805E-15
  in kB       4.34151     1.12916     0.11646    -0.02832     0.01553     0.33245
  largest force 1.4 meV/Å
```

The last point's cell, positions and forces are:

```
  volume of cell :      601.63
      direct lattice vectors                 reciprocal lattice vectors
    -6.137548100 -0.000732300 -0.009443500    -0.162926004 -0.000032906 -0.003578128
     0.001378800 -7.993434300  0.010728600     0.000043276 -0.125127393 -0.018422863
    -0.268998400 -1.805925600 12.265147000    -0.000125482  0.000109426  0.081545200

 POSITION                                       TOTAL-FORCE (eV/Angst)
 -----------------------------------------------------------------------------------
     -2.06878     -4.55760      5.39014        -0.000949     -0.000226     -0.000629
     -5.14108     -2.72352      5.38793        -0.000778      0.000368     -0.000676
     -3.67996     -4.51332     11.58262        -0.000751     -0.000407     -0.000590
     -5.53803     -6.75735      0.84212         0.000935      0.000890      0.000388
     -1.00528     -6.71681      7.04450         0.000806      0.000251      0.000466
     -4.07054     -8.55168      7.03707         0.000663     -0.000303      0.000646
     -5.89791     -8.58331     11.08711         0.000266      0.000133      0.000248
     -2.75522     -2.87120     10.84457         0.000436     -0.000300     -0.000150
     -0.31474     -5.08779      1.53818         0.000081     -0.000033     -0.000023
     -5.61350     -4.51027     10.99169        -0.000291      0.000238      0.000471
     -2.76682     -6.18318     10.89709         0.000409      0.000053     -0.000016
     -3.60431     -6.75887      1.43241         0.000568     -0.000540     -0.000141
     -0.32496     -0.40633      1.57856        -0.000524      0.000065      0.000110
     -3.32083     -2.68602      1.33766         0.000225     -0.000297     -0.000244
     -1.21153     -6.58436      4.77749         0.000109     -0.000370      0.000020
     -4.25708     -0.71575      4.75573         0.000076      0.000397      0.000030
     -1.86249     -4.69004      7.65716        -0.000379      0.000410      0.000006
     -4.95585     -2.56603      7.65850        -0.000332     -0.000306      0.000098
     -1.97395     -8.57197      7.93727         0.000377     -0.000186     -0.000403
     -5.03782     -6.68827      7.90735         0.000290      0.000100     -0.000351
     -4.17371     -4.58682      4.51755        -0.000640     -0.000186      0.000320
     -1.10017     -2.70241      4.49732        -0.000597      0.000248      0.000420
 -----------------------------------------------------------------------------------
    total drift:                                0.000180      0.002235      0.001843
```

Strain 2 is ε₂ = 1%.

```
point 1
DAV:  10    -0.232138597879E+03    0.67031E-06   -0.54002E-06  1456   0.761E-03
   1 F= -.23213860E+03 E0= -.23213860E+03  d E =-.360793E-17
  in kB      -3.46710   -11.76193    -2.43847    -0.01417    -0.02123     1.97019
  largest force 273.0 meV/Å
point 2
DAV:   8    -0.232157678504E+03   -0.27493E-06   -0.50282E-06  1392   0.686E-03
   1 F= -.23215768E+03 E0= -.23215768E+03  d E =-.335412E-11
  in kB      -1.01120    -1.07864    -0.66369    -0.14626    -0.10134     0.07771
  largest force 17.9 meV/Å
point 3
DAV:   7    -0.232157793926E+03   -0.41211E-07   -0.44906E-07   856   0.250E-03
   1 F= -.23215779E+03 E0= -.23215779E+03  d E =-.319985E-11
  in kB      -1.16579    -1.80125    -0.61026    -0.10963    -0.08192     0.22069
  largest force 1.3 meV/Å
point 4
DAV:   5    -0.232157793914E+03   -0.94042E-09   -0.74467E-09   756   0.312E-04
   1 F= -.23215779E+03 E0= -.23215779E+03  d E =-.311164E-11
  in kB      -1.16575    -1.79681    -0.61242    -0.11050    -0.08163     0.21911
  largest force 1.7 meV/Å
```

The last point's cell, positions and forces are:

```
  volume of cell :      613.78
      direct lattice vectors                 reciprocal lattice vectors
    -6.199543500 -0.000739600 -0.009443500    -0.161296745 -0.000032579 -0.003578128
     0.001392700 -8.073368600  0.010728600     0.000042843 -0.123888508 -0.018422863
    -0.271715600 -1.823984900 12.265147000    -0.000124227  0.000108343  0.081545200

 POSITION                                       TOTAL-FORCE (eV/Angst)
 -----------------------------------------------------------------------------------
     -2.07297     -4.60039      5.39763        -0.000439     -0.000184      0.000228
     -5.17643     -2.75476      5.39545        -0.000457      0.000522      0.000206
     -3.71758     -4.55621     11.58576        -0.000286      0.000397      0.000593
     -5.59566     -6.82570      0.83869         0.000274     -0.000479     -0.000216
     -1.03032     -6.78788      7.03729         0.000517      0.000260     -0.000184
     -4.12640     -8.63444      7.02962         0.000061     -0.000514     -0.000154
     -5.95867     -8.67322     11.08342         0.000497     -0.000118     -0.000662
     -2.78494     -2.91855     10.84688         0.000431     -0.001175     -0.000109
     -0.30431     -5.15105      1.53166         0.000538     -0.001173     -0.001066
     -5.65175     -4.54750     10.99497        -0.000365     -0.000119     -0.000171
     -2.80970     -6.23077     10.90355        -0.000194      0.001064      0.000804
     -3.66127     -6.83381      1.42875         0.000445      0.000269      0.000164
     -0.32931     -0.38984      1.57605        -0.000121      0.001370      0.000108
     -3.35558     -2.70751      1.34108        -0.000151      0.000288      0.000856
     -1.23398     -6.63379      4.77079        -0.000655      0.000522     -0.000876
     -4.30780     -0.74144      4.74897        -0.000530     -0.000562     -0.000554
     -1.86920     -4.75443      7.66417         0.000328     -0.000576      0.000659
     -4.99640     -2.57437      7.66532         0.000515      0.000421      0.000540
     -2.02094     -8.63800      7.92452        -0.000089      0.001118      0.000459
     -5.11511     -6.77510      7.89282         0.000117     -0.000527      0.000409
     -4.18763     -4.61404      4.53229        -0.000401      0.000416     -0.000461
     -1.08249     -2.75019      4.51035        -0.000031     -0.001218     -0.000570
 -----------------------------------------------------------------------------------
    total drift:                               -0.001018      0.004635      0.001024
```

Strain 2 reversed is ε₂ = −1%.

```
point 1
DAV:  10    -0.232136919541E+03    0.60103E-06   -0.46287E-06  1448   0.707E-03
   1 F= -.23213692E+03 E0= -.23213692E+03  d E =-.728330E-13
  in kB       3.47745    12.40712     2.31721    -0.10079    -0.01016    -2.02234
  largest force 289.8 meV/Å
point 2
DAV:   8    -0.232156645844E+03   -0.96609E-06   -0.63494E-06  1408   0.744E-03
   1 F= -.23215665E+03 E0= -.23215665E+03  d E =-.128229E-21
  in kB       0.98802     1.63685     0.56796     0.03010     0.07500    -0.04304
  largest force 12.0 meV/Å
point 3
DAV:   8    -0.232156744974E+03    0.42293E-06   -0.33235E-06  1216   0.488E-03
   1 F= -.23215674E+03 E0= -.23215674E+03  d E =-.181908E-20
  in kB       1.02013     1.81903     0.38135     0.00342     0.04501    -0.08787
  largest force 4.3 meV/Å
point 4
DAV:   7    -0.232156821796E+03    0.29959E-06   -0.13750E-06   872   0.377E-03
   1 F= -.23215682E+03 E0= -.23215682E+03  d E =-.118511E-20
  in kB       1.06526     1.84060     0.44531     0.01448     0.05258    -0.06237
  largest force 1.4 meV/Å
point 5
DAV:  14    -0.232156821722E+03   -0.33651E-10    0.13417E-11   708   0.337E-06
   1 F= -.23215682E+03 E0= -.23215682E+03  d E =-.121161E-20
  in kB       1.06591     1.84255     0.44434     0.01493     0.05187    -0.06291
  largest force 1.0 meV/Å
```

The last point's cell, positions and forces are:

```
  volume of cell :      601.63
      direct lattice vectors                 reciprocal lattice vectors
    -6.199543500 -0.000725000 -0.009443500    -0.161296745 -0.000033238 -0.003578128
     0.001392700 -7.913500000  0.010728600     0.000042843 -0.126391305 -0.018422862
    -0.271715600 -1.787866300 12.265147000    -0.000124227  0.000110532  0.081545200

 POSITION                                       TOTAL-FORCE (eV/Angst)
 -----------------------------------------------------------------------------------
     -2.08141     -4.50538      5.38480         0.000079      0.000269     -0.000665
     -5.18463     -2.70168      5.38214         0.000273     -0.000348     -0.000783
     -3.71556     -4.46843     11.58377         0.000591      0.000046     -0.000398
     -5.59724     -6.69069      0.84078        -0.000372     -0.000144      0.000397
     -1.02226     -6.65525      7.04998        -0.000319     -0.000161      0.000628
     -4.11858     -8.45969      7.04302        -0.000403      0.000293      0.000816
     -5.96202     -8.49573     11.08595         0.000059      0.000281      0.000184
     -2.78697     -2.82841     10.84608        -0.000256      0.000640      0.000078
     -0.31135     -5.02258      1.54108         0.000101      0.000588     -0.000117
     -5.65087     -4.46145     10.99708         0.000087     -0.000264      0.000199
     -2.80267     -6.13642     10.89347         0.000103     -0.000487     -0.000148
     -3.66172     -6.69645      1.42679         0.000063      0.000094     -0.000107
     -0.32634     -0.41716      1.57741         0.000260     -0.000578     -0.000049
     -3.35165     -2.66300      1.33864         0.000294     -0.000412     -0.000194
     -1.20769     -6.52693      4.78047         0.000493     -0.000321      0.000336
     -4.28503     -0.69856      4.75931         0.000242      0.000412      0.000449
     -1.89596     -4.63369      7.65433        -0.000572      0.000396     -0.000321
     -5.01955     -2.54932      7.65507        -0.000382     -0.000399     -0.000424
     -2.01985     -8.49537      7.94623         0.000291     -0.000415     -0.000595
     -5.11541     -6.61184      7.91777         0.000329      0.000427     -0.000426
     -4.18777     -4.54949      4.50731        -0.000451     -0.000510      0.000513
     -1.08390     -2.66523      4.48854        -0.000508      0.000591      0.000627
 -----------------------------------------------------------------------------------
    total drift:                               -0.001634      0.001120      0.000556
```

Strain 3 is ε₃ = 1%.

```
point 1
DAV:  10    -0.232136258857E+03    0.74069E-06   -0.45125E-06  1464   0.706E-03
   1 F= -.23213626E+03 E0= -.23213626E+03  d E =-.428848E-16
  in kB      -1.57498    -2.40835   -12.85160    -0.10009     0.00363    -0.62527
  largest force 379.1 meV/Å
point 2
DAV:   8    -0.232157340781E+03    0.61131E-07   -0.70403E-06  1664   0.807E-03
   1 F= -.23215734E+03 E0= -.23215734E+03  d E =-.515988E-11
  in kB      -0.28829    -0.62771    -1.07205     0.04654     0.12669     0.15335
  largest force 29.1 meV/Å
point 3
DAV:   6    -0.232157476603E+03   -0.78653E-06   -0.12625E-06   952   0.420E-03
   1 F= -.23215748E+03 E0= -.23215748E+03  d E =-.904695E-11
  in kB      -0.29141    -0.56449    -1.88892     0.01754     0.11260     0.05576
  largest force 1.8 meV/Å
point 4
DAV:   5    -0.232157476672E+03   -0.24456E-08   -0.94089E-09   752   0.408E-04
   1 F= -.23215748E+03 E0= -.23215748E+03  d E =-.934167E-11
  in kB      -0.29270    -0.56560    -1.88986     0.01737     0.11330     0.05583
  largest force 2.1 meV/Å
```

The last point's cell, positions and forces are:

```
  volume of cell :      613.78
      direct lattice vectors                 reciprocal lattice vectors
    -6.199543500 -0.000732300 -0.009537900    -0.161296745 -0.000032905 -0.003542701
     0.001392700 -7.993434300  0.010835900     0.000042843 -0.125127393 -0.018240458
    -0.271715600 -1.805925600 12.387798500    -0.000124227  0.000109427  0.080737821

 POSITION                                       TOTAL-FORCE (eV/Angst)
 -----------------------------------------------------------------------------------
     -2.07535     -4.55303      5.45062        -0.000271     -0.000027      0.000363
     -5.17813     -2.72746      5.44735         0.000049     -0.000720      0.000332
     -3.71335     -4.51616     11.69365        -0.000334      0.000272      0.000363
     -5.60038     -6.75442      0.85589         0.000312     -0.000426     -0.000637
     -1.02749     -6.72133      7.10791        -0.000174     -0.000103     -0.000114
     -4.12437     -8.54780      7.10162         0.000119      0.000770     -0.000472
     -5.96739     -8.57589     11.22298        -0.000327      0.000439      0.001769
     -2.78655     -2.87464     10.95590         0.000390      0.000358      0.000333
     -0.31341     -5.08668      1.55973        -0.000501      0.000312      0.000733
     -5.64920     -4.50865     11.10808        -0.000069     -0.000333     -0.000651
     -2.80249     -6.18399     10.99909         0.000667     -0.000366     -0.000525
     -3.66436     -6.75965      1.44085         0.000338      0.000509      0.000456
     -0.32716     -0.40268      1.59262        -0.000095     -0.000417      0.000232
     -3.34690     -2.69466      1.32663         0.000658     -0.000806     -0.001883
     -1.21582     -6.58036      4.83838         0.000808     -0.000338      0.000663
     -4.29671     -0.71604      4.81821         0.000353      0.000357      0.001084
     -1.88690     -4.69396      7.72017        -0.001000      0.000340     -0.000778
     -5.00707     -2.56583      7.71987        -0.000690     -0.000130     -0.001264
     -2.02232     -8.56556      8.00140         0.000215     -0.000373     -0.000722
     -5.11908     -6.69778      7.97772         0.000008     -0.000157     -0.000623
     -4.18343     -4.57751      4.57134         0.000075      0.000271      0.000337
     -1.08060     -2.70881      4.55701        -0.000529      0.000569      0.001005
 -----------------------------------------------------------------------------------
    total drift:                               -0.001413      0.001594      0.004033
```

Strain 3 reversed is ε₃ = −1%.

```
point 1
DAV:  10    -0.232134655168E+03    0.39979E-06   -0.56767E-06  1464   0.749E-03
   1 F= -.23213466E+03 E0= -.23213466E+03  d E =-.162741E-14
  in kB       1.40052     2.34796    13.69957    -0.00188    -0.04031     0.84561
  largest force 414.4 meV/Å
point 2
DAV:   7    -0.232156636358E+03    0.77252E-07   -0.10183E-05  1608   0.106E-02
   1 F= -.23215664E+03 E0= -.23215664E+03  d E =-.461532E-21
  in kB       0.12747     0.63032     1.93165    -0.21471    -0.20182     0.04116
  largest force 17.2 meV/Å
point 3
DAV:   7    -0.232156685473E+03    0.83830E-06   -0.25238E-06  1208   0.477E-03
   1 F= -.23215669E+03 E0= -.23215669E+03  d E =-.394429E-21
  in kB       0.12749     0.40840     1.89084    -0.08743    -0.12802     0.14511
  largest force 5.7 meV/Å
point 4
DAV:   7    -0.232156802935E+03    0.93105E-07   -0.86853E-07   856   0.304E-03
   1 F= -.23215680E+03 E0= -.23215680E+03  d E =-.553598E-21
  in kB       0.13606     0.50309     1.88687    -0.14429    -0.16605     0.11323
  largest force 1.9 meV/Å
point 5
DAV:  14    -0.232156809047E+03    0.51841E-09   -0.10777E-10   708   0.399E-05
   1 F= -.23215681E+03 E0= -.23215681E+03  d E =-.662731E-21
  in kB       0.15696     0.54220     1.86707    -0.16451    -0.17659     0.10017
  largest force 1.2 meV/Å
point 6
DAV:  14    -0.232156809046E+03   -0.13006E-09   -0.93449E-12   684   0.280E-06
   1 F= -.23215681E+03 E0= -.23215681E+03  d E =-.663310E-21
  in kB       0.15696     0.54221     1.86705    -0.16451    -0.17659     0.10016
  largest force 1.2 meV/Å
```

The last point's cell, positions and forces are:

```
  volume of cell :      601.63
      direct lattice vectors                 reciprocal lattice vectors
    -6.199543500 -0.000732300 -0.009349100    -0.161296745 -0.000032905 -0.003614271
     0.001392700 -7.993434300  0.010621300     0.000042843 -0.125127393 -0.018608952
    -0.271715600 -1.805925600 12.142495500    -0.000124228  0.000109426  0.082368889

 POSITION                                       TOTAL-FORCE (eV/Angst)
 -----------------------------------------------------------------------------------
     -2.08059     -4.55224      5.33170         0.000152     -0.000051     -0.000561
     -5.18457     -2.72828      5.33046         0.000125     -0.000027     -0.000645
     -3.72072     -4.50804     11.47687        -0.000044     -0.000566     -0.001029
     -5.58907     -6.76407      0.82277        -0.000106      0.000382      0.000888
     -1.02556     -6.72086      6.97925        -0.000391      0.000033      0.000493
     -4.12118     -8.54560      6.97103        -0.000172      0.000010      0.000689
     -5.94873     -8.59764     10.94564         0.000258     -0.000381     -0.000614
     -2.78542     -2.87221     10.73847         0.000288      0.000016     -0.000357
     -0.29961     -5.08847      1.50922         0.000204      0.000334     -0.000005
     -5.65413     -4.49957     10.88432        -0.000029      0.000062      0.000117
     -2.81129     -6.18308     10.79929        -0.000053     -0.000452      0.000288
     -3.65551     -6.77097      1.41486         0.000359     -0.000197      0.000188
     -0.32506     -0.40591      1.56100        -0.000168     -0.000160      0.000010
     -3.36196     -2.67540      1.35407         0.000296      0.000572      0.000624
     -1.22875     -6.58073      4.71281         0.000783     -0.000023     -0.000213
     -4.29750     -0.72327      4.69011         0.000013      0.000449     -0.000081
     -1.87732     -4.69233      7.59813        -0.000966      0.000105      0.000084
     -5.00955     -2.55721      7.60073        -0.000289     -0.000339      0.000123
     -2.01923     -8.56639      7.87020         0.000095     -0.000380     -0.000450
     -5.11159     -6.68777      7.83198         0.000034      0.000039     -0.000282
     -4.19412     -4.58610      4.46951        -0.000087      0.000061      0.000163
     -1.08698     -2.70674      4.44061        -0.000304      0.000513      0.000570
 -----------------------------------------------------------------------------------
    total drift:                                0.000041      0.000857     -0.001761
```

Strain 4 is ε₄ = 1.5%.

```
point 1
DAV:  10    -0.232145947892E+03    0.42592E-06   -0.61216E-06  1464   0.775E-03
   1 F= -.23214595E+03 E0= -.23214595E+03  d E =-.490880E-14
  in kB      -0.05326    -0.00219    -0.05780     2.54018    -5.14270    -0.06720
  largest force 201.7 meV/Å
point 2
DAV:   8    -0.232157889234E+03   -0.48610E-06   -0.71289E-06  1432   0.777E-03
   1 F= -.23215789E+03 E0= -.23215789E+03  d E =-.135056E-10
  in kB      -0.17489    -0.05283     0.18874     0.10707    -0.59566    -0.09072
  largest force 12.3 meV/Å
point 3
DAV:   7    -0.232158044569E+03    0.27711E-06   -0.92905E-07   864   0.354E-03
   1 F= -.23215804E+03 E0= -.23215804E+03  d E =-.117450E-22
  in kB      -0.13630    -0.12106     0.16902    -0.00286    -0.91064    -0.00220
  largest force 3.8 meV/Å
point 4
DAV:   6    -0.232158066393E+03   -0.57601E-06   -0.16897E-06   960   0.457E-03
   1 F= -.23215807E+03 E0= -.23215807E+03  d E =-.124237E-22
  in kB      -0.15874    -0.14369     0.17155     0.06215    -0.92238    -0.02544
  largest force 1.5 meV/Å
point 5
DAV:  14    -0.232158056457E+03   -0.27921E-09   -0.47292E-10   708   0.929E-05
   1 F= -.23215806E+03 E0= -.23215806E+03  d E =-.154529E-22
  in kB      -0.16864    -0.14743     0.18139     0.07027    -0.89285    -0.03113
  largest force 2.1 meV/Å
point 6
DAV:  14    -0.232158070060E+03    0.12915E-09   -0.33130E-10   696   0.698E-05
   1 F= -.23215807E+03 E0= -.23215807E+03  d E =-.142616E-22
  in kB      -0.15854    -0.13694     0.17937     0.05698    -0.88591    -0.02767
  largest force 0.7 meV/Å
point 7
DAV:  14    -0.232158070060E+03   -0.28103E-09   -0.67782E-13   696   0.130E-06
   1 F= -.23215807E+03 E0= -.23215807E+03  d E =-.142538E-22
  in kB      -0.15854    -0.13695     0.17938     0.05698    -0.88591    -0.02767
  largest force 0.7 meV/Å
```

The last point's cell, positions and forces are:

```
  volume of cell :      607.67
      direct lattice vectors                 reciprocal lattice vectors
    -6.199543500 -0.000803100 -0.009449000    -0.161296745 -0.000006070 -0.003578082
     0.001392700 -7.993353800 -0.049222200     0.000042843 -0.124996253 -0.017485391
    -0.271715600 -1.713937000 12.251602600    -0.000124227 -0.000502191  0.081548966

 POSITION                                       TOTAL-FORCE (eV/Angst)
 -----------------------------------------------------------------------------------
     -2.07897     -4.50096      5.35570        -0.000139     -0.000382      0.000017
     -5.18267     -2.67543      5.36791         0.000026     -0.000409      0.000171
     -3.71587     -4.42907     11.54446         0.000242     -0.000599      0.000012
     -5.59249     -6.75064      0.79567        -0.000019      0.000642     -0.000068
     -1.02844     -6.67828      6.99435         0.000155      0.000341     -0.000208
     -4.12425     -8.50455      6.97277        -0.000162      0.000393     -0.000182
     -5.95269     -8.48399     11.02720         0.000001     -0.000439     -0.000240
     -2.77970     -2.79029     10.81314        -0.000118      0.000168      0.000069
     -0.30115     -5.07760      1.49248         0.000114     -0.000051     -0.000340
     -5.64976     -4.41572     10.95275        -0.000026     -0.000341      0.000520
     -2.80951     -6.10169     10.85560         0.000058      0.000091      0.000264
     -3.65865     -6.76106      1.38759         0.000036      0.000092     -0.000462
     -0.32875     -0.39571      1.58693         0.000052     -0.000116     -0.000119
     -3.35560     -2.69761      1.31293         0.000245      0.000533      0.000311
     -1.22478     -6.52566      4.72753        -0.000020     -0.000018      0.000014
     -4.29475     -8.65662      4.70004         0.000089     -0.000212      0.000122
     -1.88255     -4.65354      7.62248        -0.000156      0.000043      0.000005
     -5.01216     -2.52336      7.64064        -0.000159      0.000208     -0.000008
     -2.02323     -8.52752      7.87577        -0.000189      0.000046      0.000151
     -5.11598     -6.65504      7.85267         0.000054     -0.000021     -0.000053
     -4.19098     -4.52489      4.48785        -0.000172      0.000003      0.000167
     -1.08412     -2.65176      4.47426         0.000090      0.000028     -0.000142
 -----------------------------------------------------------------------------------
    total drift:                                0.000265     -0.000468      0.001739
```

Strain 4 reversed is ε₄ = −1.5%.

```
point 1
DAV:  10    -0.232146169729E+03    0.26855E-06   -0.62442E-06  1480   0.769E-03
   1 F= -.23214617E+03 E0= -.23214617E+03  d E =-.451424E-15
  in kB      -0.14221     0.01461    -0.12386    -2.64354     5.10875     0.10405
  largest force 201.5 meV/Å
point 2
DAV:   8    -0.232158131234E+03   -0.45734E-06   -0.78477E-06  1480   0.811E-03
   1 F= -.23215813E+03 E0= -.23215813E+03  d E =-.448064E-11
  in kB      -0.07044     0.20904    -0.30111    -0.20046     0.56349     0.04506
  largest force 14.0 meV/Å
point 3
DAV:   6    -0.232158271241E+03   -0.73383E-06   -0.10735E-06   960   0.400E-03
   1 F= -.23215827E+03 E0= -.23215827E+03  d E =-.326042E-22
  in kB      -0.04402     0.07057    -0.21935    -0.10427     0.86563     0.14895
  largest force 2.9 meV/Å
point 4
DAV:   5    -0.232158281285E+03   -0.69735E-06   -0.32270E-06  1016   0.584E-03
   1 F= -.23215828E+03 E0= -.23215828E+03  d E =-.692434E-22
  in kB      -0.06551     0.06801    -0.25966    -0.16245     0.87469     0.12846
  largest force 1.3 meV/Å
point 5
DAV:  14    -0.232158281423E+03    0.17280E-09   -0.32598E-12   708   0.301E-06
   1 F= -.23215828E+03 E0= -.23215828E+03  d E =-.775085E-22
  in kB      -0.06654     0.06808    -0.26005    -0.16259     0.87480     0.12818
  largest force 1.2 meV/Å
```

The last point's cell, positions and forces are:

```
  volume of cell :      607.67
      direct lattice vectors                 reciprocal lattice vectors
    -6.199543500 -0.000661500 -0.009438000    -0.161296745 -0.000059745 -0.003578576
     0.001392700 -7.993514800  0.070679400     0.000042844 -0.125272610 -0.019362407
    -0.271715600 -1.897914200 12.278691400    -0.000124227  0.000721056  0.081550608

 POSITION                                       TOTAL-FORCE (eV/Angst)
 -----------------------------------------------------------------------------------
     -2.07862     -4.60278      5.42735         0.000086     -0.000786      0.000008
     -5.18166     -2.77865      5.41034         0.000292     -0.000861     -0.000250
     -3.71664     -4.59929     11.62524         0.000172      0.000128     -0.000125
     -5.59595     -6.76661      0.88320        -0.000124     -0.000282      0.000011
     -1.02521     -6.76300      7.09248        -0.000193      0.000595     -0.000029
     -4.12175     -8.58796      7.09990        -0.000334      0.000790      0.000278
     -5.96203     -8.68740     11.14148        -0.000363     -0.000652     -0.000045
     -2.79003     -2.96033     10.88213        -0.000481     -0.000355      0.000512
     -0.31097     -5.09645      1.57723         0.000007     -0.000209      0.000495
     -5.65195     -4.59472     11.03860         0.000031     -0.000177      0.000506
     -2.80308     -6.26914     10.94027         0.000165      0.000055     -0.000181
     -3.66035     -6.76902      1.46887         0.000131      0.000231     -0.000541
     -0.32271     -0.41163      1.56671         0.000706      0.000238     -0.000657
     -3.35180     -2.67972      1.36702         0.000514      0.001063      0.000113
     -1.22045     -6.63317      4.82338         0.000472     -0.000334     -0.000237
     -4.29987     -0.77449      4.75916        -0.000475     -0.000633      0.000333
     -1.88326     -4.73256      7.69647        -0.000717      0.000300      0.000311
     -5.00483     -2.59865      7.68036         0.000297      0.000666     -0.000410
     -2.01802     -8.60449      7.99411        -0.000015      0.000221     -0.000244
     -5.11514     -6.72950      7.95669        -0.000046     -0.000363      0.000592
     -4.18829     -4.63718      4.55361         0.000108      0.000521     -0.000773
     -1.08585     -2.76139      4.52552        -0.000232     -0.000156      0.000332
 -----------------------------------------------------------------------------------
    total drift:                               -0.001634      0.001061     -0.000330
```

Strain 5 is ε₅ = 1.5%.

```
point 1
DAV:  10    -0.232150916182E+03    0.46803E-06   -0.56016E-06  1464   0.747E-03
   1 F= -.23215092E+03 E0= -.23215092E+03  d E =-.993226E-14
  in kB      -3.52305     2.92947    -1.21853    -0.01196    -0.10512    -3.48249
  largest force 174.8 meV/Å
point 2
DAV:   8    -0.232159825010E+03   -0.40296E-06   -0.48051E-06  1328   0.661E-03
   1 F= -.23215983E+03 E0= -.23215983E+03  d E =-.122474E-10
  in kB      -0.26527     0.06588    -0.07825    -0.07217    -0.07168    -0.07179
  largest force 10.5 meV/Å
point 3
DAV:   7    -0.232159933154E+03    0.34277E-06   -0.83736E-07   880   0.346E-03
   1 F= -.23215993E+03 E0= -.23215993E+03  d E =-.363334E-23
  in kB      -0.44222     0.11785    -0.07287    -0.05336    -0.09334    -0.34719
  largest force 2.3 meV/Å
point 4
DAV:   6    -0.232159951118E+03   -0.82046E-06   -0.55018E-06  1440   0.696E-03
   1 F= -.23215995E+03 E0= -.23215995E+03  d E =-.483061E-23
  in kB      -0.46386     0.13441    -0.11357    -0.05418    -0.08810    -0.34158
  largest force 1.4 meV/Å
point 5
DAV:  14    -0.232159950937E+03    0.67303E-10    0.15884E-11   708   0.437E-06
   1 F= -.23215995E+03 E0= -.23215995E+03  d E =-.496894E-23
  in kB      -0.46551     0.13624    -0.11317    -0.05413    -0.08846    -0.34316
  largest force 1.4 meV/Å
```

The last point's cell, positions and forces are:

```
  volume of cell :      607.67
      direct lattice vectors                 reciprocal lattice vectors
    -6.199614300 -0.000732300 -0.055940100    -0.161278981 -0.000032906 -0.002368536
     0.001473200 -7.993434300  0.010739000     0.000181025 -0.125127392 -0.018424221
    -0.179727000 -1.805925600 12.263109100    -0.000735858  0.000109426  0.081550719

 POSITION                                       TOTAL-FORCE (eV/Angst)
 -----------------------------------------------------------------------------------
     -2.02632     -4.55343      5.37581        -0.000191      0.000206     -0.000553
     -5.12979     -2.72869      5.35101         0.000070     -0.000162     -0.000263
     -3.62425     -4.51162     11.56034        -0.000256      0.000070      0.000528
     -5.59581     -6.75888      0.79367         0.000211      0.000053     -0.000460
     -0.98374     -6.72108      7.03626        -0.000074     -0.000242      0.000449
     -4.07991     -8.54666      7.00495        -0.000360      0.000143      0.000244
     -5.86507     -8.58525     11.03634         0.000375     -0.000054      0.000371
     -2.68976     -2.87465     10.82320         0.000008      0.000122     -0.000376
     -0.30558     -5.08533      1.53414        -0.000227     -0.000056      0.000556
     -5.55732     -4.50129     10.96639         0.000700     -0.000126      0.001163
     -2.71620     -6.18568     10.87719         0.000342      0.000044     -0.000576
     -3.66245     -6.76753      1.38655        -0.000385     -0.000074     -0.000890
     -0.33016     -0.40284      1.57588         0.000139     -0.000114      0.000283
     -3.35593     -2.68382      1.31773        -0.000093     -0.000008     -0.000405
     -1.16483     -6.58093      4.76716         0.000513     -0.000120     -0.000460
     -4.24175     -0.72030      4.72144         0.000716      0.000196     -0.000639
     -1.84514     -4.69356      7.64493        -0.000802      0.000162      0.000269
     -4.96938     -2.56161      7.62376        -0.000968     -0.000197      0.000376
     -1.98385     -8.56724      7.91903        -0.000424     -0.000108     -0.000312
     -5.07825     -6.69199      7.86601        -0.000225      0.000143     -0.000397
     -4.13141     -4.58327      4.48982         0.000458     -0.000051      0.000548
     -1.02631     -2.70722      4.49299         0.000473      0.000170      0.000543
 -----------------------------------------------------------------------------------
    total drift:                               -0.000747      0.002603     -0.000207
```

Strain 5 reversed is ε₅ = −1.5%.

```
point 1
DAV:  10    -0.232149858873E+03    0.49500E-06   -0.56109E-06  1472   0.753E-03
   1 F= -.23214986E+03 E0= -.23214986E+03  d E =-.390877E-21
  in kB       3.42298    -3.05627     0.98281    -0.09250     0.06566     3.71933
  largest force 179.0 meV/Å
point 2
DAV:   8    -0.232158600118E+03   -0.53230E-06   -0.51058E-06  1360   0.686E-03
   1 F= -.23215860E+03 E0= -.23215860E+03  d E =-.234340E-21
  in kB       0.09727    -0.22091    -0.22718    -0.02142     0.06821     0.28042
  largest force 18.0 meV/Å
point 3
DAV:   6    -0.232158855099E+03   -0.59868E-06   -0.15367E-06  1056   0.497E-03
   1 F= -.23215886E+03 E0= -.23215886E+03  d E =-.153847E-21
  in kB       0.26457    -0.20392     0.00034    -0.05040     0.05313     0.56179
  largest force 5.3 meV/Å
point 4
DAV:   5    -0.232158874343E+03   -0.85709E-06   -0.40522E-06  1128   0.638E-03
   1 F= -.23215887E+03 E0= -.23215887E+03  d E =-.199749E-21
  in kB       0.26195    -0.28050    -0.02131    -0.03906     0.06877     0.56504
  largest force 1.4 meV/Å
point 5
DAV:  14    -0.232158875274E+03    0.21555E-09   -0.24510E-10   720   0.740E-05
   1 F= -.23215888E+03 E0= -.23215888E+03  d E =-.253112E-21
  in kB       0.25154    -0.33547    -0.04063    -0.05134     0.07288     0.55539
  largest force 4.0 meV/Å
point 6
DAV:  14    -0.232158885559E+03   -0.47294E-10   -0.78196E-11   696   0.314E-05
   1 F= -.23215889E+03 E0= -.23215889E+03  d E =-.209088E-21
  in kB       0.25288    -0.28226    -0.03072    -0.04821     0.06614     0.54732
  largest force 0.7 meV/Å
point 7
DAV:  14    -0.232158885559E+03   -0.90040E-10    0.20867E-12   684   0.197E-06
   1 F= -.23215889E+03 E0= -.23215889E+03  d E =-.208962E-21
  in kB       0.25292    -0.28226    -0.03078    -0.04819     0.06612     0.54734
  largest force 0.6 meV/Å
```

The last point's cell, positions and forces are:

```
  volume of cell :      607.67
      direct lattice vectors                 reciprocal lattice vectors
    -6.199472700 -0.000732300  0.037053100    -0.161332655 -0.000032905 -0.004788123
     0.001312200 -7.993434300  0.010718200    -0.000095334 -0.125127393 -0.018423578
    -0.363704200 -1.805925600 12.267184900     0.000487389  0.000109427  0.081548855

 POSITION                                       TOTAL-FORCE (eV/Angst)
 -----------------------------------------------------------------------------------
     -2.13060     -4.55238      5.40667         0.000551     -0.000047      0.000274
     -5.23382     -2.72739      5.42688         0.000565      0.000026      0.000307
     -3.80671     -4.51296     11.60896         0.000535     -0.000144     -0.000134
     -5.59494     -6.75801      0.88543        -0.000436      0.000193      0.000116
     -1.06996     -6.72177      7.05125        -0.000589     -0.000012     -0.000262
     -4.16621     -8.54754      7.06829        -0.000512     -0.000039     -0.000375
     -6.04988     -8.58450     11.13247        -0.000003     -0.000173     -0.000097
     -2.87954     -2.87189     10.87079        -0.000148     -0.000153      0.000179
     -0.31063     -5.08926      1.53565         0.000053     -0.000319     -0.000124
     -5.74215     -4.50875     11.02221        -0.000237      0.000122     -0.000044
     -2.89232     -6.18141     10.92165        -0.000049      0.000296      0.000153
     -3.65947     -6.76102      1.47216         0.000251     -0.000106      0.000002
     -0.32320     -0.40533      1.57585         0.000238      0.000102     -0.000220
     -3.35195     -2.68614      1.36193         0.000047      0.000206      0.000080
     -1.27937     -6.58021      4.78433        -0.000025      0.000196      0.000167
     -4.35377     -0.71893      4.78749         0.000046     -0.000233      0.000210
     -1.92114     -4.69392      7.67356        -0.000093     -0.000190     -0.000116
     -5.04748     -2.56261      7.69695        -0.000157      0.000229     -0.000157
     -2.05797     -8.56594      7.95210         0.000182      0.000003      0.000127
     -5.15333     -6.69468      7.94477         0.000270     -0.000019      0.000141
     -4.24670     -4.58011      4.55013        -0.000176      0.000025     -0.000170
     -1.14256     -2.70814      4.50594        -0.000312      0.000037     -0.000058
 -----------------------------------------------------------------------------------
    total drift:                               -0.000738      0.002380      0.001137
```

Strain 6 is ε₆ = 1.5%.

```
point 1
DAV:  10    -0.232141185494E+03    0.51289E-06   -0.53470E-06  1480   0.740E-03
   1 F= -.23214119E+03 E0= -.23214119E+03  d E =-.416275E-20
  in kB      -0.02833     0.14532    -0.20213    -6.79503     2.57286     0.08077
  largest force 259.9 meV/Å
point 2
DAV:   8    -0.232153519868E+03   -0.36000E-06   -0.63988E-06  1400   0.745E-03
   1 F= -.23215352E+03 E0= -.23215352E+03  d E =-.127573E-20
  in kB      -0.03480     0.01563     0.03942    -2.01213     0.12160     0.02114
  largest force 13.6 meV/Å
point 3
DAV:   7    -0.232153817381E+03    0.44848E-06   -0.18232E-06  1064   0.420E-03
   1 F= -.23215382E+03 E0= -.23215382E+03  d E =-.298103E-20
  in kB      -0.01324    -0.05983     0.02632    -2.34487     0.00589     0.08005
  largest force 6.4 meV/Å
point 4
DAV:   5    -0.232153855038E+03   -0.99103E-06   -0.81207E-06  1528   0.846E-03
   1 F= -.23215386E+03 E0= -.23215386E+03  d E =-.269512E-20
  in kB      -0.04680    -0.10670     0.01024    -2.37000     0.08994     0.06864
  largest force 1.3 meV/Å
point 5
DAV:  14    -0.232153855275E+03   -0.39108E-10   -0.15496E-11   708   0.727E-06
   1 F= -.23215386E+03 E0= -.23215386E+03  d E =-.282239E-20
  in kB      -0.04772    -0.10802     0.00940    -2.36914     0.08934     0.06895
  largest force 1.0 meV/Å
```

The last point's cell, positions and forces are:

```
  volume of cell :      607.67
      direct lattice vectors                 reciprocal lattice vectors
    -6.199549000 -0.047228900 -0.009443500    -0.161305571  0.001176887 -0.003578127
    -0.058558100 -7.993423900  0.010728600     0.000981354 -0.125134752 -0.018422863
    -0.285260000 -1.807963500 12.265147000    -0.000125055  0.000110364  0.081545200

 POSITION                                       TOTAL-FORCE (eV/Angst)
 -----------------------------------------------------------------------------------
     -2.10673     -4.56208      5.38982         0.000437      0.000297     -0.000097
     -5.20561     -2.76060      5.38950        -0.000367      0.000303     -0.000032
     -3.74687     -4.54290     11.58253         0.000261      0.000287     -0.000253
     -5.65089     -6.79820      0.84206        -0.000295     -0.000269      0.000247
     -1.08107     -6.73504      7.04503        -0.000640     -0.000151      0.000058
     -4.18178     -8.58381      7.03550         0.000184     -0.000218      0.000077
     -6.03177     -8.62320     11.08731        -0.000042     -0.000075     -0.000009
     -2.81727     -2.90181     10.84691        -0.000304     -0.000730      0.000415
     -0.36029     -5.08156      1.54421        -0.000341      0.000140      0.000113
     -5.68230     -4.53669     10.99640         0.000056      0.000526      0.000008
     -2.83778     -6.21279     10.89122         0.000504     -0.000124     -0.000210
     -3.71520     -6.80465      1.42728         0.000049     -0.000478      0.000173
     -0.32202     -0.39897      1.57611         0.000559      0.000711     -0.000428
     -3.36712     -2.71646      1.33733         0.000194     -0.000100      0.000023
     -1.25105     -6.58930      4.77565         0.000145     -0.000271     -0.000141
     -4.32046     -0.75163      4.75452        -0.000122     -0.000624      0.000172
     -1.93670     -4.70780      7.65923        -0.000316      0.000277      0.000072
     -5.00839     -2.59933      7.65970         0.000142      0.000603     -0.000132
     -2.07375     -8.59035      7.92387         0.000404     -0.000033     -0.000012
     -5.17556     -6.73945      7.91695        -0.000593     -0.000305      0.000050
     -4.21172     -4.60490      4.50808         0.000534      0.000235      0.000023
     -1.11420     -2.70675      4.51082        -0.000448     -0.000001     -0.000118
 -----------------------------------------------------------------------------------
    total drift:                               -0.001989      0.001096      0.001374
```

Strain 6 reversed is ε₆ = −1.5%.

```
point 1
DAV:  10    -0.232141783638E+03    0.51160E-06   -0.57737E-06  1472   0.762E-03
   1 F= -.23214178E+03 E0= -.23214178E+03  d E =-.161501E-22
  in kB       0.02611     0.01893    -0.05149     6.68993    -2.61175    -0.00021
  largest force 259.6 meV/Å
point 2
DAV:   8    -0.232154112472E+03   -0.51405E-06   -0.63358E-06  1408   0.748E-03
   1 F= -.23215411E+03 E0= -.23215411E+03  d E =-.117625E-19
  in kB       0.07322     0.26289    -0.33882     1.89357    -0.16186     0.07556
  largest force 13.4 meV/Å
point 3
DAV:   6    -0.232154406253E+03   -0.22606E-06   -0.27863E-06  1208   0.662E-03
   1 F= -.23215441E+03 E0= -.23215441E+03  d E =-.172094E-19
  in kB       0.05553     0.13226    -0.17545     2.24096    -0.04717     0.08292
  largest force 6.9 meV/Å
point 4
DAV:   6    -0.232154455379E+03   -0.17942E-06   -0.30757E-07   832   0.209E-03
   1 F= -.23215446E+03 E0= -.23215446E+03  d E =-.266377E-19
  in kB       0.02518     0.10155    -0.24871     2.27008    -0.12720     0.08118
  largest force 1.9 meV/Å
point 5
DAV:  14    -0.232154460770E+03   -0.82491E-09   -0.32203E-10   708   0.737E-05
   1 F= -.23215446E+03 E0= -.23215446E+03  d E =-.318643E-19
  in kB       0.02213     0.10816    -0.28097     2.24534    -0.14252     0.07605
  largest force 2.6 meV/Å
point 6
DAV:  14    -0.232154460770E+03   -0.14188E-09   -0.15208E-11   696   0.189E-06
   1 F= -.23215446E+03 E0= -.23215446E+03  d E =-.318333E-19
  in kB       0.02213     0.10817    -0.28095     2.24534    -0.14252     0.07605
  largest force 2.6 meV/Å
```

The last point's cell, positions and forces are:

```
  volume of cell :      607.67
      direct lattice vectors                 reciprocal lattice vectors
    -6.199538000  0.045764300 -0.009443500    -0.161306065 -0.001242702 -0.003578129
     0.061343500 -7.993444700  0.010728600    -0.000895663 -0.125134111 -0.018422863
    -0.258171200 -1.803887700 12.265147000    -0.000123413  0.000108501  0.081545200

 POSITION                                       TOTAL-FORCE (eV/Angst)
 -----------------------------------------------------------------------------------
     -2.05042     -4.54298      5.39243        -0.000234     -0.001437     -0.000129
     -5.15827     -2.69518      5.38813         0.000503     -0.001456     -0.000394
     -3.68655     -4.48073     11.58705         0.000166     -0.002563     -0.000639
     -5.53600     -6.72092      0.83730         0.000269      0.002526      0.000399
     -0.97353     -6.70742      7.04236         0.000244      0.001340     -0.000117
     -4.06523     -8.50952      7.03739        -0.000373      0.001538      0.000573
     -5.88129     -8.54909     11.08186        -0.000022     -0.000252      0.000117
     -2.75661     -2.84362     10.84521         0.001039      0.000950     -0.000143
     -0.25129     -5.09522      1.52685         0.000558     -0.000813     -0.000206
     -5.62032     -4.47503     10.99471         0.000405     -0.000124      0.000368
     -2.77245     -6.15276     10.90733        -0.000757      0.001009      0.000492
     -3.60235     -6.72588      1.43014        -0.000339      0.000105     -0.000536
     -0.32700     -0.41112      1.57716        -0.000942     -0.000907      0.000335
     -3.34104     -2.65141      1.34247         0.000127      0.000055     -0.000188
     -1.19250     -6.57072      4.77570        -0.000169      0.001132      0.000651
     -4.27329     -0.68839      4.75404        -0.000555      0.000446      0.000219
     -1.83140     -4.67967      7.65905        -0.000036     -0.001157     -0.000673
     -5.01146     -2.52292      7.66074         0.000240     -0.000288     -0.000148
     -1.96941     -8.54152      7.94825        -0.000572     -0.000615     -0.000585
     -5.05690     -6.64644      7.89364         0.000360     -0.001051      0.000236
     -4.16656     -4.55809      4.53161        -0.000361      0.000865     -0.000306
     -1.05448     -2.70884      4.48662         0.000449      0.000697      0.000674
 -----------------------------------------------------------------------------------
    total drift:                                0.000612      0.002109      0.000982
```

### From the stresses to their changes

With a finite basis, VASP's normal stresses carry an offset, which its energies don't, and which falls as one over the volume. It can be read from any strain that changes the volume, provided that both its cells settled and stayed in the same state. Between the two signs, Simpson's rule gives the work per volume as (σ₊ + 4σ₀ + σ₋)·ε/3, and the excess of that over the rise in energy per volume, divided by the change in relative volume, is the offset.

| strain | work (MPa) | rise in energy (MPa) | change in relative volume | offset (GPa) |
| --- | --- | --- | --- | --- |
| 1 | 0.07 | -0.26 | 0.020 | 0.017 |
| 2 | 0.08 | -0.26 | 0.020 | 0.017 |
| 3 | 0.18 | -0.18 | 0.020 | 0.018 |

Their median, 0.017 GPa, times the unstrained volume over the cell's own, is taken off every normal stress from here on. The values span 0.001 GPa. That leaves the unstrained cell with a stress of -0.006 -0.010 -0.004 0.002 -0.007 0.005 GPa.

Strain 1. Less the offset, the relaxed stress is 0.398 0.096 0.018 0.004 0.014 0.008 GPa, and the opposite strain's -0.451 -0.130 -0.029 -0.002 -0.033 0.003. Half their difference is 0.424 0.113 0.023 0.003 0.024 0.002 GPa. From the first points, with the atoms clamped, it is 1.179 0.347 0.149 -0.003 0.232 0.002 GPa. The atoms relaxed away from where the strain put them. Taking half the difference between the two signs, the root mean square and the largest shift of each element are, in mÅ: Si 10.7 and 13.2; Cl 12.1 and 21.6; Se 20.1 and 28.5.

Strain 2. Less the offset, the relaxed stress is 0.100 0.163 0.045 0.008 -0.022 0.011 GPa, and the opposite strain's -0.123 -0.201 -0.061 -0.005 0.006 -0.001. Half their difference is 0.112 0.182 0.053 0.007 -0.014 0.006 GPa. From the first points, with the atoms clamped, it is 0.347 1.209 0.238 0.001 -0.200 -0.004 GPa. The atoms relaxed away from where the strain put them. Taking half the difference between the two signs, the root mean square and the largest shift of each element are, in mÅ: Si 6.5 and 8.0; Cl 11.7 and 17.8; Se 18.8 and 19.6.

Strain 3. Less the offset, the relaxed stress is 0.013 0.040 0.172 -0.011 -0.006 -0.002 GPa, and the opposite strain's -0.033 -0.071 -0.204 0.018 -0.010 0.016. Half their difference is 0.023 0.056 0.188 -0.014 0.002 -0.009 GPa. From the first points, with the atoms clamped, it is 0.149 0.238 1.328 -0.002 0.074 0.005 GPa. The atoms relaxed away from where the strain put them. Taking half the difference between the two signs, the root mean square and the largest shift of each element are, in mÅ: Si 7.6 and 11.0; Cl 16.6 and 31.3; Se 14.4 and 17.6.

Strain 4. Less the offset, the relaxed stress is -0.001 -0.003 -0.035 0.089 0.003 -0.006 GPa, and the opposite strain's -0.010 -0.024 0.009 -0.087 -0.013 0.016. Half their difference is 0.005 0.010 -0.022 0.088 0.008 -0.011 GPa. From the first points, with the atoms clamped, it is -0.004 0.001 -0.003 0.513 0.009 -0.259 GPa. The atoms relaxed away from where the strain put them. Taking half the difference between the two signs, the root mean square and the largest shift of each element are, in mÅ: Si 9.8 and 11.2; Cl 14.1 and 20.5; Se 20.6 and 22.3.

Strain 5. Less the offset, the relaxed stress is 0.030 -0.030 -0.005 0.009 0.034 0.005 GPa, and the opposite strain's -0.042 0.012 -0.014 -0.007 -0.055 0.005. Half their difference is 0.036 -0.021 0.004 0.008 0.045 0.000 GPa. From the first points, with the atoms clamped, it is 0.347 -0.299 0.110 0.009 0.360 -0.004 GPa. The atoms relaxed away from where the strain put them. Taking half the difference between the two signs, the root mean square and the largest shift of each element are, in mÅ: Si 9.6 and 11.7; Cl 13.9 and 19.9; Se 21.6 and 24.4.

Strain 6. Less the offset, the relaxed stress is -0.012 -0.006 -0.018 -0.009 -0.007 0.237 GPa, and the opposite strain's -0.019 -0.028 0.011 0.014 -0.008 -0.225. Half their difference is 0.003 0.011 -0.015 -0.012 0.000 0.231 GPa. From the first points, with the atoms clamped, it is 0.003 -0.006 0.008 -0.259 -0.004 0.674 GPa. The atoms relaxed away from where the strain put them. Taking half the difference between the two signs, the root mean square and the largest shift of each element are, in mÅ: Si 7.5 and 8.6; Cl 14.2 and 20.6; Se 18.7 and 20.8.

### Checks

The energies give a second estimate of each strain's stiffness, ε·Cε/|ε|², which owes nothing to the stresses. It can be much noisier, since the number of plane waves changes in steps with the cell, and so is only a check against gross errors. The sag is the work done on a cell, by the trapezoid rule, less its rise in energy, as a mean over the two signs. It is near zero if the response is linear, and large if the atoms or electrons fell into another state.

| strain | stiffness from the stresses (GPa) | from the energies (GPa) | mean sag (meV/atom) | largest shift of an atom (mÅ) | largest stress that the fit misses (GPa) |
| --- | --- | --- | --- | --- | --- |
| 1 | 42.4 | 42.0 | 0.004 | 30.8 | 0.001 |
| 2 | 18.2 | 17.6 | 0.005 | 21.0 | 0.001 |
| 3 | 18.8 | 18.5 | 0.003 | 33.8 | 0.001 |
| 4 | 5.9 | 5.8 | 0.001 | 24.8 | 0.000 |
| 5 | 3.0 | 2.9 | 0.002 | 26.8 | 0.000 |
| 6 | 15.4 | 15.2 | 0.003 | 24.9 | 0.000 |

To test the k-mesh, strain 1's relaxed cells were calculated again on a 4×3×2 mesh, without relaxing further. Less the offset, the stress came out, in GPa, as:

```
strain 1          0.3820 0.1548 0.0044 0.0045 0.0178 0.0079
strain 1 reversed -0.4672 -0.0716 -0.0428 -0.0011 -0.0300 0.0030
```

Divided by the strain's smallest component, 1%, the change in half their difference moves a constant by at most 0.04 GPa.

To test the strain's size, strain 6 was repeated at half of it.

For ε₆ = 0.75%, the points were:

```
point 1
DAV:  10    -0.232155716626E+03    0.68976E-06   -0.44599E-06  1440   0.711E-03
   1 F= -.23215572E+03 E0= -.23215572E+03  d E =-.345726E-22
  in kB      -0.11552    -0.02373    -0.18565    -3.42368     1.27729     0.08580
  largest force 130.0 meV/Å
point 2
DAV:   7    -0.232158806863E+03    0.63454E-06   -0.51612E-06  1360   0.768E-03
   1 F= -.23215881E+03 E0= -.23215881E+03  d E =-.542105E-22
  in kB      -0.10472    -0.09209    -0.03227    -1.01878     0.05132     0.05940
  largest force 7.4 meV/Å
point 3
DAV:   6    -0.232158880883E+03   -0.26816E-06   -0.77202E-07   912   0.310E-03
   1 F= -.23215888E+03 E0= -.23215888E+03  d E =-.962270E-22
  in kB      -0.09009    -0.09497    -0.06664    -1.20233    -0.00403     0.07992
  largest force 3.2 meV/Å
point 4
DAV:   5    -0.232158893923E+03   -0.36326E-06   -0.22391E-06   912   0.492E-03
   1 F= -.23215889E+03 E0= -.23215889E+03  d E =-.861073E-22
  in kB      -0.10045    -0.11136    -0.05990    -1.20893     0.04003     0.07575
  largest force 0.7 meV/Å
point 5
DAV:  14    -0.232158894008E+03   -0.17371E-09    0.11365E-11   708   0.353E-06
   1 F= -.23215889E+03 E0= -.23215889E+03  d E =-.877948E-22
  in kB      -0.10049    -0.11190    -0.06014    -1.20853     0.03958     0.07606
  largest force 0.6 meV/Å
```

For ε₆ = −0.75%, the points were:

```
point 1
DAV:  10    -0.232156026420E+03    0.50360E-06   -0.57328E-06  1472   0.764E-03
   1 F= -.23215603E+03 E0= -.23215603E+03  d E =-.103540E-20
  in kB      -0.08419    -0.08287    -0.10748     3.31755    -1.31435     0.04508
  largest force 129.6 meV/Å
point 2
DAV:   7    -0.232159107336E+03    0.19072E-06   -0.54947E-06  1416   0.820E-03
   1 F= -.23215911E+03 E0= -.23215911E+03  d E =-.378883E-21
  in kB      -0.03979     0.03916    -0.23012     0.91014    -0.08767     0.08895
  largest force 6.8 meV/Å
point 3
DAV:   6    -0.232159186499E+03   -0.74828E-06   -0.10689E-06   936   0.392E-03
   1 F= -.23215919E+03 E0= -.23215919E+03  d E =-.350592E-21
  in kB      -0.05949    -0.00167    -0.15978     1.09396    -0.02912     0.08059
  largest force 4.0 meV/Å
point 4
DAV:   5    -0.232159202209E+03   -0.55342E-06   -0.35405E-06  1032   0.605E-03
   1 F= -.23215920E+03 E0= -.23215920E+03  d E =-.417622E-21
  in kB      -0.06208    -0.00767    -0.18780     1.10766    -0.06973     0.08398
  largest force 1.5 meV/Å
point 5
DAV:  14    -0.232159199980E+03    0.14916E-09   -0.23904E-10   700   0.635E-05
   1 F= -.23215920E+03 E0= -.23215920E+03  d E =-.480524E-21
  in kB      -0.06694    -0.00324    -0.21360     1.10348    -0.09079     0.07678
  largest force 3.6 meV/Å
point 6
DAV:  14    -0.232159205829E+03   -0.86311E-09   -0.85174E-10   696   0.130E-04
   1 F= -.23215921E+03 E0= -.23215921E+03  d E =-.440671E-21
  in kB      -0.06250     0.00007    -0.20105     1.09023    -0.07288     0.07987
  largest force 0.5 meV/Å
point 7
DAV:  14    -0.232159205831E+03   -0.98225E-10   -0.53171E-12   684   0.156E-06
   1 F= -.23215921E+03 E0= -.23215921E+03  d E =-.441083E-21
  in kB      -0.06261     0.00003    -0.20095     1.09045    -0.07306     0.07992
  largest force 0.5 meV/Å
```

Less the offset, the relaxed stress is -0.007 -0.006 -0.011 -0.004 -0.008 0.121 GPa, and the opposite strain's -0.010 -0.017 0.003 0.007 -0.008 -0.109. Half their difference is 0.002 0.006 -0.007 -0.006 0.000 0.115 GPa. Doubled, that is 0.004 0.011 -0.014 -0.011 0.000 0.230 GPa, against the whole strain's 0.003 0.011 -0.015 -0.012 0.000 0.231. The difference has a part of 0.0004 GPa that is common to the three normal stresses, and at most 0.0008 GPa besides. The first is read as noise in the pressure, which any strain would have, and over a normal strain of 1% it is 0.04 GPa in a constant. The second holds noise as well as any curvature, and over the whole strain's smallest component, 1.5%, it is 0.06 GPa.

### The tensor

A least-squares fit of a tensor with the crystal's symmetry to all these stresses has 15 to spare. It leaves at most 0.13 GPa unexplained in a constant, and a standard deviation of 0.06 GPa. With the atoms relaxed it is, in GPa:

```
    42.4     11.2      2.3      0.3      2.4      0.2
    11.2     18.2      5.4      0.7     -1.4      0.7
     2.3      5.4     18.8     -1.5      0.3     -0.9
     0.3      0.7     -1.5      5.9      0.5     -0.8
     2.4     -1.4      0.3      0.5      3.0      0.0
     0.2      0.7     -0.9     -0.8      0.0     15.4
```

With the atoms clamped it is:

```
   117.9     34.7     14.9     -0.3     23.2      0.2
    34.7    120.9     23.8      0.1    -20.0     -0.4
    14.9     23.8    132.8     -0.2      7.3      0.5
    -0.3      0.1     -0.2     34.2      0.6    -17.3
    23.2    -20.0      7.3      0.6     24.0     -0.3
     0.2     -0.4      0.5    -17.3     -0.3     44.9
```

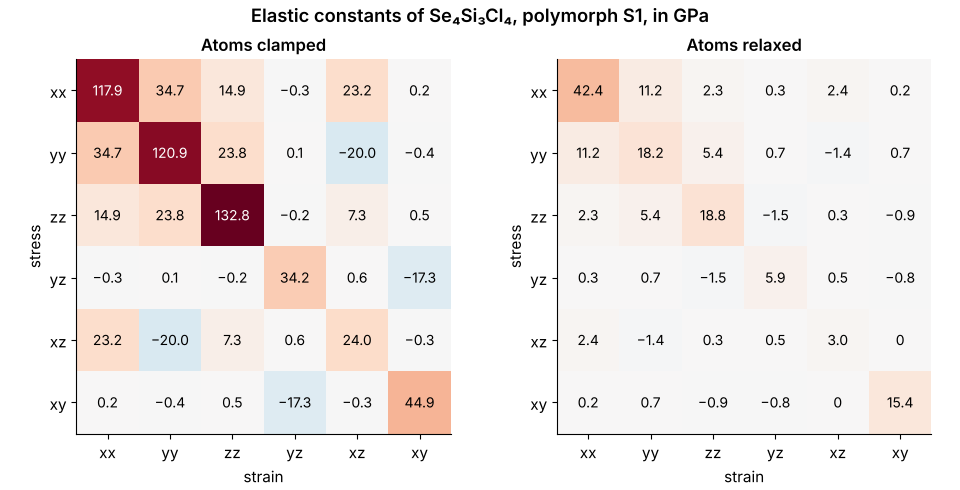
The elastic constants of polymorph S1 in GPa, with the atoms carried along by the strain (left) and after they relax (right). The atoms' own relaxation lowers the six diagonal constants by 64 to 88%.

The error bar of a constant is taken as the root of the summed squares of the fit's scatter, the change with the mesh and the change with the size of the strain, which is √(0.06² + 0.04² + 0.06²) = 0.09 GPa. A constant with an index of 1, 2 or 3 also has the noise in the pressure, which makes √(0.09² + 0.04²) = 0.10 GPa. It covers those alone, as far as the runs here test them. It leaves out the cutoff, the Fourier grids, the limit on forces, the stress left in the unstrained cell, the functional's error and the effect of temperature.

A crystal is mechanically stable if every strain costs energy, which needs all six eigenvalues to be positive in Kelvin's form, where each shear's row and column is multiplied by √2. They are 4.3, 10.5, 13.4, 21.1, 31.0 and 47.6 GPa. It is mechanically stable, since the tensor's least eigenvalue is 4.3 GPa, for a strain in the proportions ε₁ = −0.13, ε₂ = 0.27, ε₃ = −0.12, ε₄ = −0.23, ε₅ = 1. This tests uniform strains only. The atoms relax within each strained cell's own size and symmetry, so an unstable vibration need not show.

### A polycrystal's moduli

The compliance is the tensor's inverse. In 1/TPa it is:

```
   31.83   -24.06     4.10     5.71   -38.35     1.18
  -24.06    82.75   -23.74   -20.65    64.11    -5.92
    4.10   -23.74    61.77    20.73   -23.53     5.87
    5.71   -20.65    20.73   183.32   -48.18    11.16
  -38.35    64.11   -23.53   -48.18   408.51    -6.68
    1.18    -5.92     5.87    11.16    -6.68    66.18
```

Voigt's bound gives every grain the same strain. With A = C₁₁ + C₂₂ + C₃₃ = 79.4, B = C₁₂ + C₁₃ + C₂₃ = 19.0 and D = C₄₄ + C₅₅ + C₆₆ = 24.2 GPa, the bulk modulus is (A + 2B)/9 = 13.0 GPa and the shear modulus (A − B + 3D)/15 = 8.9 GPa. Reuss's bound gives every grain the same stress. The same sums of the compliance are A′ = 176.35, B′ = -43.71 and D′ = 658.01 per TPa, so the bulk modulus is 1/(A′ + 2B′) = 11.2 GPa and the shear modulus 15/(4A′ − 4B′ + 3D′) = 5.3 GPa.

Hill's means of the two bounds are K = 12.1 GPa and G = 7.1 GPa. Young's modulus is then 9KG/(3K + G) = 17.8 GPa, and Poisson's ratio (3K − 2G)/(6K + 2G) = 0.256. The universal index of anisotropy comes from the ratios of the bounds, as 5 × 8.877/5.255 + 13.040/11.244 − 6 = 3.61, where an isotropic solid has 0. The bounds are so far apart that the means are only a rough guide.

Pugh's ratio K/G is 1.72. The larger it is, the more easily the crystal shears for its resistance to compression.

### How it depends on direction

Written with four indices, C_ijkl is the entry of Voigt's matrix, and S_ijkl is that of the compliance above, halved for each of its two pairs of indices that is a shear. Along a unit vector n, Young's modulus is 1/(S_ijkl n_i n_j n_k n_l), and the linear compressibility, by which a pressure shortens that direction, is S_ijkk n_i n_j. The shear modulus and Poisson's ratio also depend on a second direction at right angles, so the table has their ranges. The squares of the three sound speeds are the eigenvalues of C_ijkl n_j n_l over the density. The directions are those of the conventional cell.

| direction | Young's modulus (GPa) | linear compressibility (1/TPa) | shear modulus (GPa) | Poisson's ratio | sound speeds (km/s) |
| --- | --- | --- | --- | --- | --- |
| [1 0 0] | 31.5 | 11.87 | 2.4 to 15.1 | -0.14 to 0.76 | 0.98, 2.28, 3.79 |
| [0 1 0] | 12.1 | 34.93 | 5.4 to 15.4 | -0.10 to 0.68 | 1.40, 2.27, 2.49 |
| [0 0 1] | 17.5 | 41.09 | 2.3 to 5.5 | -0.05 to 0.33 | 0.97, 1.38, 2.57 |
| [1 1 0] | 26.4 | 26.82 | 4.2 to 7.1 | -0.16 to 0.45 | 1.30, 1.65, 3.48 |
| [1 −1 0] | 22.6 | 25.72 | 2.9 to 8.2 | -0.01 to 0.43 | 1.13, 1.67, 3.39 |
| [1 0 1] | 11.7 | 36.50 | 4.6 to 6.6 | -0.06 to 0.63 | 1.47, 1.93, 2.47 |
| [1 0 −1] | 8.2 | 34.03 | 4.1 to 7.1 | 0.33 to 0.39 | 1.52, 1.86, 2.37 |
| [0 1 1] | 13.3 | 42.93 | 2.9 to 7.0 | -0.05 to 0.48 | 1.34, 1.58, 2.37 |
| [0 1 −1] | 16.0 | 36.49 | 2.9 to 6.6 | 0.07 to 0.34 | 1.30, 1.70, 2.56 |
| [1 1 1] | 12.1 | 39.02 | 4.8 to 8.2 | 0.01 to 0.51 | 1.50, 1.97, 2.46 |
| [1 1 −1] | 15.4 | 32.57 | 2.5 to 9.8 | -0.05 to 0.55 | 1.03, 2.00, 2.70 |
| [1 −1 1] | 10.9 | 33.79 | 5.6 to 6.9 | -0.14 to 0.78 | 1.38, 1.99, 2.56 |
| [1 −1 −1] | 8.5 | 36.36 | 3.8 to 9.0 | 0.08 to 0.61 | 1.32, 1.87, 2.45 |

Over all directions, given as Cartesian unit vectors, Young's modulus runs from 6.2 GPa along (-0.69, 0.07, 0.72) to 39.4 GPa along (0.88, 0.47, 0.05), and the linear compressibility runs from 11.82 per TPa along (1.00, -0.02, -0.03) to 43.20 per TPa along (0.04, 0.33, 0.94). The shear modulus runs from 2.3 to 15.4 GPa, and Poisson's ratio from -0.32 to 0.90. For some directions of pull it widens sideways, with a negative Poisson's ratio.

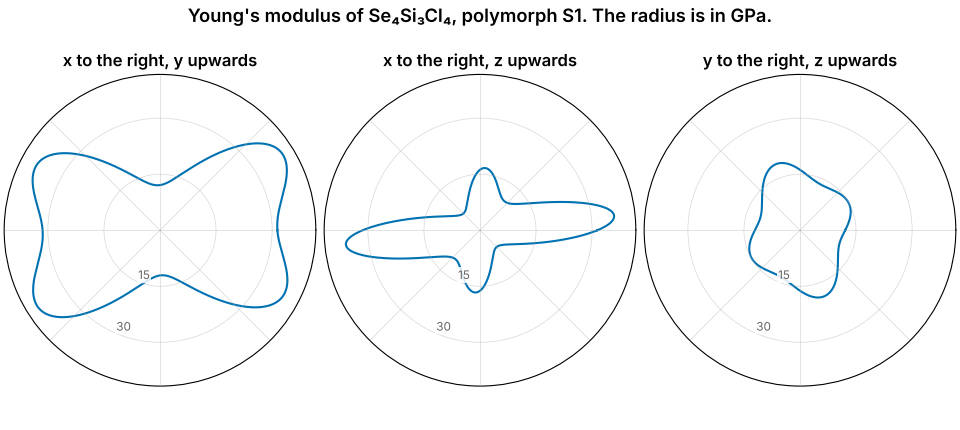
Young's modulus of polymorph S1 along each direction in the three Cartesian planes. An isotropic solid would give three equal circles. Over all directions, in these planes or not, it runs from 6.2 to 39.4 GPa.

### Sound and the Debye temperature

With the standard atomic masses, the cell's 1083.88 u in 607.71 Å³ make a density ρ of 2.962 g/cm³. In a polycrystal the longitudinal speed is √((K + 4G/3)/ρ) = 2.698 km/s and the transverse √(G/ρ) = 1.545 km/s. With these as v_l and v_t, Debye's mean speed is v = [(2/v_t³ + 1/v_l³)/3]^(−1/3) = 1.716 km/s. Averaging the single crystal's own 1/v³ over directions gives 1.627 km/s instead. With 22 atoms in the cell, Debye's wave number is k_D = (6π² N/V)^(1/3) = 1.2894 per Å, and the Debye temperature is ħ k_D v/k_B = 169 K. It governs the lattice's heat capacity at low temperatures, and ignores the optical branches.

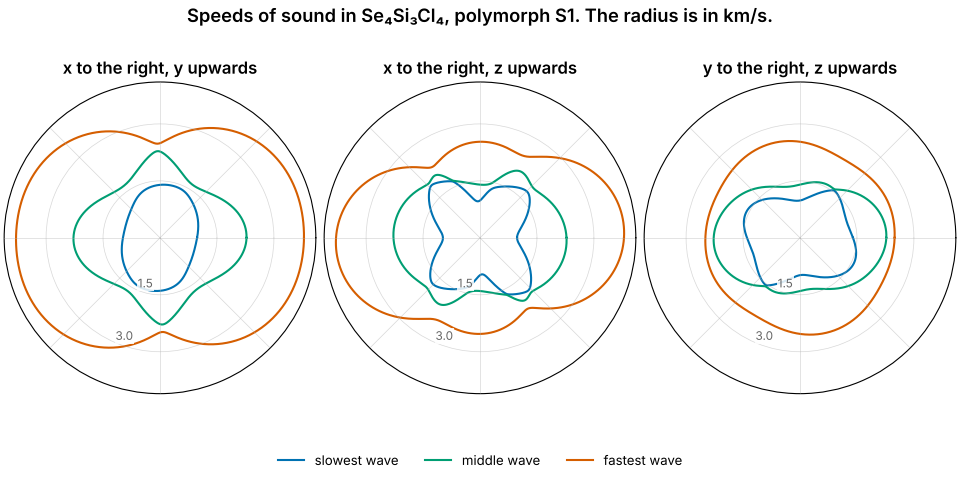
The phase speeds of the three sound waves of polymorph S1 along each direction in the three Cartesian planes. In these planes the slowest falls to 0.96 km/s, and the fastest reaches 3.80 km/s.

For error bars, the working above was repeated on 1,000 tensors. In each, every independent constant was shifted by a Gaussian draw with a standard deviation of 0.09 GPa. The noise in the pressure, 0.04 GPa, was drawn once for all the constants whose indices are both at most 3, and separately for each that has one such index. Half the range that holds the middle 68% of the results gives K = 12.1 ± 0.1 GPa, G = 7.1 ± 0.1 GPa, a Young's modulus of 17.8 ± 0.2 GPa, a Poisson's ratio of 0.256 ± 0.002, a longitudinal speed of 2.70 ± 0.01 km/s, a transverse speed of 1.54 ± 0.01 km/s and a Debye temperature of 169 ± 1 K. These leave out the uncertainty of Hill's mean itself, which the bounds put within ±0.9 GPa for K and ±1.8 GPa for G.

### Films

A film that is held to a substrate has an equal strain e in its plane and no stress on its faces. Its energy per volume is M e², where M is the plane's biaxial modulus, and its strain along the normal is proportional to e. The tensor gives these for the low-index planes:

| plane | biaxial modulus (GPa) | normal strain over e | energy at a misfit of 2% (meV/atom) |
| --- | --- | --- | --- |
| (1 0 0) | 21.5 | -0.34 | 1.5 |
| (0 1 0) | 25.9 | -0.87 | 1.8 |
| (0 0 1) | 39.7 | -0.43 | 2.7 |
| (1 1 0) | 28.1 | -0.18 | 1.9 |
| (1 0 1) | 18.8 | -0.70 | 1.3 |
| (1 0 −1) | 11.9 | -1.13 | 0.8 |
| (1 −1 0) | 27.2 | -0.21 | 1.9 |
| (0 1 1) | 30.3 | -0.76 | 2.1 |
| (0 1 −1) | 25.0 | -0.95 | 1.7 |
| (1 1 1) | 23.9 | -0.58 | 1.6 |
| (1 1 −1) | 24.1 | -0.42 | 1.7 |
| (1 −1 1) | 24.2 | -0.49 | 1.7 |
| (1 −1 −1) | 20.1 | -0.77 | 1.4 |

### How far to trust it

These are the constants of a perfect crystal at 0 K without vibrations. Warming usually softens a crystal, and pores soften a polycrystal much more. No error bar here covers the functional's own error. The cell has no centre of inversion, so a strain may polarise it. These constants are at zero electric field, and the sound speeds leave out the stiffening that such a polarisation would bring.

## Ideal strength of Se4Si3Cl4, polymorph S1

The ideal strength is the highest stress that a perfect crystal bears before it gives way. A real one fails at its flaws far sooner, but the ideal strength sets the limit, and shows which bonds go first and whether shear or tension is the easier way to fail.

The settings and the unstrained structure are those of the elastic constants: VASP with plane waves up to 600 eV and r²SCAN+rVV10, in a cell of 22 atoms with a 3×2×2 k-mesh. There is no spin polarisation or spin–orbit coupling. A load is applied in steps, each to the last one's relaxed cell. One strain is imposed, and the other five and the atoms relax until those stresses match the unstrained cell's, to forces under 10 meV/Å, or 20 after eight points. A relaxation starts from a guess in the open learned potential PET-OMat, where that stays near the start. That guess could break a bond too soon, so where the stress falls by over 3% straight after its highest, the step is done again without it. A load ends once its stress has fallen by about 2% from its highest, or after twelve steps, or at a step that doesn't settle. So only the first peak is found, which may be a slip or a change of structure rather than a fracture. The first pull is across the most widely spaced planes. The shear slides the most widely spaced planes along their shortest repeat, in one sense only. The cell keeps whatever symmetry the load leaves it, so a weaker way of failing that breaks that symmetry, or needs a larger cell, would be missed. The numbers of k-points and of points in the Fourier grids stay as they were, so along a stretch the k-mesh gets finer and the grids coarser.

For each point the listings have VASP's last cycle, its energy in eV and its stress, and then the largest force. The stress is in kbar, in the order xx, yy, zz, xy, yz, zx, and is positive in compression. In the tables it is multiplied by −0.1 and resolved on the load. It is the true stress, and the strain is the engineering one. Normal stresses first have the finite basis's offset taken off, which is 0.017 GPa, with tension positive, times the unstrained volume over the cell's own. The unstrained cell keeps a stress of -0.006 -0.010 -0.004 0.002 -0.007 0.005 GPa, with tension positive and in the order xx, yy, zz, yz, xz, xy. Indices are the conventional cell's, and Cartesian directions refer to the frame that has x along a and y along b. The unstrained cell's last point was:

```
DAV:   5    -0.232160649671E+03   -0.45820E-08   -0.14121E-08   696   0.387E-04
   1 F= -.23216065E+03 E0= -.23216065E+03  d E =-.272630E-22
  in kB      -0.10393    -0.06979    -0.13047    -0.05345    -0.01793     0.07407
```

Gaps are followed on the k-mesh alone, whose points are in the calculated cell's reciprocal vectors, so the true one may be smaller.

The levels, in eV, are:

```
on the mesh  k = 0.3333 0.5000 0.5000  highest filled 1.3696  lowest empty 4.8031
on the mesh  k = 0.0000 0.0000 0.5000  highest filled 1.3002  lowest empty 4.3639
```

The gap is 4.3639 − 1.3696 = 2.9943 eV.

### The pull across (0 0 1)

In Cartesian axes the pull is along (0.00, 0.00, 1.00). Each step adds a strain of 3% to the last cell.

Step 1:

```
point 1
DAV:  10    -0.232134395468E+03    0.49122E-06   -0.64209E-06  1472   0.749E-03
   1 F= -.23213440E+03 E0= -.23213440E+03  d E =-.418855E-23
  in kB       0.63404     0.77537    -3.95073    -0.07094    -0.12675     0.05898
  largest force 17.8 meV/Å
point 2
DAV:   8    -0.232136854220E+03    0.72646E-06   -0.79700E-06  1472   0.954E-03
   1 F= -.23213685E+03 E0= -.23213685E+03  d E =-.126244E-11
  in kB      -0.11176    -0.13172    -4.17562    -0.06440    -0.02180     0.04083
  largest force 8.4 meV/Å
```

The last point's cell, positions and forces are:

```
  volume of cell :      621.38
      direct lattice vectors                 reciprocal lattice vectors
    -6.210749896 -0.007004780  0.031652529    -0.161034509  0.000152033 -0.004549270
    -0.006544289 -7.921648926 -0.033081715     0.000054710 -0.126164620 -0.017185577
    -0.358269073 -1.719806717 12.624490635     0.000403894 -0.000330988  0.079177489

 POSITION                                       TOTAL-FORCE (eV/Angst)
 -----------------------------------------------------------------------------------
     -2.12517     -4.47267      5.55140        -0.004405     -0.001950      0.006910
     -5.23201     -2.66782      5.57700        -0.002500     -0.004566      0.003848
     -3.80567     -4.41994     11.89453        -0.002719      0.004444     -0.000039
     -5.62459     -6.68675      0.90201         0.001970     -0.004890      0.000220
     -1.07719     -6.63349      7.21464         0.003646      0.001588     -0.006457
     -4.18096     -8.44494      7.22012         0.002474      0.003699     -0.003103
     -6.08324     -8.41231     11.50569        -0.001480      0.001576      0.002626
     -2.88641     -2.77096     11.16305         0.001399     -0.000571      0.000866
     -0.32942     -5.02152      1.58170        -0.000836      0.000399      0.000156
     -5.74349     -4.41494     11.31405         0.000980     -0.002441     -0.000306
     -2.88925     -6.07821     11.18456         0.000799     -0.001224     -0.000826
     -3.68590     -6.69126      1.47947        -0.000473      0.002651      0.001065
     -0.32524     -0.40699      1.63703        -0.001247      0.000818     -0.002060
     -3.35016     -2.69470      1.29101         0.002280     -0.001845     -0.002032
     -1.25423     -6.49417      4.94265         0.006486      0.000808      0.001122
     -4.35226     -8.57268      4.94464         0.005101     -0.000354      0.005902
     -1.94863     -4.61231      7.82348        -0.005627      0.001170     -0.001568
     -5.06093     -2.53990      7.85237        -0.004849     -0.001016     -0.005801
     -2.07605     -8.47249      8.11393        -0.001187     -0.004611     -0.000370
     -5.18212     -6.61506      8.13146         0.000141      0.002501      0.000343
     -4.23107     -4.49818      4.66613        -0.000078     -0.000616     -0.000332
     -1.12644     -2.63347      4.65226         0.000123      0.004429     -0.000164
 -----------------------------------------------------------------------------------
    total drift:                               -0.002666     -0.000199     -0.001014
```

The levels, in eV, are:

```
on the mesh  k = 0.3333 0.5000 0.5000  highest filled 1.1973  lowest empty 4.6247
on the mesh  k = 0.0000 0.0000 0.5000  highest filled 1.1585  lowest empty 4.1860
```

The gap is 4.1860 − 1.1973 = 2.9887 eV.

Step 2:

```
point 1
DAV:  10    -0.232069910443E+03    0.25529E-06   -0.82973E-06  1472   0.798E-03
   1 F= -.23206991E+03 E0= -.23206991E+03  d E =-.156759E-11
  in kB       0.78331     0.96597    -6.59716    -0.05162     0.01357     0.27245
  largest force 20.6 meV/Å
point 2
DAV:   9    -0.232075512772E+03    0.27512E-06   -0.37901E-06  1360   0.629E-03
   1 F= -.23207551E+03 E0= -.23207551E+03  d E =-.406867E-12
  in kB      -0.26116    -0.13427    -6.40074    -0.02044    -0.00986     0.19543
  largest force 19.5 meV/Å
point 3
DAV:   9    -0.232076338225E+03    0.49007E-07   -0.63892E-07   856   0.279E-03
   1 F= -.23207634E+03 E0= -.23207634E+03  d E =-.166839E-11
  in kB      -0.22201    -0.08863    -6.29836    -0.04750    -0.06951     0.09379
  largest force 6.1 meV/Å
```

The last point's cell, positions and forces are:

```
  volume of cell :      634.79
      direct lattice vectors                 reciprocal lattice vectors
    -6.225551704 -0.009318380  0.116672135    -0.160752501  0.000296858 -0.006601730
    -0.010123754 -7.842712224 -0.106147324    -0.000100329 -0.127296718 -0.015520459
    -0.536388718 -1.583350678 12.989897067     0.001443021 -0.001042875  0.076915373

 POSITION                                       TOTAL-FORCE (eV/Angst)
 -----------------------------------------------------------------------------------
     -2.22829     -4.36047      5.71591         0.002445      0.000372      0.000026
     -5.34047     -2.57814      5.79741         0.000325     -0.000573      0.000873
     -3.99040     -4.25976     12.20764        -0.002942      0.002569     -0.002415
     -5.64682     -6.61294      0.99883         0.004942     -0.002455      0.000874
     -1.16519     -6.51995      7.37080        -0.002890     -0.000082      0.000254
     -4.27865     -8.31176      7.40611         0.000431      0.001075     -0.000917
     -6.27364     -8.18580     11.96733         0.000306      0.000127      0.000013
     -3.07538     -2.59916     11.49593        -0.000633     -0.002170     -0.001063
     -0.34877     -4.95750      1.60655         0.000082     -0.000145     -0.000335
     -5.92695     -4.25871     11.62115         0.004869     -0.000322      0.001981
     -3.06287     -5.90574     11.48318         0.000648     -0.000942     -0.000899
     -3.70968     -6.61333      1.58362        -0.005483      0.000133     -0.002673
     -0.32502     -0.42115      1.70240         0.000983      0.002068      0.000149
     -3.36445     -2.68813      1.23909        -0.001228     -0.000903      0.002956
     -1.34108     -6.37077      5.09832         0.000828     -0.000905     -0.001433
     -4.45550     -8.39823      5.12935        -0.000722      0.001739     -0.001500
     -2.05229     -4.50959      7.98837        -0.001238      0.001155      0.001804
     -5.16347     -2.49172      8.07411         0.000312     -0.001279      0.002011
     -2.16526     -8.35472      8.28044        -0.000630      0.001163     -0.000441
     -5.28167     -6.50632      8.36649        -0.001492     -0.001189      0.001339
     -4.33744     -4.38347      4.83702         0.000972      0.000943     -0.001400
     -1.22832     -2.52547      4.80667         0.000114     -0.000379      0.000796
 -----------------------------------------------------------------------------------
    total drift:                                0.000221      0.000380     -0.005066
```

The levels, in eV, are:

```
on the mesh  k = 0.3333 0.5000 0.5000  highest filled 1.0400  lowest empty 4.4681
on the mesh  k = 0.0000 0.0000 0.5000  highest filled 1.0237  lowest empty 4.0354
```

The gap is 4.0354 − 1.0400 = 2.9954 eV.

Step 3:

```
point 1
DAV:  10    -0.231803225300E+03    0.72550E-06   -0.71827E-06  1456   0.754E-03
   1 F= -.23180323E+03 E0= -.23180323E+03  d E =-.139600E-12
  in kB      -3.98849    -6.01733   -38.52368     0.00625     0.11880    -1.70952
  largest force 1049.2 meV/Å
point 2
DAV:  10    -0.231985629001E+03   -0.44655E-06   -0.73690E-06  1632   0.882E-03
   1 F= -.23198563E+03 E0= -.23198563E+03  d E =-.396518E-13
  in kB       0.16969     0.25758    -1.65841    -0.05226    -0.04612     0.64308
  largest force 222.0 meV/Å
point 3
DAV:   8    -0.231993153377E+03    0.53372E-06   -0.58696E-06  1512   0.677E-03
   1 F= -.23199315E+03 E0= -.23199315E+03  d E =-.378559E-23
  in kB      -0.09269    -0.04554    -8.64964    -0.04027     0.04644    -0.07474
  largest force 32.3 meV/Å
point 4
DAV:   7    -0.231993564013E+03   -0.85206E-06   -0.70725E-06  1384   0.797E-03
   1 F= -.23199356E+03 E0= -.23199356E+03  d E =-.332739E-22
  in kB      -0.05441    -0.01889    -7.85710    -0.05019     0.00195     0.01007
  largest force 8.9 meV/Å
point 5
DAV:   9    -0.231993761061E+03   -0.19074E-06   -0.34669E-07   848   0.229E-03
   1 F= -.23199376E+03 E0= -.23199376E+03  d E =-.559936E-21
  in kB      -0.04891    -0.03257    -7.41882    -0.04450    -0.01374     0.05745
  largest force 8.4 meV/Å
point 6
DAV:  10    -0.231993646312E+03   -0.31491E-06   -0.17767E-06   936   0.424E-03
   1 F= -.23199365E+03 E0= -.23199365E+03  d E =-.388475E-18
  in kB       0.01271    -0.00796    -6.55714    -0.05759    -0.07590     0.19235
  largest force 27.2 meV/Å
point 7
DAV:   9    -0.231993577110E+03   -0.27318E-06   -0.35515E-07   848   0.244E-03
   1 F= -.23199358E+03 E0= -.23199358E+03  d E =-.735631E-17
  in kB      -0.02862    -0.01725    -6.70749    -0.05079    -0.06747     0.17371
  largest force 18.2 meV/Å
point 8
DAV:   7    -0.231993689169E+03   -0.40724E-06   -0.39506E-06  1352   0.639E-03
   1 F= -.23199369E+03 E0= -.23199369E+03  d E =-.570236E-17
  in kB      -0.07871    -0.02984    -7.22924    -0.04772    -0.05273     0.14844
  largest force 7.9 meV/Å
```

The last point's cell, positions and forces are:

```
  volume of cell :      649.04
      direct lattice vectors                 reciprocal lattice vectors
    -6.233707147 -0.014459482  0.244819539    -0.160798270  0.000611869 -0.009641705
    -0.016593710 -7.784941648 -0.217297972    -0.000225547 -0.128081181 -0.013307698
    -0.806797657 -1.387439363 13.367213974     0.002941342 -0.002093299  0.074770161

 POSITION                                       TOTAL-FORCE (eV/Angst)
 -----------------------------------------------------------------------------------
     -2.38925     -4.21551      5.88450         0.000708     -0.000433      0.002754
     -5.50351     -2.45064      6.05288         0.000002      0.001013      0.003178
     -4.25721     -4.05378     12.51346        -0.002045     -0.001924     -0.006125
     -5.65514     -6.57565      1.13445         0.002979      0.001462      0.001411
     -1.30484     -6.38712      7.50938        -0.000230      0.000291     -0.002734
     -4.42419     -8.16649      7.58528        -0.000475     -0.000782     -0.004225
     -6.50523     -7.95194     12.47888        -0.003896      0.000513     -0.005954
     -3.33169     -2.38914     11.82471         0.000172      0.002256      0.000575
     -0.37327     -4.92191      1.59718         0.002067     -0.000540     -0.001021
     -6.18093     -4.05955     11.88635         0.000675      0.000099      0.001656
     -3.30763     -5.69450     11.80618        -0.001416      0.000031     -0.000035
     -3.73080     -6.56705      1.75961        -0.001658     -0.000374      0.002349
     -0.32812     -0.44214      1.79571         0.000173     -0.001926      0.000424
     -3.40720     -2.67809      1.16893         0.001835      0.000709      0.007629
     -1.50108     -6.21525      5.23929         0.000655     -0.000670      0.003523
     -4.62704     -8.20331      5.30940        -0.000102     -0.000005      0.004096
     -2.19308     -4.38741      8.15469        -0.000420      0.000354     -0.004194
     -5.30063     -2.41385      8.32874         0.000285      0.000302     -0.003312
     -2.29645     -8.22413      8.42440         0.000482      0.000166     -0.000719
     -5.41818     -6.38915      8.60693        -0.000313      0.000258     -0.000497
     -4.50947     -4.22815      5.03166         0.000249     -0.000261      0.000480
     -1.39775     -2.37861      4.96923         0.000273     -0.000541      0.000742
 -----------------------------------------------------------------------------------
    total drift:                                0.000918     -0.000803      0.002600
```

The levels, in eV, are:

```
on the mesh  k = 0.0000 0.0000 0.5000  highest filled 0.8861  lowest empty 3.8896
```

The gap is 3.8896 − 0.8861 = 3.0035 eV.

Step 4:

```
point 1
DAV:  10    -0.231710108125E+03    0.89303E-06   -0.74753E-06  1488   0.764E-03
   1 F= -.23171011E+03 E0= -.23171011E+03  d E =-.106102E-17
  in kB      -3.81271    -5.71868   -38.33325     0.08220     0.19941    -1.63392
  largest force 1051.9 meV/Å
point 2
DAV:   9    -0.231895940519E+03    0.99623E-06   -0.10037E-05  1552   0.106E-02
   1 F= -.23189594E+03 E0= -.23189594E+03  d E =-.115935E-16
  in kB       0.00225     0.26362    -2.24517    -0.11033    -0.01998     0.42493
  largest force 216.5 meV/Å
point 3
DAV:   9    -0.231903519198E+03   -0.15954E-06   -0.11102E-06   912   0.411E-03
   1 F= -.23190352E+03 E0= -.23190352E+03  d E =-.191877E-12
  in kB      -0.07225    -0.03384    -8.72744    -0.04542     0.08046    -0.08673
  largest force 34.9 meV/Å
point 4
DAV:   9    -0.231904669170E+03   -0.45918E-06   -0.99062E-07   936   0.372E-03
   1 F= -.23190467E+03 E0= -.23190467E+03  d E =-.363397E-12
  in kB      -0.07434    -0.02841    -8.20223    -0.04047     0.05598    -0.07255
  largest force 22.4 meV/Å
point 5
DAV:  11    -0.231906998973E+03   -0.21653E-06   -0.32281E-07   864   0.254E-03
   1 F= -.23190700E+03 E0= -.23190700E+03  d E =-.393231E-15
  in kB       0.02981     0.05193    -6.17545    -0.02479    -0.05500     0.10852
  largest force 35.3 meV/Å
point 6
DAV:  10    -0.231907527978E+03   -0.77769E-06   -0.30717E-06  1336   0.524E-03
   1 F= -.23190753E+03 E0= -.23190753E+03  d E =-.175803E-16
  in kB       0.10696     0.12639    -5.41384    -0.04081    -0.05832     0.20255
  largest force 42.0 meV/Å
point 7
DAV:  11    -0.231909462415E+03    0.55114E-07   -0.83563E-07   888   0.381E-03
   1 F= -.23190946E+03 E0= -.23190946E+03  d E =-.373798E-17
  in kB       0.07383     0.05641    -5.34361    -0.10463     0.01239     0.20810
  largest force 56.7 meV/Å
point 8
DAV:  11    -0.231915198884E+03   -0.17154E-06   -0.89294E-07   952   0.429E-03
   1 F= -.23191520E+03 E0= -.23191520E+03  d E =-.514685E-19
  in kB      -0.03747    -0.12470    -5.48365    -0.15338     0.14673     0.23077
  largest force 89.1 meV/Å
point 9
DAV:  11    -0.231925584568E+03   -0.95484E-07   -0.83490E-07   944   0.391E-03
   1 F= -.23192558E+03 E0= -.23192558E+03  d E =-.154417E-21
  in kB      -0.37462    -0.40654    -5.66196    -0.07918     0.22783     0.24383
  largest force 120.6 meV/Å
point 10
DAV:  11    -0.231940722221E+03   -0.13029E-07   -0.98893E-07   960   0.445E-03
   1 F= -.23194072E+03 E0= -.23194072E+03  d E =-.294381E-11
  in kB      -0.51773    -0.39614    -5.72058    -0.02842     0.29093     0.18437
  largest force 131.7 meV/Å
point 11
DAV:  11    -0.231961952076E+03    0.25566E-07   -0.83237E-07   944   0.409E-03
   1 F= -.23196195E+03 E0= -.23196195E+03  d E =-.182962E-12
  in kB      -0.81034    -0.41921    -5.65630     0.18708     0.10193     0.12723
  largest force 121.2 meV/Å
point 12
DAV:  11    -0.231983677010E+03    0.73032E-08   -0.68702E-07   928   0.342E-03
   1 F= -.23198368E+03 E0= -.23198368E+03  d E =-.474441E-14
  in kB      -0.43219    -0.13226    -6.20627     0.06165     0.18605    -0.04485
  largest force 45.1 meV/Å
point 13
DAV:  11    -0.232003763549E+03   -0.79342E-07   -0.85390E-07   936   0.401E-03
   1 F= -.23200376E+03 E0= -.23200376E+03  d E =-.606885E-13
  in kB      -0.98068    -0.28006    -6.44170     0.31243    -0.33021    -0.05430
  largest force 94.7 meV/Å
point 14
DAV:  11    -0.232020925854E+03   -0.67725E-07   -0.99176E-07   968   0.426E-03
   1 F= -.23202093E+03 E0= -.23202093E+03  d E =-.268915E-13
  in kB      -0.87705     0.06603    -5.58095     0.26860    -0.40618    -0.03507
  largest force 61.3 meV/Å
point 15
DAV:  10    -0.232037616669E+03   -0.26275E-06   -0.18463E-06  1144   0.578E-03
   1 F= -.23203762E+03 E0= -.23203762E+03  d E =-.755792E-13
  in kB      -1.80483    -0.72713    -7.46133     0.64300    -0.59594    -0.45592
  largest force 176.9 meV/Å
point 16
DAV:  11    -0.232053932486E+03    0.96016E-07   -0.77735E-07   952   0.353E-03
   1 F= -.23205393E+03 E0= -.23205393E+03  d E =-.243380E-12
  in kB      -0.35556     0.01220    -3.98771     0.33907    -1.43484     0.19421
  largest force 109.4 meV/Å
point 17
DAV:  11    -0.232073826435E+03    0.74241E-07   -0.81253E-07   944   0.390E-03
   1 F= -.23207383E+03 E0= -.23207383E+03  d E =-.413962E-13
  in kB       1.22824     1.21226    -1.66186    -0.39582    -0.53709    -0.00892
  largest force 266.5 meV/Å
point 18
DAV:  11    -0.232095670757E+03    0.46211E-07   -0.37177E-07   912   0.264E-03
   1 F= -.23209567E+03 E0= -.23209567E+03  d E =-.551044E-13
  in kB       0.00401     0.85283    -0.19249    -0.32654    -0.93480     0.33995
  largest force 279.8 meV/Å
```

The last point's cell, positions and forces are:

```
  volume of cell :      629.86
      direct lattice vectors                 reciprocal lattice vectors
    -6.075801010 -0.077036707  1.209841717    -0.171986978  0.007266538 -0.036698075
    -0.095775908 -7.907971419 -1.116989653     0.002000803 -0.126758114  0.001976664
    -2.920909660  0.167878885 13.722200061     0.015326398 -0.010958801  0.076271062

 POSITION                                       TOTAL-FORCE (eV/Angst)
 -----------------------------------------------------------------------------------
     -3.58411     -3.42379      6.02796        -0.016954      0.022162     -0.065688
     -6.59853     -1.65883      6.87667        -0.056477      0.006382     -0.049560
     -6.46714     -2.48254     13.31736        -0.198313      0.054196     -0.141801
     -5.45747     -6.80083      1.03087         0.035474     -0.072022      0.107080
     -2.26544     -5.78349      7.10590         0.022208     -0.017241      0.059922
     -5.32393     -7.62586      7.46358         0.020235      0.012141      0.050897
     -2.77556     -6.29449     11.60306        -0.061813      0.029986     -0.199266
     -5.68946     -0.73605     12.66034        -0.007273      0.054620     -0.035538
     -6.19378     -5.28008      2.13584        -0.043129      0.075390      0.065052
     -8.48615     -2.43751     13.14473         0.065621      0.004713     -0.031710
     -5.73501     -4.00470     12.21193         0.017255     -0.077756     -0.064431
     -3.44869     -6.84195      1.23028         0.077444     -0.018690      0.004782
     -6.14671     -0.64456      2.78999         0.021145     -0.009660      0.031302
     -3.06683     -2.90601      1.53112         0.093161     -0.038992      0.260996
     -2.88355     -5.32050      4.96239        -0.028138      0.013962     -0.067780
     -5.92045     -7.47437      5.27093        -0.040345      0.026454     -0.084467
     -2.96614     -3.88677      8.17103         0.028718     -0.014060      0.074336
     -6.00243     -1.81015      9.06808         0.042671     -0.028569      0.099103
     -3.08686     -7.74208      7.91941        -0.000914     -0.017240      0.030900
     -6.10249     -5.92019      8.75804         0.044912     -0.019997      0.034318
     -5.82288     -3.36444      5.58464        -0.039486      0.004339     -0.048398
     -2.76328     -1.46407      5.21617         0.023996      0.009884     -0.030047
 -----------------------------------------------------------------------------------
    total drift:                                0.000859     -0.001959      0.001223
```

The levels, in eV, are:

```
on the mesh  k = 0.3333 0.5000 0.0000  highest filled 1.0841  lowest empty 4.5268
on the mesh  k = 0.0000 0.0000 0.0000  highest filled 1.0080  lowest empty 4.1374
```

The gap is 4.1374 − 1.0841 = 3.0533 eV.

The table follows the longest of each kind of bond that the unstrained crystal has, which are the contacts within 1.2 times an atom's nearest distance and under 1 Å longer than the sum of the covalent radii, or else under 1.1 times that sum, counting only a cation's distances to anions. Together, the steps are:

| strain (%) | stress (GPa) | energy (meV/atom) | volume (Å³/atom) | space group | gap on the mesh (eV) | longest Se–Si (Å) |
| --- | --- | --- | --- | --- | --- | --- |
| 0.00 | -0.004 | 0.00 | 27.623 | P1 | 2.994 | 2.286 |
| 3.00 | 0.401 | 1.08 | 28.245 | P1 | 2.989 | 2.287 |
| 6.09 | 0.614 | 3.83 | 28.854 | P1 | 2.995 | 2.288 |
| 9.34 | 0.707 | 7.59 | 29.502 | P1 | 3.003 | 2.288 |
| 13.63 | 0.003 | 2.95 | 28.630 | P1 | 3.053 | 2.288 |

At step 4 the atoms were still moving when the relaxation stopped, with a force of 280 meV/Å, so that row is no relaxed state. In the relaxed steps the other five stresses stay within 0.013 GPa of the unstrained cell's. The first step's rise in stress over its strain is 13.5 GPa, where the elastic tensor, calculated separately, gives 16.2 for a very small one. The work of a step is the mean of stress times volume at its two ends, times its logarithmic strain, summed over the components. Up to step 3 that comes to 7.4 meV per atom, against a rise in energy of 7.6.

The stress was at its highest in the last relaxed step, and the next step did not settle, so that stress, 0.71 GPa at a strain of 9.3%, is only a lower bound on this path's strength.

### The pull along [0 1 0]

In Cartesian axes the pull is along (0.00, 1.00, 0.00). Each step adds a strain of 3% to the last cell. Step 7, where the stress falls, started without a guess.

Step 1:

```
point 1
DAV:  10    -0.232143026528E+03    0.40866E-06   -0.61647E-06  1472   0.792E-03
   1 F= -.23214303E+03 E0= -.23214303E+03  d E =-.235754E-12
  in kB       0.36192    -2.56195     0.40269     0.02156    -0.01658     0.08223
  largest force 21.8 meV/Å
point 2
DAV:   8    -0.232143941177E+03    0.99802E-06   -0.35088E-06  1368   0.621E-03
   1 F= -.23214394E+03 E0= -.23214394E+03  d E =-.936778E-12
  in kB      -0.06144    -3.18516    -0.07040    -0.06024    -0.02961     0.10365
  largest force 6.1 meV/Å
```

The last point's cell, positions and forces are:

```
  volume of cell :      615.35
      direct lattice vectors                 reciprocal lattice vectors
    -6.148498535  0.007286898 -0.071105383    -0.162618753 -0.000249478 -0.001978091
     0.012182478 -8.233180100  0.036853308     0.000075372 -0.121544567 -0.018973314
    -0.145033982 -1.898707990 12.162699417    -0.000950928  0.000366825  0.082264516

 POSITION                                       TOTAL-FORCE (eV/Angst)
 -----------------------------------------------------------------------------------
     -1.98520     -4.71775      5.35353        -0.000019      0.001397     -0.000746
     -5.06449     -2.81885      5.31519         0.000783     -0.001105      0.000001
     -3.57398     -4.67278     11.48287         0.000871     -0.000952     -0.000678
     -5.52464     -6.96418      0.77937        -0.000385      0.001131      0.000382
     -0.95309     -6.92955      6.97994         0.000166     -0.000893     -0.000007
     -4.02217     -8.82115      6.94648        -0.000795      0.001579     -0.000162
     -5.75236     -8.90298     10.92149         0.000412     -0.000830     -0.000085
     -2.63330     -3.04236     10.73887        -0.000233      0.000355     -0.000748
     -0.27939     -5.28541      1.51084        -0.000014      0.000270      0.000186
     -5.50333     -4.66277     10.87863         0.001524      0.000176      0.000134
     -2.67258     -6.35964     10.82214         0.000355     -0.000043      0.000126
     -3.59573     -6.97230      1.38493        -0.000326     -0.001468     -0.000276
     -0.32789     -0.36957      1.55698         0.000369     -0.000774      0.000793
     -3.34483     -2.73398      1.34070        -0.000644      0.001012     -0.000120
     -1.17546     -6.76264      4.71707         0.000242      0.000035      0.001396
     -4.21784     -0.80184      4.64328        -0.000643     -0.001401     -0.000655
     -1.76289     -4.88477      7.61645        -0.000881      0.001346     -0.001550
     -4.88083     -2.60505      7.58145         0.000315      0.001987      0.001509
     -1.92451     -8.79372      7.85618         0.001473     -0.004329     -0.004063
     -4.98847     -6.93518      7.77502         0.000833      0.001838     -0.001831
     -4.09804     -4.70456      4.48638        -0.001641     -0.002334      0.003053
     -1.01404     -2.85313      4.47767        -0.001763      0.003004      0.003339
 -----------------------------------------------------------------------------------
    total drift:                                0.000049     -0.000218     -0.001000
```

The levels, in eV, are:

```
on the mesh  k = 0.3333 0.5000 0.5000  highest filled 1.2544  lowest empty 4.6838
on the mesh  k = 0.0000 0.0000 0.5000  highest filled 1.1433  lowest empty 4.2747
```

The gap is 4.2747 − 1.2544 = 3.0203 eV.

Step 2:

```
point 1
DAV:  10    -0.232092544895E+03    0.36213E-06   -0.65574E-06  1464   0.832E-03
   1 F= -.23209254E+03 E0= -.23209254E+03  d E =-.285973E-11
  in kB       0.37862    -5.41234     0.38003    -0.10821    -0.03692     0.19772
  largest force 15.8 meV/Å
point 2
DAV:   9    -0.232093614385E+03    0.34806E-06   -0.90229E-07   912   0.327E-03
   1 F= -.23209361E+03 E0= -.23209361E+03  d E =-.319231E-11
  in kB      -0.11206    -5.96384    -0.05049     0.02605    -0.02164     0.06856
  largest force 6.5 meV/Å
point 3
DAV:   6    -0.232093785230E+03    0.75675E-06   -0.27070E-06  1068   0.590E-03
   1 F= -.23209379E+03 E0= -.23209379E+03  d E =-.135197E-10
  in kB      -0.13345    -5.96470    -0.13939    -0.06051    -0.00625     0.06692
  largest force 2.6 meV/Å
```

The last point's cell, positions and forces are:

```
  volume of cell :      624.45
      direct lattice vectors                 reciprocal lattice vectors
    -6.101118054  0.018013886 -0.125977430    -0.163895316 -0.000518149 -0.000513279
     0.026629899 -8.480206130  0.057461823     0.000051905 -0.118052916 -0.019394513
    -0.031562510 -1.984923687 12.081993821    -0.001709163  0.000556056  0.082854684

 POSITION                                       TOTAL-FORCE (eV/Angst)
 -----------------------------------------------------------------------------------
     -1.90245     -4.87903      5.33142         0.001025     -0.000237     -0.000392
     -4.95979     -2.90576      5.26151         0.002004     -0.000414     -0.001322
     -3.45317     -4.82738     11.40436         0.000975     -0.000200      0.000186
     -5.44314     -7.17511      0.72049        -0.000839      0.000195     -0.000871
     -0.88299     -7.14074      6.91954        -0.001665      0.000456      0.000202
     -3.92700     -9.09591      6.86319        -0.001785      0.000172      0.000823
     -5.54680     -9.22294     10.78181        -0.000108      0.000170      0.001719
     -2.49843     -3.20770     10.65508         0.000850     -0.001439      0.000087
     -0.23300     -5.48867      1.47687        -0.000227     -0.000986     -0.000725
     -5.37482     -4.81148     10.77854         0.000261     -0.000567     -0.000366
     -2.56144     -6.53166     10.77474         0.000321      0.000705      0.001142
     -3.52089     -7.19088      1.34446        -0.000457      0.000773     -0.000116
     -0.32279     -0.33276      1.53880        -0.000358      0.001781     -0.000549
     -3.35145     -2.77954      1.34307         0.000322     -0.000349     -0.000364
     -1.13991     -6.93673      4.66397         0.000305      0.001552     -0.000643
     -4.14819     -0.88440      4.54660        -0.002023     -0.000610     -0.001000
     -1.64548     -5.08302      7.58706        -0.000542     -0.001461      0.000650
     -4.76521     -2.63711      7.52058         0.002032      0.001247      0.001143
     -1.83064     -9.02640      7.77554         0.000182     -0.000760     -0.001192
     -4.86591     -7.17724      7.64841        -0.000337     -0.000608      0.000819
     -4.02069     -4.82445      4.47649         0.000477     -0.000161     -0.000999
     -0.95492     -2.99354      4.47488        -0.000412      0.000742      0.001769
 -----------------------------------------------------------------------------------
    total drift:                               -0.000433      0.000278      0.001414
```

The levels, in eV, are:

```
on the mesh  k = 0.3333 0.5000 0.5000  highest filled 1.1105  lowest empty 4.5423
on the mesh  k = 0.0000 0.0000 0.5000  highest filled 0.9931  lowest empty 4.1749
```

The gap is 4.1749 − 1.1105 = 3.0644 eV.

Step 3:

```
point 1
DAV:  10    -0.232010151997E+03    0.45489E-06   -0.57913E-06  1464   0.804E-03
   1 F= -.23201015E+03 E0= -.23201015E+03  d E =-.211183E-13
  in kB       0.34843    -7.85406     0.48343    -0.11363    -0.00060     0.00055
  largest force 22.3 meV/Å
point 2
DAV:   9    -0.232011233275E+03    0.22780E-06   -0.75543E-07   952   0.318E-03
   1 F= -.23201123E+03 E0= -.23201123E+03  d E =-.306718E-13
  in kB      -0.01338    -8.75966    -0.17000    -0.04262    -0.02898     0.23877
  largest force 20.6 meV/Å
point 3
DAV:   6    -0.232012016641E+03   -0.22881E-06   -0.91971E-06  1696   0.104E-02
   1 F= -.23201202E+03 E0= -.23201202E+03  d E =-.293523E-12
  in kB      -0.12171    -8.58750    -0.09240    -0.05077     0.00531     0.09673
  largest force 4.1 meV/Å
```

The last point's cell, positions and forces are:

```
  volume of cell :      634.83
      direct lattice vectors                 reciprocal lattice vectors
    -6.061145704  0.032242557 -0.159959896    -0.165001180 -0.000869120  0.000426187
     0.046181655 -8.734687242  0.066963720    -0.000091387 -0.114637152 -0.019644188
     0.041854048 -2.057693691 12.007842533    -0.002197518  0.000627715  0.083394133

 POSITION                                       TOTAL-FORCE (eV/Angst)
 -----------------------------------------------------------------------------------
     -1.83994     -5.03421      5.31750         0.002072     -0.000027     -0.000936
     -4.87846     -2.98486      5.22611         0.000758      0.000371      0.000571
     -3.37997     -4.97476     11.33964         0.001180     -0.000140      0.000727
     -5.35756     -7.38248      0.67117        -0.000987      0.000433     -0.000476
     -0.83251     -7.35226      6.85461        -0.002192      0.000244      0.000553
     -3.85491     -9.36954      6.78502        -0.000494     -0.000958     -0.000080
     -5.37329     -9.52463     10.65870         0.000388      0.000157      0.000415
     -2.40921     -3.36594     10.58782         0.001155     -0.001267     -0.000240
     -0.17618     -5.69340      1.43152        -0.000074      0.000408     -0.000359
     -5.29372     -4.95061     10.69251         0.000121     -0.001042     -0.000119
     -2.49857     -6.69571     10.74049         0.000655     -0.000075     -0.000171
     -3.44297     -7.40755      1.31575         0.000171      0.001066     -0.001010
     -0.31337     -0.28779      1.51822        -0.000773      0.000566      0.000175
     -3.36694     -2.83285      1.35216        -0.000178     -0.000570     -0.000163
     -1.12861     -7.10079      4.60900         0.000583      0.001151     -0.003716
     -4.10124     -0.96134      4.46763        -0.003509     -0.001744     -0.001230
     -1.54400     -5.28565      7.56317        -0.000321     -0.001468      0.003714
     -4.67789     -2.65853      7.47647         0.002573      0.002226      0.001716
     -1.75732     -9.25729      7.69341         0.000728     -0.000050     -0.001199
     -4.76710     -7.42021      7.52844         0.001409      0.001051      0.001522
     -3.96630     -4.93443      4.48325        -0.001878     -0.000670     -0.001097
     -0.91506     -3.12943      4.47813        -0.001385      0.000337      0.001403
 -----------------------------------------------------------------------------------
    total drift:                                0.002503     -0.001418     -0.002329
```

The levels, in eV, are:

```
on the mesh  k = 0.3333 0.5000 0.5000  highest filled 0.9444  lowest empty 4.3808
on the mesh  k = 0.0000 0.0000 0.5000  highest filled 0.8418  lowest empty 4.0668
```

The gap is 4.0668 − 0.9444 = 3.1224 eV.

Step 4:

```
point 1
DAV:  10    -0.231887822304E+03    0.69931E-06   -0.51052E-06  1464   0.759E-03
   1 F= -.23188782E+03 E0= -.23188782E+03  d E =-.108031E-13
  in kB       0.47094    -9.79061     0.65936    -0.07274     0.09320    -0.08708
  largest force 39.7 meV/Å
point 2
DAV:  10    -0.231895891052E+03    0.53587E-07   -0.10001E-06   952   0.378E-03
   1 F= -.23189589E+03 E0= -.23189589E+03  d E =-.884497E-20
  in kB      -0.47609   -11.46818    -0.74820     0.08463    -0.17767     0.27451
  largest force 52.0 meV/Å
point 3
DAV:   9    -0.231897999867E+03   -0.56948E-06   -0.38157E-06  1280   0.569E-03
   1 F= -.23189800E+03 E0= -.23189800E+03  d E =-.206592E-18
  in kB      -0.53110   -11.32902    -0.43899    -0.08856    -0.02235     0.09263
  largest force 49.8 meV/Å
point 4
DAV:   7    -0.231898489524E+03   -0.86292E-06   -0.79968E-06  1472   0.884E-03
   1 F= -.23189849E+03 E0= -.23189849E+03  d E =-.510369E-18
  in kB      -0.06730   -10.87338    -0.00517    -0.11198     0.06214     0.04026
  largest force 7.4 meV/Å
point 5
DAV:   7    -0.231898682027E+03   -0.33384E-06   -0.70262E-06  1416   0.756E-03
   1 F= -.23189868E+03 E0= -.23189868E+03  d E =-.488341E-18
  in kB      -0.11459   -10.96955    -0.14689    -0.08277     0.00793     0.04571
  largest force 6.5 meV/Å
```

The last point's cell, positions and forces are:

```
  volume of cell :      646.91
      direct lattice vectors                 reciprocal lattice vectors
    -6.026335689  0.046081962 -0.190361841    -0.165988089 -0.001194961  0.001286397
     0.065238618 -8.996512888  0.060910998    -0.000230039 -0.111288941 -0.019657939
     0.107808771 -2.111043281 11.949928937    -0.002643010  0.000548225  0.083803198

 POSITION                                       TOTAL-FORCE (eV/Angst)
 -----------------------------------------------------------------------------------
     -1.78700     -5.18139      5.31175        -0.000406     -0.000947      0.000767
     -4.80888     -3.05652      5.20432        -0.001659     -0.000572      0.000066
     -3.32153     -5.11175     11.29134        -0.000071     -0.000653      0.000511
     -5.26774     -7.58781      0.61116         0.002656     -0.000578     -0.002237
     -0.78690     -7.56287      6.77864         0.000087      0.001071     -0.000224
     -3.79126     -9.64179      6.69596         0.001583      0.000947      0.000974
     -5.20026     -9.80985     10.54150         0.000563      0.001036      0.006370
     -2.33248     -3.51746     10.53251        -0.000339      0.000653      0.000956
     -0.10998     -5.89501      1.36707         0.000792     -0.001381     -0.001034
     -5.22793     -5.07626     10.62559        -0.000607     -0.000621     -0.002114
     -2.45401     -6.85017     10.72269        -0.000560     -0.000138      0.000174
     -3.36125     -7.62143      1.27775        -0.005590      0.001020     -0.002771
     -0.23009     -9.22756      1.56246         0.001769      0.001366     -0.001643
     -3.38851     -2.89276      1.36086        -0.000091     -0.000632      0.000001
     -1.12203     -7.24680      4.54601         0.000673      0.000045      0.002946
     -4.06722     -1.03470      4.39617         0.000672      0.000541      0.000675
     -1.45208     -5.49747      7.54434        -0.000061     -0.000043     -0.002861
     -4.59806     -2.66712      7.44328        -0.000434     -0.000763     -0.000732
     -1.68857     -9.49102      7.59102        -0.000279      0.000133     -0.000185
     -4.67681     -7.66240      7.39649        -0.001763     -0.001432      0.000652
     -3.92351     -5.03591      4.50373         0.002077      0.001444     -0.000279
     -0.88533     -3.25309      4.49972         0.000989     -0.000497     -0.000011
 -----------------------------------------------------------------------------------
    total drift:                               -0.000066     -0.000415      0.001551
```

The levels, in eV, are:

```
on the mesh  k = 0.3333 0.5000 0.5000  highest filled 0.7606  lowest empty 4.1933
on the mesh  k = 0.0000 0.0000 0.5000  highest filled 0.6802  lowest empty 3.9437
```

The gap is 3.9437 − 0.7606 = 3.1831 eV.

Step 5:

```
point 1
DAV:  10    -0.231572493806E+03    0.59225E-06   -0.45706E-06  1464   0.738E-03
   1 F= -.23157249E+03 E0= -.23157249E+03  d E =-.124993E-12
  in kB      -8.15832   -42.04572    -6.20298     0.14360     0.10400     4.03615
  largest force 810.0 meV/Å
point 2
DAV:  11    -0.231749929137E+03   -0.26100E-06   -0.98045E-07  1032   0.349E-03
   1 F= -.23174993E+03 E0= -.23174993E+03  d E =-.394219E-12
  in kB       1.08492    -9.62172     0.29117    -0.11287    -0.00281    -0.77263
  largest force 124.7 meV/Å
point 3
DAV:   9    -0.231753495348E+03    0.73369E-07   -0.35761E-07   952   0.239E-03
   1 F= -.23175350E+03 E0= -.23175350E+03  d E =-.262798E-12
  in kB      -0.11537   -13.51800    -0.05533    -0.05235     0.04415     0.17714
  largest force 11.9 meV/Å
point 4
DAV:   7    -0.231753759238E+03    0.74488E-07   -0.54358E-06  1432   0.686E-03
   1 F= -.23175376E+03 E0= -.23175376E+03  d E =-.246182E-11
  in kB      -0.10491   -13.42543    -0.14441    -0.02603    -0.03268     0.09689
  largest force 6.9 meV/Å
```

The last point's cell, positions and forces are:

```
  volume of cell :      661.77
      direct lattice vectors                 reciprocal lattice vectors
    -6.001242752  0.057418555 -0.203597783    -0.166702818 -0.001446799  0.001674890
     0.080882789 -9.266455221  0.045790837    -0.000370856 -0.108015884 -0.019531260
     0.138424910 -2.155091751 11.915913224    -0.002846894  0.000390366  0.084025063

 POSITION                                       TOTAL-FORCE (eV/Angst)
 -----------------------------------------------------------------------------------
     -1.75155     -5.32714      5.32588         0.001286     -0.002393     -0.000433
     -4.76157     -3.12813      5.21329         0.003598      0.001409     -0.001690
     -3.30505     -5.26498     11.27079         0.000192     -0.001566     -0.003111
     -5.20244     -7.77978      0.55867        -0.000593      0.001491      0.003754
     -0.75788     -7.77677      6.70722        -0.001428      0.002015      0.001319
     -3.74912     -9.91868      6.61643        -0.003317     -0.001079      0.002131
     -5.08803    -10.05692     10.45585         0.001998      0.001673      0.000395
     -2.30461     -3.67679     10.51388        -0.003800     -0.003620      0.001967
     -0.06500     -6.08964      1.30862         0.001966     -0.004426     -0.001295
     -5.20310     -5.22491     10.58347         0.001191     -0.001421     -0.000756
     -2.43999     -7.01177     10.72419        -0.001799      0.004783      0.000887
     -3.30332     -7.81941      1.24310        -0.001344      0.000681      0.000434
     -0.20056     -9.42451      1.52260         0.003444      0.003678     -0.002769
     -3.42278     -2.99041      1.37378        -0.001362     -0.000642     -0.000300
     -1.13175     -7.38433      4.49258         0.000155      0.004943      0.001032
     -4.05366     -1.11388      4.34694        -0.001329     -0.003878      0.001519
     -1.37761     -5.71949      7.54050        -0.000221     -0.005122     -0.000964
     -4.53753     -2.66663      7.43700         0.000979      0.004216     -0.001355
     -1.63765     -9.72990      7.48804         0.002103      0.003533     -0.000245
     -4.60987     -7.91088      7.27478        -0.000301     -0.006655      0.001893
     -3.90089     -5.13584      4.55494         0.000350      0.005867     -0.002418
     -0.87189     -3.37386      4.54542        -0.001767     -0.003488      0.000004
 -----------------------------------------------------------------------------------
    total drift:                                0.000709      0.001083     -0.002482
```

The levels, in eV, are:

```
on the mesh  k = 0.3333 0.5000 0.5000  highest filled 0.5579  lowest empty 3.9715
on the mesh  k = 0.0000 0.0000 0.5000  highest filled 0.4962  lowest empty 3.7993
```

The gap is 3.7993 − 0.5579 = 3.2414 eV.

Step 6:

```
point 1
DAV:  12    -0.231393816584E+03   -0.26907E-06   -0.67105E-07   960   0.228E-03
   1 F= -.23139382E+03 E0= -.23139382E+03  d E =-.149398E-21
  in kB      -7.75970   -43.77829    -6.04877     0.20333     0.09621     3.75411
  largest force 821.9 meV/Å
point 2
DAV:  11    -0.231575584922E+03    0.29479E-06   -0.94949E-07   944   0.358E-03
   1 F= -.23157558E+03 E0= -.23157558E+03  d E =-.498490E-20
  in kB       0.96181   -12.10080     0.19300    -0.07818     0.10964    -0.41168
  largest force 130.6 meV/Å
point 3
DAV:   9    -0.231580196750E+03   -0.90760E-06   -0.19893E-06  1080   0.503E-03
   1 F= -.23158020E+03 E0= -.23158020E+03  d E =-.172726E-18
  in kB      -0.12279   -15.49868    -0.13002     0.01872    -0.02848     0.15414
  largest force 13.6 meV/Å
point 4
DAV:  10    -0.231581481994E+03    0.32684E-06   -0.67482E-07   864   0.282E-03
   1 F= -.23158148E+03 E0= -.23158148E+03  d E =-.358052E-18
  in kB      -0.18793   -15.41793    -0.17549    -0.02345    -0.06504     0.15169
  largest force 18.2 meV/Å
point 5
DAV:   9    -0.231582648420E+03   -0.34922E-06   -0.41334E-06  1360   0.612E-03
   1 F= -.23158265E+03 E0= -.23158265E+03  d E =-.918630E-19
  in kB      -0.09043   -14.98201    -0.19449    -0.07122    -0.04040     0.06433
  largest force 13.6 meV/Å
point 6
DAV:   7    -0.231582959117E+03   -0.35184E-06   -0.77422E-06  1608   0.921E-03
   1 F= -.23158296E+03 E0= -.23158296E+03  d E =-.678052E-20
  in kB      -0.04061   -14.76671    -0.10071    -0.10823    -0.01061     0.01649
  largest force 9.4 meV/Å
point 7
DAV:  10    -0.231581791497E+03   -0.49004E-07   -0.34009E-06  1424   0.555E-03
   1 F= -.23158179E+03 E0= -.23158179E+03  d E =-.574608E-13
  in kB       0.02057   -13.97188    -0.15201    -0.14807     0.08469    -0.11931
  largest force 60.4 meV/Å
point 8
DAV:  11    -0.231583305418E+03    0.99258E-07   -0.32294E-07   920   0.250E-03
   1 F= -.23158331E+03 E0= -.23158331E+03  d E =-.614271E-22
  in kB       0.04023   -14.64287     0.04206    -0.08261     0.02429     0.02707
  largest force 11.5 meV/Å
point 9
DAV:  12    -0.231583367479E+03   -0.14226E-06   -0.13347E-07   792   0.134E-03
   1 F= -.23158337E+03 E0= -.23158337E+03  d E =-.257542E-11
  in kB      -0.00698   -14.54713    -0.08402    -0.10803     0.07085     0.02175
  largest force 11.4 meV/Å
```

The last point's cell, positions and forces are:

```
  volume of cell :      679.66
      direct lattice vectors                 reciprocal lattice vectors
    -5.984724115  0.018663421 -0.200786589    -0.167145598 -0.000198620  0.001576730
     0.012750177 -9.544120392  0.149348839     0.000365812 -0.105099552 -0.020672708
     0.115419217 -2.348064296 11.939544770    -0.002815453  0.001311324  0.084040393

 POSITION                                       TOTAL-FORCE (eV/Angst)
 -----------------------------------------------------------------------------------
     -1.77803     -5.56508      5.43485        -0.003461     -0.001364      0.003456
     -4.77226     -3.31698      5.30256        -0.004846      0.002893      0.003826
     -3.41590     -5.69218     11.36420        -0.001180      0.004343      0.010010
     -5.17851     -7.93782      0.61511         0.006244      0.001301     -0.002761
     -0.82171     -8.07543      6.74686         0.002844      0.001901     -0.004372
     -3.81177    -10.30560      6.67763         0.003774     -0.002533     -0.004284
     -5.02377    -10.32795     10.53341         0.001903      0.006773      0.000655
     -2.42923     -4.05034     10.71225         0.005695      0.002931     -0.004276
     -0.11797     -6.25197      1.39569        -0.002030      0.006770      0.003550
     -5.28592     -5.66343     10.60613        -0.003568     -0.004918      0.000956
     -2.48914     -7.39371     10.77968         0.001253     -0.007962      0.000101
     -3.30254     -7.95849      1.35934        -0.001133      0.001304     -0.001935
     -0.17406     -9.59462      1.48561        -0.006866     -0.007674      0.004943
     -3.58628     -3.31615      1.44627         0.002237     -0.005834     -0.009579
     -1.17653     -7.60500      4.54431         0.000968     -0.001719      0.001336
     -4.12407     -1.32461      4.33601         0.000608      0.004078      0.002944
     -1.42371     -6.03545      7.63737        -0.000423      0.002205     -0.000966
     -4.47164     -2.75441      7.49461        -0.001412     -0.003156     -0.002660
     -1.67396    -10.06162      7.47998        -0.004172     -0.005665     -0.000767
     -4.65082     -8.27656      7.29875        -0.000758      0.005749     -0.000231
     -3.93379     -5.34638      4.68253         0.000331     -0.005871     -0.000684
     -0.92560     -3.57915      4.70123         0.003994      0.006449      0.000739
 -----------------------------------------------------------------------------------
    total drift:                                0.003858     -0.004094      0.000999
```

The levels, in eV, are:

```
on the mesh  k = 0.3333 0.5000 0.5000  highest filled 0.3243  lowest empty 3.7396
on the mesh  k = 0.3333 0.0000 0.5000  highest filled 0.1695  lowest empty 3.6148
```

The gap is 3.6148 − 0.3243 = 3.2905 eV.

Step 7:

```
point 1
DAV:  13    -0.231204138411E+03   -0.41674E-06   -0.10941E-07   960   0.114E-03
   1 F= -.23120414E+03 E0= -.23120414E+03  d E =-.258030E-16
  in kB      -7.46731   -44.13285    -5.81043    -0.03746     0.14017     3.36511
  largest force 771.0 meV/Å
point 2
DAV:  12    -0.231384087634E+03   -0.97406E-06   -0.64675E-07   944   0.311E-03
   1 F= -.23138409E+03 E0= -.23138409E+03  d E =-.258953E-13
  in kB       1.15717   -13.09017     0.08030    -0.07014     0.05191    -0.53137
  largest force 119.9 meV/Å
point 3
DAV:  10    -0.231388941153E+03    0.47953E-06   -0.82554E-07   992   0.308E-03
   1 F= -.23138894E+03 E0= -.23138894E+03  d E =-.151136E-12
  in kB      -0.06792   -16.33456    -0.04575     0.00269    -0.08279     0.06544
  largest force 16.4 meV/Å
point 4
DAV:  10    -0.231390215147E+03   -0.86331E-06   -0.66858E-07   848   0.288E-03
   1 F= -.23139022E+03 E0= -.23139022E+03  d E =-.162705E-12
  in kB      -0.20589   -16.37089    -0.10230    -0.03309    -0.15258     0.10827
  largest force 18.7 meV/Å
point 5
DAV:  10    -0.231392732599E+03    0.39991E-06   -0.76884E-07   984   0.317E-03
   1 F= -.23139273E+03 E0= -.23139273E+03  d E =-.243968E-13
  in kB      -0.37243   -16.18580    -0.16442    -0.08247    -0.18470     0.05092
  largest force 32.7 meV/Å
point 6
DAV:  11    -0.231397536481E+03    0.23727E-07   -0.14650E-06  1104   0.480E-03
   1 F= -.23139754E+03 E0= -.23139754E+03  d E =-.129032E-12
  in kB      -0.59157   -15.81194    -0.39293    -0.05691    -0.14905    -0.11416
  largest force 68.5 meV/Å
point 7
DAV:  12    -0.231405726400E+03    0.48827E-06   -0.44551E-07   944   0.253E-03
   1 F= -.23140573E+03 E0= -.23140573E+03  d E =-.893737E-14
  in kB      -0.60216   -15.47081    -0.70310    -0.04159    -0.05296    -0.11578
  largest force 109.5 meV/Å
point 8
DAV:  11    -0.231410264687E+03    0.81628E-06   -0.25473E-06  1232   0.592E-03
   1 F= -.23141026E+03 E0= -.23141026E+03  d E =-.143769E-11
  in kB      -0.17044   -14.47146    -0.15334    -0.11278     0.14661    -0.01963
  largest force 41.9 meV/Å
point 9
DAV:  12    -0.231411857818E+03   -0.63937E-06   -0.11327E-07   888   0.110E-03
   1 F= -.23141186E+03 E0= -.23141186E+03  d E =-.695479E-23
  in kB       0.15783   -14.02610     0.12317     0.00293     0.25013    -0.00550
  largest force 61.9 meV/Å
point 10
DAV:  11    -0.231412142307E+03   -0.16807E-06   -0.29528E-07   888   0.212E-03
   1 F= -.23141214E+03 E0= -.23141214E+03  d E =-.490099E-11
  in kB      -0.82108   -13.95236    -0.73707     0.21290     0.01007    -0.07264
  largest force 58.2 meV/Å
point 11
DAV:  11    -0.231412950611E+03   -0.28483E-06   -0.96421E-08   888   0.120E-03
   1 F= -.23141295E+03 E0= -.23141295E+03  d E =-.215534E-11
  in kB      -0.46140   -14.09636     0.03389    -0.11447     0.14881     0.03168
  largest force 50.9 meV/Å
point 12
DAV:   8    -0.231413206024E+03    0.79980E-06   -0.30841E-06  1264   0.520E-03
   1 F= -.23141321E+03 E0= -.23141321E+03  d E =-.946690E-12
  in kB       0.12841   -14.20527     0.40341    -0.32643     0.35637     0.14671
  largest force 60.5 meV/Å
point 13
DAV:   9    -0.231413681739E+03    0.51811E-06   -0.71497E-07   952   0.280E-03
   1 F= -.23141368E+03 E0= -.23141368E+03  d E =-.611923E-12
  in kB      -0.08663   -14.12269    -0.10972    -0.13390     0.31161     0.07405
  largest force 16.7 meV/Å
```

The last point's cell, positions and forces are:

```
  volume of cell :      699.50
      direct lattice vectors                 reciprocal lattice vectors
    -5.992289406 -0.007508959 -0.012429559    -0.166874294  0.000624633 -0.003670870
    -0.048146550 -9.834987714  0.515181647     0.000179883 -0.102963072 -0.024519283
    -0.275098044 -2.862552259 12.018609608    -0.000180291  0.004414192  0.084251531

 POSITION                                       TOTAL-FORCE (eV/Angst)
 -----------------------------------------------------------------------------------
     -2.02186     -5.98524      5.78392        -0.002280     -0.003171     -0.000577
     -5.01159     -3.68493      5.66402         0.003913      0.001017     -0.001834
     -3.67806     -6.62483     11.78224        -0.011158      0.010510     -0.006689
     -5.38470     -7.89628      0.98324        -0.005100      0.001031     -0.001210
     -1.05708     -8.54328      6.99555         0.001606      0.003023     -0.000176
     -4.05989    -10.85089      7.10409        -0.003672     -0.001280      0.002101
     -5.80735    -10.56664     10.99431         0.000179     -0.004893      0.007528
     -2.80611     -4.89301     11.20206        -0.006410     -0.006065     -0.000583
     -0.30320     -6.30362      1.86113         0.004452     -0.005581      0.001148
     -5.62219     -6.58504     11.23561         0.015855      0.001208      0.002742
     -2.77165     -8.21297     10.91907        -0.002648     -0.000116     -0.004625
     -3.44247     -7.93214      1.53394        -0.001298     -0.001150     -0.002631
     -0.26152     -9.62359      1.57077         0.003957      0.007511     -0.002229
     -3.25259     -3.94863      1.77081         0.001159      0.001052      0.006551
     -1.47810     -8.00842      4.81985        -0.001148      0.001891      0.001449
     -4.45815     -1.78061      4.48322        -0.000259     -0.004150      0.004154
     -1.60057     -6.51998      7.95939         0.001156     -0.002765     -0.001509
     -4.56552     -2.92003      7.76985         0.000581      0.003228     -0.003879
     -1.86759    -10.54975      7.72882         0.006111      0.003070      0.000440
     -4.86048     -8.78248      7.63927        -0.003423     -0.002917      0.000738
     -4.21085     -5.75306      5.12795         0.004506      0.002052     -0.000626
     -1.21155     -3.97842      5.05160        -0.006079     -0.003506     -0.000283
 -----------------------------------------------------------------------------------
    total drift:                               -0.001558      0.011558     -0.001654
```

The levels, in eV, are:

```
on the mesh  k = 0.3333 0.5000 0.5000  highest filled 0.1217  lowest empty 3.5107
on the mesh  k = 0.3333 0.0000 0.5000  highest filled 0.0239  lowest empty 3.3981
```

The gap is 3.3981 − 0.1217 = 3.2764 eV.

The table follows the longest of each kind of bond that the unstrained crystal has, which are the contacts within 1.2 times an atom's nearest distance and under 1 Å longer than the sum of the covalent radii, or else under 1.1 times that sum, counting only a cation's distances to anions. Together, the steps are:

| strain (%) | stress (GPa) | energy (meV/atom) | volume (Å³/atom) | space group | gap on the mesh (eV) | longest Se–Si (Å) |
| --- | --- | --- | --- | --- | --- | --- |
| 0.00 | -0.010 | 0.00 | 27.623 | P1 | 2.994 | 2.286 |
| 3.00 | 0.302 | 0.76 | 27.971 | P1 | 3.020 | 2.290 |
| 6.09 | 0.580 | 3.04 | 28.384 | P1 | 3.064 | 2.294 |
| 9.27 | 0.843 | 6.76 | 28.856 | P-1 | 3.122 | 2.298 |
| 12.55 | 1.081 | 11.91 | 29.405 | P1 | 3.183 | 2.301 |
| 15.93 | 1.327 | 18.50 | 30.081 | P-1 | 3.241 | 2.305 |
| 19.40 | 1.440 | 26.24 | 30.894 | P1 | 3.291 | 2.307 |
| 23.05 | 1.398 | 33.95 | 31.795 | P1 | 3.276 | 2.308 |

In the relaxed steps the other five stresses stay within 0.031 GPa of the unstrained cell's. The first step's rise in stress over its strain is 10.4 GPa, where the elastic tensor, calculated separately, gives 12.1 for a very small one. The work of a step is the mean of stress times volume at its two ends, times its logarithmic strain, summed over the components. Up to step 6 that comes to 26.3 meV per atom, against a rise in energy of 26.2.

The highest stress is 1.44 GPa, at step 6, so the peak lies at a strain between 15.9 and 23.0%. The curve doesn't bend steadily downwards before it, so the steps set no upper limit, and the strength is at least that. At step 7 the bond that has stretched most in proportion, which need not be the longest, is Se–Si, from 2.28 Å at rest to 2.31.

### The pull along [1 0 0]

In Cartesian axes the pull is along (1.00, 0.00, 0.00). Each step adds a strain of 3% to the last cell.

Step 1:

```
point 1
DAV:  10    -0.232106528886E+03    0.57043E-06   -0.44811E-06  1464   0.707E-03
   1 F= -.23210653E+03 E0= -.23210653E+03  d E =-.840619E-23
  in kB      -8.22088     0.51375     0.27910    -0.10163    -0.16579     0.58176
  largest force 24.9 meV/Å
point 2
DAV:   8    -0.232108440613E+03   -0.97242E-06   -0.10473E-05  1472   0.103E-02
   1 F= -.23210844E+03 E0= -.23210844E+03  d E =-.167080E-22
  in kB      -9.21427    -0.00918    -0.10132    -0.03832    -0.03878    -0.00581
  largest force 9.2 meV/Å
point 3
DAV:   8    -0.232108651548E+03    0.43968E-06   -0.16241E-06   896   0.394E-03
   1 F= -.23210865E+03 E0= -.23210865E+03  d E =-.446644E-23
  in kB      -9.11009    -0.09551    -0.12710    -0.04145    -0.01048     0.05446
  largest force 3.6 meV/Å
```

The last point's cell, positions and forces are:

```
  volume of cell :      615.78
      direct lattice vectors                 reciprocal lattice vectors
    -6.385223227 -0.003615702  0.080870011    -0.156684759  0.000051321 -0.005774412
    -0.002261598 -7.838722333 -0.008300856    -0.000156533 -0.127552638 -0.018062205
    -0.454116297 -1.742137550 12.306655213     0.001029508 -0.000086372  0.081282609

 POSITION                                       TOTAL-FORCE (eV/Angst)
 -----------------------------------------------------------------------------------
     -2.20599     -4.43100      5.41938        -0.001406      0.001655     -0.001566
     -5.40144     -2.67600      5.46371        -0.002534     -0.001036     -0.001276
     -3.98913     -4.39840     11.66225         0.001560      0.001742     -0.000253
     -5.78248     -6.62998      0.91448        -0.001419     -0.000964     -0.000140
     -1.17244     -6.59626      7.07547         0.001529     -0.002232      0.002088
     -4.36222     -8.35536      7.11172         0.002053      0.001402      0.001489
     -6.34478     -8.37991     11.20197         0.003156     -0.001334     -0.001115
     -3.06504     -2.75468     10.92532         0.001394     -0.001759      0.000391
     -0.30950     -4.96546      1.54208        -0.001173      0.000138     -0.000337
     -5.93169     -4.39058     11.09582        -0.001708     -0.000975     -0.000337
     -3.07623     -6.05865     10.95326         0.002111     -0.000920      0.000923
     -3.83963     -6.63819      1.47991         0.001200      0.001133      0.000610
     -0.31912     -0.43077      1.58009        -0.001210      0.001382     -0.001060
     -3.42788     -2.64914      1.37481        -0.002581      0.001194      0.001563
     -1.34013     -6.45481      4.80426         0.000139     -0.001000     -0.001026
     -4.51012     -8.50543      4.83741         0.000371      0.000591     -0.000084
     -2.03790     -4.57228      7.69064        -0.001020      0.000737      0.000530
     -5.25352     -2.52592      7.73796        -0.000351     -0.000585      0.000017
     -2.23875     -8.39780      7.98900        -0.000795      0.000194     -0.001046
     -5.42913     -6.55128      8.01269        -0.001273      0.000592     -0.001309
     -4.33458     -4.48026      4.56311         0.001322     -0.000356      0.001083
     -1.13982     -2.62947      4.50584         0.000635      0.000400      0.000857
 -----------------------------------------------------------------------------------
    total drift:                                0.000451      0.000609      0.002386
```

The levels, in eV, are:

```
on the mesh  k = 0.3333 0.5000 0.0000  highest filled 1.1948  lowest empty 4.6532
on the mesh  k = 0.3333 0.0000 0.5000  highest filled 1.0298  lowest empty 4.2198
```

The gap is 4.2198 − 1.1948 = 3.0250 eV.

Step 2:

```
point 1
DAV:  10    -0.231956220477E+03    0.21654E-06   -0.64993E-06  1488   0.777E-03
   1 F= -.23195622E+03 E0= -.23195622E+03  d E =-.985549E-23
  in kB     -16.23858     0.80865     0.41123    -0.00893    -0.00216     0.33932
  largest force 20.0 meV/Å
point 2
DAV:   8    -0.231957988529E+03    0.88570E-06   -0.57857E-06  1408   0.803E-03
   1 F= -.23195799E+03 E0= -.23195799E+03  d E =-.174105E-22
  in kB     -17.16700    -0.00001    -0.03672    -0.05069    -0.01827     0.07954
  largest force 4.1 meV/Å
```

The last point's cell, positions and forces are:

```
  volume of cell :      625.41
      direct lattice vectors                 reciprocal lattice vectors
    -6.577650720 -0.004835284  0.147484559    -0.152193856  0.000093476 -0.007306376
    -0.003888876 -7.722746387 -0.017796170    -0.000305986 -0.129446233 -0.017890553
    -0.592546493 -1.701484018 12.321140261     0.001821325 -0.000188086  0.081222937

 POSITION                                       TOTAL-FORCE (eV/Angst)
 -----------------------------------------------------------------------------------
     -2.30471     -4.33948      5.43514         0.001326     -0.001171      0.002339
     -5.59634     -2.64428      5.51230         0.002394     -0.000074      0.002952
     -4.21571     -4.31584     11.71396        -0.001047     -0.001104     -0.001556
     -5.97647     -6.53659      0.96308         0.001117     -0.000091      0.001452
     -1.30506     -6.50991      7.09403        -0.002627      0.001448     -0.002832
     -4.59148     -8.20999      7.16340        -0.002912     -0.000204     -0.002030
     -6.69058     -8.23823     11.26614        -0.000476      0.000830     -0.001104
     -3.29708     -2.66996     10.97439         0.000138     -0.001977      0.000527
     -0.30868     -4.87711      1.54163         0.001408     -0.001530      0.001392
     -6.16416     -4.30838     11.16598         0.001480      0.000413      0.002328
     -3.30601     -5.97129     10.98932        -0.001203      0.002973     -0.002323
     -4.02790     -6.54446      1.51061        -0.001243     -0.000853     -0.001807
     -0.31369     -0.45524      1.57202         0.000484      0.001454      0.000185
     -3.50208     -2.61269      1.41095         0.000455     -0.000974      0.000576
     -1.45423     -6.37124      4.82123         0.000067     -0.003107     -0.001714
     -4.72140     -8.34673      4.88810         0.000421      0.002708     -0.001719
     -2.15559     -4.47811      7.70793         0.000213      0.003186      0.001881
     -5.46691     -2.50731      7.78755         0.000612     -0.002817      0.002101
     -2.44879     -8.26343      8.02551         0.000446     -0.001471      0.000568
     -5.73659     -6.45622      8.08625        -0.001158     -0.000047      0.001590
     -4.45101     -4.39863      4.59076         0.000595      0.001292     -0.002586
     -1.16155     -2.58590      4.50315        -0.000490      0.001118     -0.000219
 -----------------------------------------------------------------------------------
    total drift:                                0.000207     -0.000548     -0.002333
```

The levels, in eV, are:

```
on the mesh  k = 0.3333 0.5000 0.0000  highest filled 1.0069  lowest empty 4.4379
on the mesh  k = 0.3333 0.0000 0.5000  highest filled 0.9443  lowest empty 3.9881
```

The gap is 3.9881 − 1.0069 = 2.9812 eV.

Step 3:

```
point 1
DAV:  10    -0.231718957026E+03    0.39135E-06   -0.50558E-06  1480   0.715E-03
   1 F= -.23171896E+03 E0= -.23171896E+03  d E =-.624867E-14
  in kB     -23.47596     0.42458     0.60073    -0.01489     0.00835     0.07705
  largest force 15.0 meV/Å
point 2
DAV:   8    -0.231720006613E+03    0.84979E-06   -0.37735E-06  1360   0.618E-03
   1 F= -.23172001E+03 E0= -.23172001E+03  d E =-.742498E-12
  in kB     -23.73649    -0.01610    -0.00441    -0.07145     0.00286     0.07781
  largest force 5.2 meV/Å
```

The last point's cell, positions and forces are:

```
  volume of cell :      636.70
      direct lattice vectors                 reciprocal lattice vectors
    -6.776058843 -0.005581424  0.194960373    -0.147818327  0.000120097 -0.008335092
    -0.004931142 -7.631008603 -0.022501094    -0.000404424 -0.130991511 -0.017806282
    -0.696531386 -1.673718096 12.328489194     0.002336833 -0.000240976  0.081212250

 POSITION                                       TOTAL-FORCE (eV/Angst)
 -----------------------------------------------------------------------------------
     -2.37414     -4.26585      5.44498         0.000753     -0.003578      0.000906
     -5.76415     -2.62436      5.54481         0.000845      0.002908      0.000066
     -4.40228     -4.24908     11.75343        -0.000555     -0.001761      0.000352
     -6.18675     -6.46925      0.99385         0.000052      0.001176      0.000372
     -1.43234     -6.44624      7.10819        -0.000465      0.003323     -0.001444
     -4.81858     -8.09355      7.20291        -0.000482     -0.003258     -0.000809
     -7.03714     -8.13044     11.30683         0.001785      0.001085      0.000613
     -3.49303     -2.59938     11.01072        -0.001100     -0.001294     -0.001026
     -0.30736     -4.81443      1.55287         0.000408     -0.000167     -0.000056
     -6.35894     -4.23746     11.23549         0.000444      0.000590      0.002259
     -3.50591     -5.89928     11.00121        -0.000242     -0.000005     -0.000035
     -4.22951     -6.47882      1.50922        -0.000461     -0.000427     -0.001648
     -0.31203     -0.48359      1.56511        -0.000003      0.001739      0.000535
     -3.55516     -2.58737      1.44073        -0.002092     -0.000158     -0.000898
     -1.56185     -6.31607      4.83480        -0.004297     -0.002011      0.002128
     -4.93387     -8.21115      4.92775        -0.003167      0.001499      0.000583
     -2.24434     -4.39588      7.71839         0.004581      0.001529     -0.001833
     -5.64881     -2.50677      7.81990         0.003590     -0.001534     -0.000520
     -2.65704     -8.14775      8.05358        -0.000274      0.002208     -0.000630
     -6.04682     -6.39656      8.14630        -0.001220     -0.000693     -0.001351
     -4.53588     -4.32188      4.60222         0.001413      0.001297      0.000995
     -1.14971     -2.56438      4.49922         0.000489     -0.002467      0.001442
 -----------------------------------------------------------------------------------
    total drift:                               -0.006706      0.000510     -0.004924
```

The levels, in eV, are:

```
on the mesh  k = 0.0000 0.0000 0.5000  highest filled 0.8806  lowest empty 3.9730
on the mesh  k = 0.3333 0.0000 0.5000  highest filled 0.8490  lowest empty 3.7528
```

The gap is 3.7528 − 0.8806 = 2.8722 eV.

Step 4:

```
point 1
DAV:  10    -0.231405999275E+03    0.20632E-06   -0.58515E-06  1488   0.754E-03
   1 F= -.23140600E+03 E0= -.23140600E+03  d E =-.466969E-12
  in kB     -29.43134     0.26607     0.43148    -0.00766     0.01515     0.07109
  largest force 19.7 meV/Å
point 2
DAV:   9    -0.231407813989E+03    0.54882E-06   -0.15497E-06   920   0.422E-03
   1 F= -.23140781E+03 E0= -.23140781E+03  d E =-.116427E-11
  in kB     -29.05292    -0.03318    -0.13301    -0.07956     0.02120    -0.00701
  largest force 7.1 meV/Å
```

The last point's cell, positions and forces are:

```
  volume of cell :      649.02
      direct lattice vectors                 reciprocal lattice vectors
    -6.980717633 -0.005822967  0.241447218    -0.143572489  0.000135352 -0.009270000
    -0.005397760 -7.541588344 -0.026515769    -0.000502126 -0.132535422 -0.017713794
    -0.798939970 -1.647566567 12.349816460     0.002805861 -0.000287207  0.081116065

 POSITION                                       TOTAL-FORCE (eV/Angst)
 -----------------------------------------------------------------------------------
     -2.44137     -4.19699      5.45973        -0.000781      0.001314      0.002070
     -5.93284     -2.60362      5.58172         0.000302     -0.004794     -0.001626
     -4.57339     -4.18707     11.80996        -0.002760      0.000032     -0.000499
     -6.41352     -6.39891      1.02207         0.001746      0.000730      0.000675
     -1.56656     -6.38369      7.13089         0.001661     -0.001878     -0.000520
     -5.05636     -7.98299      7.25114         0.001030      0.005994      0.000692
     -7.40040     -8.02498     11.35963         0.000643      0.001307      0.004358
     -3.67366     -2.53646     11.05758        -0.002770     -0.001761     -0.000506
     -0.30787     -4.74452      1.56063         0.002489     -0.003605     -0.000079
     -6.53935     -4.16823     11.32839         0.004881      0.001638      0.003889
     -3.69768     -5.83519     11.02988        -0.001824      0.002571      0.000223
     -4.44743     -6.41809      1.50289        -0.004931     -0.001299     -0.001850
     -0.32698     -0.50179      1.56048         0.002764      0.001902     -0.000905
     -3.58729     -2.56133      1.47248        -0.000288     -0.001367     -0.004579
     -1.69082     -6.27433      4.85777         0.002629     -0.000686      0.003876
     -5.17471     -8.06684      4.97708         0.005433     -0.000316      0.003981
     -2.31657     -4.30615      7.73292        -0.003675     -0.000033     -0.004228
     -5.81631     -2.51900      7.85578        -0.001655     -0.002163     -0.002946
     -2.87491     -8.02675      8.09076        -0.003144      0.002077     -0.005990
     -6.37044     -6.35046      8.21766        -0.000355     -0.000003     -0.006929
     -4.61856     -4.23649      4.61572         0.000091      0.002097      0.005815
     -1.13272     -2.55441      4.49958        -0.001485     -0.001755      0.005078
 -----------------------------------------------------------------------------------
    total drift:                               -0.000061      0.001375     -0.004219
```

The levels, in eV, are:

```
on the mesh  k = 0.0000 0.0000 0.5000  highest filled 0.7941  lowest empty 3.5538
on the mesh  k = 0.0000 0.0000 0.0000  highest filled 0.7869  lowest empty 3.5101
```

The gap is 3.5101 − 0.7941 = 2.7160 eV.

Step 5:

```
point 1
DAV:  10    -0.231025859285E+03    0.54906E-06   -0.39131E-06  1480   0.664E-03
   1 F= -.23102586E+03 E0= -.23102586E+03  d E =-.442312E-15
  in kB     -33.49869     0.37882     0.62458    -0.04551     0.04849    -0.31847
  largest force 28.9 meV/Å
point 2
DAV:   9    -0.231028102271E+03    0.44381E-06   -0.66316E-07   960   0.346E-03
   1 F= -.23102810E+03 E0= -.23102810E+03  d E =-.341714E-18
  in kB     -34.29104    -0.04699     0.14833    -0.04683     0.00281    -0.02428
  largest force 13.1 meV/Å
point 3
DAV:   8    -0.231028548551E+03    0.84369E-06   -0.31941E-06  1296   0.560E-03
   1 F= -.23102855E+03 E0= -.23102855E+03  d E =-.178493E-17
  in kB     -34.17779    -0.06639    -0.02727    -0.05539    -0.02847    -0.05198
  largest force 9.5 meV/Å
point 4
DAV:   7    -0.231028756399E+03    0.35848E-06   -0.78281E-06  1592   0.973E-03
   1 F= -.23102876E+03 E0= -.23102876E+03  d E =-.279468E-16
  in kB     -33.99044    -0.04765    -0.14853    -0.06450    -0.05210    -0.00122
  largest force 4.4 meV/Å
```

The last point's cell, positions and forces are:

```
  volume of cell :      661.43
      direct lattice vectors                 reciprocal lattice vectors
    -7.191518170 -0.003942556  0.278953901    -0.139438776  0.000119385 -0.009951545
    -0.003881918 -7.441439843 -0.034879658    -0.000605733 -0.134300187 -0.017514109
    -0.885376129 -1.611313536 12.386357210     0.003138603 -0.000380874  0.080908787

 POSITION                                       TOTAL-FORCE (eV/Angst)
 -----------------------------------------------------------------------------------
     -2.50225     -4.11591      5.47955         0.000856      0.001214      0.000022
     -6.09735     -2.57561      5.61976         0.000364     -0.001427     -0.000479
     -4.73150     -4.11186     11.87644        -0.000376      0.000134     -0.000730
     -6.64545     -6.31705      1.03915         0.000288     -0.000005      0.000544
     -1.69069     -6.30840      7.15391        -0.000892     -0.001485     -0.000083
     -5.28696     -7.85250      7.29349        -0.000663      0.001569      0.000269
     -7.76359     -7.88796     11.41864        -0.000735      0.000320     -0.000260
     -3.83547     -2.46448     11.11326        -0.001079      0.000456     -0.000389
     -0.29675     -4.66556      1.57590         0.001438      0.000469      0.001156
     -6.70749     -4.07324     11.44030         0.000792      0.000145     -0.000370
     -3.89104     -5.76142     11.06242        -0.001099     -0.000641     -0.001084
     -4.66973     -6.35450      1.47674        -0.000515     -0.000237      0.000400
     -0.34522     -0.52076      1.55551         0.000820     -0.000696      0.000106
     -3.61133     -2.53834      1.49674         0.000929     -0.000634     -0.000094
     -1.80900     -6.21547      4.88139         0.001804     -0.001968     -0.001255
     -5.40413     -7.90983      5.02045         0.002044      0.001553     -0.000844
     -2.38411     -4.20898      7.75205        -0.002153      0.002557      0.001899
     -5.98034     -2.51825      7.89286        -0.002082     -0.001546      0.001028
     -3.08303     -7.89451      8.11826        -0.000184      0.001279      0.000463
     -6.68602     -6.28211      8.27341        -0.000689     -0.003256      0.002417
     -4.69858     -4.14588      4.63940         0.000699      0.003468     -0.002542
     -1.10973     -2.52969      4.51567         0.000433     -0.001268     -0.000175
 -----------------------------------------------------------------------------------
    total drift:                                0.004718     -0.000057     -0.000365
```

The levels, in eV, are:

```
on the mesh  k = 0.0000 0.0000 0.5000  highest filled 0.6989  lowest empty 3.0694
on the mesh  k = 0.0000 0.0000 0.0000  highest filled 0.6902  lowest empty 3.0363
```

The gap is 3.0363 − 0.6989 = 2.3374 eV.

Step 6:

```
point 1
DAV:  10    -0.230449919466E+03    0.63119E-06   -0.37796E-06  1440   0.708E-03
   1 F= -.23044992E+03 E0= -.23044992E+03  d E =-.122340E-13
  in kB     -58.66680    -7.09695    -3.53224    -0.02579     0.01070    -3.13462
  largest force 1018.8 meV/Å
point 2
DAV:  11    -0.230577281525E+03   -0.12507E-06   -0.31145E-06  1376   0.602E-03
   1 F= -.23057728E+03 E0= -.23057728E+03  d E =-.444464E-12
  in kB     -35.92244     0.02714    -0.10416    -0.09482     0.09980     0.33910
  largest force 225.4 meV/Å
point 3
DAV:   9    -0.230582104593E+03   -0.26863E-06   -0.67794E-07   960   0.311E-03
   1 F= -.23058210E+03 E0= -.23058210E+03  d E =-.272218E-11
  in kB     -39.34035     0.04860     0.11758    -0.08807     0.01036    -0.05808
  largest force 35.7 meV/Å
point 4
DAV:   7    -0.230582528030E+03    0.87640E-06   -0.41055E-06  1352   0.632E-03
   1 F= -.23058253E+03 E0= -.23058253E+03  d E =-.152947E-11
  in kB     -39.09923    -0.04259    -0.03823    -0.08144     0.01305     0.00881
  largest force 12.1 meV/Å
point 5
DAV:   8    -0.230582719466E+03    0.14507E-06   -0.26391E-06  1160   0.489E-03
   1 F= -.23058272E+03 E0= -.23058272E+03  d E =-.634151E-11
  in kB     -38.76947    -0.06115    -0.05760    -0.04849     0.00225     0.12269
  largest force 4.8 meV/Å
```

The last point's cell, positions and forces are:

```
  volume of cell :      670.85
      direct lattice vectors                 reciprocal lattice vectors
    -7.409015818 -0.003907011  0.322176466    -0.135437514  0.000108298 -0.010734057
    -0.003588183 -7.324313881 -0.028622504    -0.000694428 -0.136462346 -0.017624463
    -0.983943294 -1.596336274 12.398849614     0.003517657 -0.000317835  0.080890876

 POSITION                                       TOTAL-FORCE (eV/Angst)
 -----------------------------------------------------------------------------------
     -2.56578     -4.03820      5.49455         0.000718     -0.000078      0.000123
     -6.26774     -2.55562      5.65154         0.001079      0.000121      0.000178
     -4.89519     -4.04087     11.93950         0.004449      0.001797     -0.000313
     -6.90702     -6.23593      1.05803        -0.003820     -0.001391      0.000320
     -1.81873     -6.23112      7.18006        -0.000346     -0.000205      0.000140
     -5.52584     -7.71782      7.34511        -0.000846     -0.000099     -0.000171
     -8.18545     -7.78971     11.45860         0.001216      0.000973      0.000061
     -4.03806     -2.38279     11.15584        -0.001919     -0.002521      0.001266
     -0.32923     -4.59546      1.58392         0.001207     -0.000188      0.000233
     -6.88258     -4.02081     11.55830        -0.002823     -0.002215     -0.000737
     -4.06434     -5.67873     11.09348        -0.001558      0.001424     -0.000266
     -4.91965     -6.25529      1.43917         0.002981      0.001297      0.001474
     -0.35120     -0.56674      1.54628         0.001358      0.001892     -0.000540
     -3.61658     -2.48537      1.53900        -0.001901     -0.000313     -0.001424
     -1.92721     -6.15934      4.90685         0.000131      0.000373      0.001105
     -5.64281     -7.74543      5.07263        -0.000553     -0.000132      0.000673
     -2.45708     -4.10994      7.76780        -0.000042     -0.000578     -0.001253
     -6.15072     -2.52803      7.92395         0.000744     -0.000076     -0.000711
     -3.29359     -7.75916      8.14769         0.000398      0.001272      0.000138
     -7.00972     -6.21541      8.34044         0.001124     -0.001378      0.000060
     -4.78388     -4.05835      4.65658        -0.001165      0.001355     -0.000058
     -1.09110     -2.51011      4.52695        -0.000432     -0.001332     -0.000299
 -----------------------------------------------------------------------------------
    total drift:                               -0.004570     -0.001764      0.003427
```

The levels, in eV, are:

```
on the mesh  k = 0.0000 0.0000 0.5000  highest filled 0.6287  lowest empty 2.6197
on the mesh  k = 0.0000 0.0000 0.0000  highest filled 0.6171  lowest empty 2.5921
```

The gap is 2.5921 − 0.6287 = 1.9634 eV.

Step 7:

```
point 1
DAV:  10    -0.229942201035E+03    0.13865E-07   -0.27408E-06  1344   0.674E-03
   1 F= -.22994220E+03 E0= -.22994220E+03  d E =-.726749E-14
  in kB     -62.35657    -6.77189    -3.31345    -0.01293     0.01149    -2.42084
  largest force 1026.3 meV/Å
point 2
DAV:   9    -0.230063054719E+03   -0.10759E-05   -0.29731E-06  1304   0.655E-03
   1 F= -.23006305E+03 E0= -.23006305E+03  d E =-.102751E-12
  in kB     -40.94848    -0.01119    -0.11860    -0.01088    -0.02785     0.40351
  largest force 232.9 meV/Å
point 3
DAV:   9    -0.230067201626E+03   -0.89760E-06   -0.87928E-07  1008   0.340E-03
   1 F= -.23006720E+03 E0= -.23006720E+03  d E =-.103816E-14
  in kB     -44.49986     0.02729    -0.00103    -0.05293    -0.01869     0.01236
  largest force 40.6 meV/Å
point 4
DAV:   8    -0.230067522796E+03    0.17540E-06   -0.16745E-06  1064   0.376E-03
   1 F= -.23006752E+03 E0= -.23006752E+03  d E =-.124804E-13
  in kB     -44.21607    -0.00962    -0.10689    -0.03638    -0.00631    -0.02405
  largest force 14.2 meV/Å
point 5
DAV:   7    -0.230067613154E+03    0.15699E-06   -0.33803E-06  1208   0.577E-03
   1 F= -.23006761E+03 E0= -.23006761E+03  d E =-.113691E-13
  in kB     -43.97156    -0.03803    -0.08461    -0.03770    -0.01746     0.05669
  largest force 6.3 meV/Å
```

The last point's cell, positions and forces are:

```
  volume of cell :      680.03
      direct lattice vectors                 reciprocal lattice vectors
    -7.631800451 -0.001941946  0.333339320    -0.131508427  0.000048466 -0.010937750
    -0.001305216 -7.213285438 -0.016269594    -0.000745321 -0.138592639 -0.017871513
    -1.031435070 -1.592691053 12.394250579     0.003535898 -0.000183230  0.080953279

 POSITION                                       TOTAL-FORCE (eV/Angst)
 -----------------------------------------------------------------------------------
     -2.61667     -3.96959      5.50035         0.001079     -0.000022      0.000053
     -6.42868     -2.54637      5.65966         0.001153      0.000795      0.000486
     -5.01636     -3.98336     11.97846         0.005171      0.003589     -0.000087
     -7.14756     -6.15393      1.04615        -0.004184     -0.002420     -0.000435
     -1.92240     -6.16566      7.18810        -0.001006      0.000190      0.000144
     -5.74201     -7.59090      7.36325        -0.001175     -0.000620     -0.000092
     -8.50585     -7.71598     11.44697        -0.000377     -0.000955     -0.000097
     -4.19812     -2.31457     11.17709        -0.001258     -0.002802      0.001344
     -0.35359     -4.52414      1.57019        -0.000353     -0.000681     -0.000371
     -7.01036     -3.99469     11.63270        -0.002558     -0.002114      0.001060
     -4.18037     -5.60949     11.11606         0.000446      0.000866      0.000272
     -5.15477     -6.14500      1.39911         0.003693      0.001892      0.000837
     -0.33838     -0.60500      1.52961         0.001228      0.001127     -0.000803
     -3.64893     -2.42309      1.57617        -0.000964      0.000854     -0.001348
     -2.02361     -6.10506      4.91353         0.000374      0.000003      0.000167
     -5.85595     -7.60938      5.09013        -0.000386     -0.000165      0.000227
     -2.51516     -4.03015      7.77488        -0.000746     -0.000102     -0.000221
     -6.31451     -2.52796      7.93290         0.000337      0.000454     -0.000620
     -3.47746     -7.64434      8.14330         0.001166      0.000002     -0.000195
     -7.30730     -6.13972      8.34738         0.000395     -0.000104      0.000070
     -4.86347     -3.99697      4.67455        -0.000687      0.000097     -0.000335
     -1.06102     -2.49096      4.54578        -0.001348      0.000118     -0.000058
 -----------------------------------------------------------------------------------
    total drift:                               -0.000500     -0.000154      0.002224
```

The levels, in eV, are:

```
on the mesh  k = 0.0000 0.0000 0.5000  highest filled 0.5242  lowest empty 2.1813
on the mesh  k = 0.0000 0.0000 0.0000  highest filled 0.5086  lowest empty 2.1580
```

The gap is 2.1580 − 0.5242 = 1.6338 eV.

Step 8:

```
point 1
DAV:   9    -0.229359517494E+03    0.10845E-05   -0.30734E-06  1360   0.751E-03
   1 F= -.22935952E+03 E0= -.22935952E+03  d E =-.233848E-11
  in kB     -66.31051    -6.49052    -3.20351    -0.03694    -0.06615    -1.99444
  largest force 1028.2 meV/Å
point 2
DAV:  11    -0.229476859801E+03   -0.10907E-05   -0.25802E-06  1232   0.503E-03
   1 F= -.22947686E+03 E0= -.22947686E+03  d E =-.733270E-17
  in kB     -46.19342     0.00873    -0.09581    -0.03623    -0.05025     0.39188
  largest force 210.2 meV/Å
point 3
DAV:  11    -0.229481307798E+03    0.79354E-07   -0.11320E-07   864   0.161E-03
   1 F= -.22948131E+03 E0= -.22948131E+03  d E =-.162961E-14
  in kB     -49.13556     0.11058    -0.04518    -0.06735    -0.06364     0.02160
  largest force 31.2 meV/Å
point 4
DAV:  10    -0.229482720289E+03   -0.54191E-06   -0.42822E-07   912   0.217E-03
   1 F= -.22948272E+03 E0= -.22948272E+03  d E =-.263213E-13
  in kB     -49.14840    -0.01843    -0.09281    -0.03206    -0.05565    -0.00849
  largest force 25.4 meV/Å
point 5
DAV:  11    -0.229485851989E+03    0.10333E-05   -0.25758E-06  1192   0.524E-03
   1 F= -.22948585E+03 E0= -.22948585E+03  d E =-.592040E-12
  in kB     -49.28381    -0.69361    -0.13108     0.10281    -0.10423    -0.01863
  largest force 69.5 meV/Å
point 6
DAV:   9    -0.229487332042E+03   -0.74198E-06   -0.47781E-07   960   0.288E-03
   1 F= -.22948733E+03 E0= -.22948733E+03  d E =-.951336E-13
  in kB     -48.50899    -0.14172     0.14862    -0.01132    -0.00799    -0.23888
  largest force 15.4 meV/Å
point 7
DAV:  10    -0.229488034469E+03   -0.43524E-06   -0.64955E-07   888   0.268E-03
   1 F= -.22948803E+03 E0= -.22948803E+03  d E =-.168796E-12
  in kB     -48.29138    -0.01586    -0.02490    -0.00849    -0.04710    -0.37602
  largest force 14.2 meV/Å
point 8
DAV:  10    -0.229489318470E+03   -0.48744E-06   -0.14544E-06  1024   0.463E-03
   1 F= -.22948932E+03 E0= -.22948932E+03  d E =-.116431E-10
  in kB     -48.17421    -0.05805    -0.42501     0.11589    -0.26719    -0.71698
  largest force 77.6 meV/Å
point 9
DAV:   9    -0.229489145487E+03   -0.38770E-06   -0.42220E-06  1440   0.742E-03
   1 F= -.22948915E+03 E0= -.22948915E+03  d E =-.394269E-12
  in kB     -48.13678     0.13632    -0.18553    -0.02166    -0.03833    -0.53542
  largest force 15.7 meV/Å
point 10
DAV:   9    -0.229490069791E+03   -0.82793E-06   -0.26179E-06  1088   0.550E-03
   1 F= -.22949007E+03 E0= -.22949007E+03  d E =-.365764E-11
  in kB     -48.13139     0.15678    -0.36343    -0.01619    -0.07274    -0.66705
  largest force 30.5 meV/Å
point 11
DAV:  10    -0.229490829136E+03   -0.36763E-06   -0.23233E-06  1200   0.551E-03
   1 F= -.22949083E+03 E0= -.22949083E+03  d E =-.149206E-21
  in kB     -48.03806     0.05086    -0.30276     0.01259    -0.07361    -0.87062
  largest force 44.3 meV/Å
point 12
DAV:  10    -0.229495160324E+03   -0.35073E-06   -0.39370E-06  1456   0.624E-03
   1 F= -.22949516E+03 E0= -.22949516E+03  d E =-.529363E-21
  in kB     -47.95763    -0.17992    -0.00344     0.05268    -0.12276    -1.05591
  largest force 61.2 meV/Å
point 13
DAV:  11    -0.229502355650E+03    0.51459E-06   -0.10627E-06  1000   0.413E-03
   1 F= -.22950236E+03 E0= -.22950236E+03  d E =-.221056E-22
  in kB     -48.71216    -0.86468     0.22159     0.17091    -0.36501    -1.24218
  largest force 153.3 meV/Å
point 14
DAV:  10    -0.229512620602E+03   -0.10840E-05   -0.37892E-06  1440   0.603E-03
   1 F= -.22951262E+03 E0= -.22951262E+03  d E =-.108226E-10
  in kB     -49.70360    -1.60810     0.15627     0.28077    -0.56069    -1.34341
  largest force 259.5 meV/Å
point 15
DAV:  10    -0.229530726528E+03   -0.10246E-05   -0.50684E-06  1456   0.664E-03
   1 F= -.22953073E+03 E0= -.22953073E+03  d E =-.995753E-23
  in kB     -49.58365    -1.63702    -0.26507     0.23654    -0.54031    -1.19657
  largest force 221.3 meV/Å
point 16
DAV:  11    -0.229553476631E+03   -0.29321E-06   -0.76930E-07   968   0.335E-03
   1 F= -.22955348E+03 E0= -.22955348E+03  d E =-.293838E-11
  in kB     -48.00136    -0.89045     0.15740    -0.16089    -0.18368    -1.39175
  largest force 178.3 meV/Å
point 17
DAV:  10    -0.229584696424E+03   -0.48612E-06   -0.68686E-06  1552   0.730E-03
   1 F= -.22958470E+03 E0= -.22958470E+03  d E =-.554781E-11
  in kB     -48.27928    -1.34801    -0.20456    -0.19888    -0.24029    -1.79398
  largest force 93.3 meV/Å
point 18
DAV:  11    -0.229614162193E+03   -0.49382E-06   -0.11778E-06   960   0.383E-03
   1 F= -.22961416E+03 E0= -.22961416E+03  d E =-.518177E-20
  in kB     -49.03591    -2.15914    -0.83561     0.08416    -0.36237    -2.04299
  largest force 220.6 meV/Å
```

The last point's cell, positions and forces are:

```
  volume of cell :      682.00
      direct lattice vectors                 reciprocal lattice vectors
    -7.826222652 -0.008373630 -0.423024818    -0.127851856 -0.000041294  0.001412292
     0.005948527 -7.022592915  0.333175495     0.001487556 -0.143567134 -0.024678844
     0.138977495 -2.150453880 12.518464430    -0.004359970  0.003819604  0.080586547

 POSITION                                       TOTAL-FORCE (eV/Angst)
 -----------------------------------------------------------------------------------
     -1.76026     -4.24369      5.46631         0.023764     -0.011339     -0.004900
     -5.67825     -2.87443      5.19642         0.039921      0.010714     -0.013828
     -3.88720     -4.21683     11.86041         0.069690     -0.089472     -0.119955
     -7.74205     -6.18521      0.63274        -0.096626      0.034922     -0.035716
     -1.35337     -6.30820      7.38683        -0.021315      0.018659      0.004519
     -5.26976     -7.67213      7.25064        -0.030086     -0.020106      0.014271
     -7.53947     -8.31609     11.12904         0.033971      0.001345      0.011074
     -3.35167     -2.38810     11.17096        -0.072105     -0.092534      0.030733
     -1.33827     -4.87681      1.68283        -0.029459     -0.036597     -0.021878
     -5.71749     -4.72156     11.13863         0.211087      0.039117      0.050676
     -2.51580     -5.58449     11.24075        -0.101498      0.179742      0.061237
     -5.94837     -5.62342      1.37425         0.028473     -0.013205      0.039476
     -0.40415     -1.00525      1.37515         0.033629     -0.018273      0.005837
     -4.06216     -2.05335      1.36439        -0.048393      0.002047     -0.024089
     -1.19573     -6.44193      5.12160        -0.011851      0.007154      0.017865
     -5.13670     -7.72762      4.98146        -0.003054     -0.035014      0.016493
     -1.93132     -4.11194      7.73406         0.012255     -0.018324     -0.030093
     -5.82394     -2.81274      7.46888         0.003893      0.026154     -0.032508
     -3.09110     -7.65483      8.26500        -0.012877      0.009997      0.006700
     -7.02513     -6.27891      8.03624        -0.010078     -0.019263      0.002229
     -3.92118     -4.26247      4.39836        -0.012851      0.034582      0.009455
     -0.00304     -2.92595      4.56480        -0.006490     -0.010308      0.012403
 -----------------------------------------------------------------------------------
    total drift:                                0.015138     -0.000608     -0.004066
```

The levels, in eV, are:

```
on the mesh  k = 0.0000 0.0000 0.5000  highest filled 0.5298  lowest empty 1.9172
on the mesh  k = 0.0000 0.0000 0.0000  highest filled 0.5254  lowest empty 1.8997
```

The gap is 1.8997 − 0.5298 = 1.3699 eV.

The table follows the longest of each kind of bond that the unstrained crystal has, which are the contacts within 1.2 times an atom's nearest distance and under 1 Å longer than the sum of the covalent radii, or else under 1.1 times that sum, counting only a cation's distances to anions. Together, the steps are:

| strain (%) | stress (GPa) | energy (meV/atom) | volume (Å³/atom) | space group | gap on the mesh (eV) | longest Se–Si (Å) |
| --- | --- | --- | --- | --- | --- | --- |
| 0.00 | -0.006 | 0.00 | 27.623 | P1 | 2.994 | 2.286 |
| 2.99 | 0.895 | 2.36 | 27.990 | P-1 | 3.025 | 2.298 |
| 6.10 | 1.700 | 9.21 | 28.428 | P-1 | 2.981 | 2.310 |
| 9.29 | 2.358 | 20.03 | 28.941 | P-1 | 2.872 | 2.324 |
| 12.59 | 2.890 | 34.22 | 29.501 | P-1 | 2.716 | 2.338 |
| 15.99 | 3.384 | 51.45 | 30.065 | P1 | 2.337 | 2.354 |
| 19.50 | 3.862 | 71.72 | 30.493 | P1 | 1.963 | 2.373 |
| 23.09 | 4.382 | 95.14 | 30.910 | P1 | 1.634 | 2.396 |
| 26.25 | 4.889 | 115.75 | 31.000 | P1 | 1.370 | 2.410 |

At step 8 the atoms were still moving when the relaxation stopped, with a force of 221 meV/Å, so that row is no relaxed state. In the relaxed steps the other five stresses stay within 0.012 GPa of the unstrained cell's. The first step's rise in stress over its strain is 30.1 GPa, where the elastic tensor, calculated separately, gives 31.5 for a very small one. The work of a step is the mean of stress times volume at its two ends, times its logarithmic strain, summed over the components. Up to step 7 that comes to 95.1 meV per atom, against a rise in energy of 95.1.

The stress was at its highest in the last relaxed step, and the next step did not settle, so that stress, 4.38 GPa at a strain of 23.1%, is only a lower bound on this path's strength.

### The shear on (0 0 −1) along [−1 0 0]

In Cartesian axes the plane's normal is (0.00, 0.00, -1.00), and the side that it faces slides along (-1.00, 0.00, 0.00). Each step adds a strain of 4% to the last cell. At step 2 the stress fell when the relaxation started from the guess, so that run is set aside, and from that step on the listings are of runs without one.

Step 1:

```
point 1
DAV:  10    -0.232155568620E+03    0.53898E-06   -0.57040E-06  1472   0.754E-03
   1 F= -.23215557E+03 E0= -.23215557E+03  d E =-.735924E-11
  in kB      -0.08746    -0.10094    -0.04593    -0.06809    -0.01503    -0.77275
  largest force 9.1 meV/Å
point 2
DAV:   7    -0.232155791380E+03    0.42784E-06   -0.79415E-06  1488   0.870E-03
   1 F= -.23215579E+03 E0= -.23215579E+03  d E =-.222306E-22
  in kB      -0.09792    -0.04145    -0.14499    -0.06633    -0.01335    -0.61058
  largest force 3.3 meV/Å
```

The last point's cell, positions and forces are:

```
  volume of cell :      608.33
      direct lattice vectors                 reciprocal lattice vectors
    -6.180127932  0.000046171 -0.009414559    -0.161813328 -0.000039589  0.002874948
     0.002368401 -8.031488141  0.022707401     0.000027435 -0.124562563 -0.018620113
     0.218296934 -1.832830233 12.261365977    -0.000124295  0.000230653  0.081593673

 POSITION                                       TOTAL-FORCE (eV/Angst)
 -----------------------------------------------------------------------------------
     -1.82453     -4.58767      5.39712        -0.000234      0.000445     -0.001372
     -4.91835     -2.74979      5.39392         0.001604      0.000349     -0.000827
     -3.22905     -4.54808     11.59597        -0.001786      0.000041      0.000561
     -5.56469     -6.79390      0.83803         0.001943     -0.000238     -0.000464
     -0.76711     -6.75821      7.04901         0.000289     -0.000060      0.001029
     -3.85343     -8.59639      7.04203        -0.001235     -0.000056      0.000681
     -5.46489     -8.64960     11.08025        -0.000089      0.000436      0.000561
     -2.30490     -2.91233     10.84410        -0.000714      0.000721     -0.000819
     -0.27846     -5.11619      1.54098         0.000338      0.000526      0.000212
     -5.16945     -4.53744     11.02761         0.001494     -0.000203      0.000594
     -2.33355     -6.22518     10.90290        -0.000285     -0.000834     -0.000299
     -3.62432     -6.80554      1.40627        -0.000936     -0.000784     -0.001040
     -0.31232     -0.39740      1.57679         0.001274     -0.000828      0.000958
     -3.32889     -2.69237      1.35380         0.000729      0.000009     -0.000875
     -0.97270     -6.61796      4.78236        -0.002355      0.001817      0.000326
     -4.04336     -0.73963      4.74882        -0.001489     -0.001657     -0.000336
     -1.61888     -4.72787      7.66381         0.002115     -0.001801     -0.000412
     -4.73055     -2.57515      7.66434         0.000697      0.002002      0.000884
     -1.75014     -8.61019      7.93764         0.000719      0.000259     -0.002005
     -4.83451     -6.73414      7.90639         0.000586      0.000239     -0.002070
     -3.93698     -4.61184      4.52940        -0.001402     -0.000313      0.002943
     -0.84168     -2.73564      4.50836        -0.001262     -0.000071      0.001769
 -----------------------------------------------------------------------------------
    total drift:                                0.000745      0.001422     -0.000910
```

The levels, in eV, are:

```
on the mesh  k = 0.3333 0.5000 0.5000  highest filled 1.3637  lowest empty 4.7850
on the mesh  k = 0.0000 0.0000 0.5000  highest filled 1.2885  lowest empty 4.3672
```

The gap is 4.3672 − 1.3637 = 3.0035 eV.

Step 2:

```
point 1
DAV:  10    -0.232078840896E+03    0.57193E-06   -0.50126E-06  1464   0.726E-03
   1 F= -.23207884E+03 E0= -.23207884E+03  d E =-.605741E-15
  in kB      -8.86325     7.92757    -3.42544     0.06314    -0.24169    -9.40848
  largest force 453.6 meV/Å
point 2
DAV:   9    -0.232142860914E+03   -0.10339E-06   -0.87936E-06  1480   0.972E-03
   1 F= -.23214286E+03 E0= -.23214286E+03  d E =-.442247E-12
  in kB       0.31585     0.10164    -0.30480    -0.10607    -0.00972    -0.19958
  largest force 44.7 meV/Å
point 3
DAV:   9    -0.232143951795E+03    0.51255E-07   -0.18485E-06   984   0.408E-03
   1 F= -.23214395E+03 E0= -.23214395E+03  d E =-.645492E-12
  in kB       0.18200    -0.09335     0.14297    -0.01864    -0.01978    -0.83958
  largest force 23.5 meV/Å
point 4
DAV:   7    -0.232144141062E+03    0.12722E-06   -0.25208E-06   968   0.472E-03
   1 F= -.23214414E+03 E0= -.23214414E+03  d E =-.529042E-12
  in kB      -0.15478    -0.06930    -0.13330    -0.05828    -0.01735    -0.85453
  largest force 2.6 meV/Å
```

The last point's cell, positions and forces are:

```
  volume of cell :      609.97
      direct lattice vectors                 reciprocal lattice vectors
    -6.166658768  0.000099225 -0.009394558    -0.162176591 -0.000027142  0.009334430
     0.002901326 -8.060408638  0.026970210     0.000026432 -0.124125619 -0.018660923
     0.707044263 -1.845837358 12.278835136    -0.000124140  0.000272619  0.081489080

 POSITION                                       TOTAL-FORCE (eV/Angst)
 -----------------------------------------------------------------------------------
     -1.57544     -4.60856      5.41026        -0.001711      0.000102     -0.001561
     -4.66251     -2.76190      5.40808        -0.001363     -0.000196     -0.001216
     -2.73398     -4.56982     11.62187        -0.001284     -0.000204      0.000828
     -5.54679     -6.82141      0.83471         0.001190      0.000194     -0.000784
     -0.51197     -6.78289      7.05854         0.001574     -0.000344      0.001421
     -3.59176     -8.62973      7.05095         0.001351      0.000149      0.001175
     -4.97579     -8.69027     11.09522         0.000067      0.000256      0.001231
     -1.81518     -2.93526     10.86196        -0.000850      0.000009     -0.000646
     -0.26738     -5.14136      1.54194        -0.000038     -0.000077      0.000998
     -4.67762     -4.55938     11.06665         0.001443     -0.000064      0.001496
     -1.84699     -6.24996     10.92382         0.000292      0.000165     -0.001229
     -3.60327     -6.83176      1.39030        -0.001444      0.000116     -0.001673
     -0.30181     -0.39545      1.57738         0.000233     -0.000025      0.001421
     -3.30482     -2.70120      1.36140        -0.000104      0.000075     -0.001537
     -0.72679     -6.63973      4.79337         0.000700     -0.000363     -0.001515
     -3.79560     -0.75027      4.75452         0.000343      0.000508     -0.001198
     -1.36055     -4.75171      7.67545        -0.000654      0.000264      0.001506
     -4.46158     -2.58093      7.67750        -0.000417     -0.000581      0.001083
     -1.48687     -8.64079      7.94218        -0.001855     -0.000284     -0.001458
     -4.56443     -6.76193      7.91305        -0.001196      0.000166     -0.000879
     -3.68968     -4.62976      4.54619         0.001653     -0.000098      0.000951
     -0.60077     -2.75074      4.52634         0.002071      0.000232      0.001585
 -----------------------------------------------------------------------------------
    total drift:                               -0.000269      0.001707      0.000838
```

The levels, in eV, are:

```
on the mesh  k = 0.3333 0.5000 0.5000  highest filled 1.3427  lowest empty 4.7547
on the mesh  k = 0.0000 0.0000 0.0000  highest filled 1.2607  lowest empty 4.3637
```

The gap is 4.3637 − 1.3427 = 3.0210 eV.

Step 3:

```
point 1
DAV:  10    -0.232065633173E+03    0.48055E-06   -0.56919E-06  1472   0.749E-03
   1 F= -.23206563E+03 E0= -.23206563E+03  d E =-.191366E-15
  in kB      -8.74814     7.76099    -3.61224     0.07946    -0.24257    -9.35599
  largest force 451.0 meV/Å
point 2
DAV:  10    -0.232132023818E+03    0.14463E-06   -0.56010E-07   912   0.317E-03
   1 F= -.23213202E+03 E0= -.23213202E+03  d E =-.183619E-15
  in kB       0.24950    -0.12339    -0.53466    -0.07578    -0.03739     0.28375
  largest force 55.8 meV/Å
point 3
DAV:   9    -0.232133449046E+03   -0.79257E-07   -0.17491E-06   984   0.418E-03
   1 F= -.23213345E+03 E0= -.23213345E+03  d E =-.143556E-13
  in kB       0.17452    -0.06270     0.23666    -0.00773    -0.01880    -0.55592
  largest force 18.1 meV/Å
point 4
DAV:   6    -0.232133566746E+03   -0.89839E-06   -0.26391E-06  1140   0.603E-03
   1 F= -.23213357E+03 E0= -.23213357E+03  d E =-.210965E-13
  in kB      -0.15669    -0.05838    -0.14297    -0.06446    -0.01863    -0.55438
  largest force 2.7 meV/Å
```

The last point's cell, positions and forces are:

```
  volume of cell :      611.31
      direct lattice vectors                 reciprocal lattice vectors
    -6.163464595 -0.001560404 -0.009387547    -0.162270456  0.000025954  0.015783592
     0.001375464 -8.063694678  0.027400594     0.000059777 -0.124075902 -0.018622774
     1.196879179 -1.846768350 12.308101694    -0.000123899  0.000276241  0.081300794

 POSITION                                       TOTAL-FORCE (eV/Angst)
 -----------------------------------------------------------------------------------
     -1.32560     -4.61117      5.42440        -0.001072      0.000108     -0.000719
     -4.41062     -2.76485      5.42352        -0.000812     -0.000120     -0.001237
     -2.23340     -4.57230     11.65273        -0.001381     -0.000078     -0.000130
     -5.55323     -6.82574      0.83451         0.000992      0.000228     -0.000075
     -0.26169     -6.78628      7.07401         0.001321     -0.000216      0.000660
     -3.34042     -8.63445      7.06535         0.001083      0.000127      0.001118
     -4.49134     -8.69075     11.12397         0.000911      0.000254      0.001180
     -1.31791     -2.93539     10.89509        -0.000353     -0.000570     -0.000151
     -0.28140     -5.14672      1.54390        -0.000320     -0.000369     -0.000240
     -4.17655     -4.56645     11.09725         0.001921      0.000308      0.001198
     -1.34262     -6.24980     10.95196         0.000328     -0.000015      0.000122
     -3.61053     -6.83128      1.39148        -0.002437     -0.000004     -0.001093
     -0.30689     -0.39716      1.57420        -0.000408      0.000615      0.000179
     -3.29405     -2.70748      1.36320        -0.001361     -0.000083     -0.000919
     -0.47270     -6.64085      4.80861        -0.000143     -0.000045      0.000235
     -3.54667     -0.75192      4.76856         0.000345      0.000034     -0.000677
     -1.11458     -4.75661      7.68981         0.000398      0.000047     -0.000362
     -4.20575     -2.58365      7.69289        -0.000227     -0.000133      0.000713
     -1.23504     -8.64640      7.95389        -0.001052      0.000072     -0.000630
     -4.31174     -6.76698      7.93043        -0.001052      0.000129     -0.001012
     -3.43909     -4.63229      4.55855         0.001635     -0.000111      0.001051
     -0.35248     -2.75110      4.54432         0.001683     -0.000181      0.000789
 -----------------------------------------------------------------------------------
    total drift:                               -0.000149      0.002541      0.001850
```

The levels, in eV, are:

```
on the mesh  k = 0.3333 0.5000 0.5000  highest filled 1.3240  lowest empty 4.7289
on the mesh  k = 0.0000 0.0000 0.0000  highest filled 1.2417  lowest empty 4.3426
```

The gap is 4.3426 − 1.3240 = 3.0186 eV.

The table follows the longest of each kind of bond that the unstrained crystal has, which are the contacts within 1.2 times an atom's nearest distance and under 1 Å longer than the sum of the covalent radii, or else under 1.1 times that sum, counting only a cation's distances to anions. Together, the steps are:

| strain (%) | stress (GPa) | energy (meV/atom) | volume (Å³/atom) | space group | gap on the mesh (eV) | longest Se–Si (Å) |
| --- | --- | --- | --- | --- | --- | --- |
| 0.00 | -0.007 | 0.00 | 27.623 | P1 | 2.994 | 2.286 |
| 3.99 | 0.061 | 0.22 | 27.651 | P1 | 3.003 | 2.286 |
| 7.97 | 0.085 | 0.75 | 27.726 | P1 | 3.021 | 2.286 |
| 11.96 | 0.055 | 1.23 | 27.787 | P1 | 3.019 | 2.286 |

In the relaxed steps the other five stresses stay within 0.006 GPa of the unstrained cell's. The first step's rise in stress over its strain is 1.7 GPa, where the elastic tensor, calculated separately, gives 2.4 for a very small one. The work of a step is the mean of stress times volume at its two ends, times its logarithmic strain, summed over the components. Up to step 2 that comes to 0.7 meV per atom, against a rise in energy of 0.8.

The highest stress is 0.09 GPa, at step 2, so the peak lies at a strain between 4.0 and 12.0%. If the curve bends downwards, no step rises by more than the one before it, so the peak is at most 2 × 0.061 − (-0.007) = 0.13 GPa. The strength is then 0.09 to 0.13 GPa. At step 3 the bond that has stretched most in proportion, which need not be the longest, is Se–Si, from 2.28 Å at rest to 2.29.

### All the loads

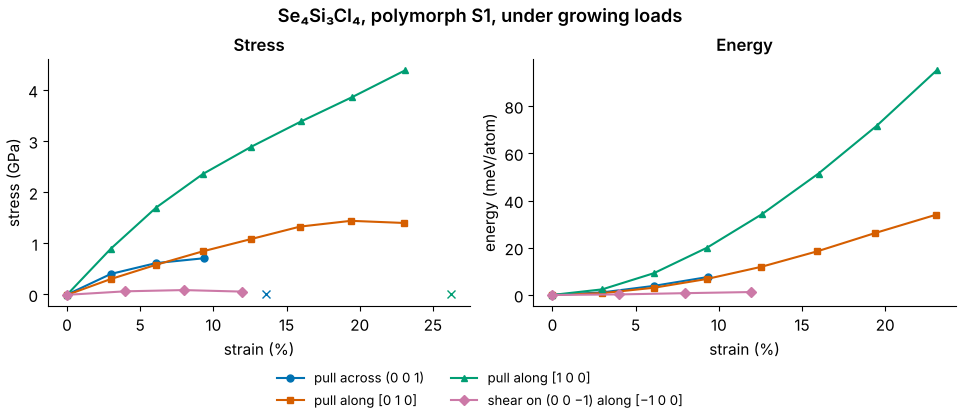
The stress (left) and the energy (right) of polymorph S1 along each load, with the other strains and the atoms relaxed at every step. A curve's peak, which lies near its highest point, is its ideal strength. A curve that ends without a peak gives only a lower bound on its strength. A cross at zero stress marks the strain of a further step, which isn't drawn since its atoms didn't settle.

In the pull across (0 0 1), the atoms were still moving when the last step stopped, with a force of 280 meV/Å. In the pull along [1 0 0], the atoms were still moving when the last step stopped, with a force of 221 meV/Å. These strengths are for a perfect crystal at 0 K, with its symmetry kept, and along these loads alone. The weakest direction may be another, and vibrations and flaws would lower them all. Their ranges come from the steps' size alone, and leave out the k-mesh and the functional's error.

## Vibrations at the zone centre, in DFT: polymorph S1 of Se4Si3Cl4

### The relaxed cell

Frequencies are curvatures of the energy at its minimum, and a low one moves a lot with a small error in the structure. So the cell and the atoms were relaxed again with the settings that give the forces: r²SCAN+rVV10 in our DFT code, with projector-augmented waves up to 500 eV and a mesh of 4×3×2 k-points through Γ. All the runs here are without spin polarisation or spin–orbit coupling. Our DFT code's steps follow, between which the energy can also shift slightly as the basis follows the cell. The aim was forces under 0.004 eV/Å and stresses under 0.01 GPa.

| Step | Energy above the lowest (meV/atom) | Largest force component (eV/Å) | Pressure (GPa) |
| --- | --- | --- | --- |
| 1 | 0.239 | 0.0338 | -0.004 |
| 2 | 0.077 | 0.0515 | -0.068 |
| 3 | 0.011 | 0.0225 | 0.000 |
| 4 | 0.001 | 0.0078 | 0.009 |
| 5 | 0.000 | 0.0013 | 0.001 |

The volume went from 27.718 to 27.531 Å³ per atom. The total energy at rest is -2560.4255 eV per atom, which compares only with runs of the same build and settings. The space group is P-1 and the point group -1. The gap on this mesh is 2.96 eV. The primitive cell that it returned, averaged over that symmetry, has these vectors, as rows in Å. They fix the Cartesian axes x, y and z of every tensor below:

```
 6.2142   0.0017  -0.0024
-0.0001   7.9277  -0.0045
-0.2961  -1.7817  12.2957
```

| Atom | Fractional coordinates in the primitive cell |
| --- | --- |
| Si1 | 0.68311 0.53021 0.43903 |
| Si2 | 0.18263 0.75813 0.43937 |
| Si3 | 0.44244 0.64848 0.94423 |
| Si4 | 0.10036 0.17026 0.06888 |
| Si5 | 0.85969 0.28853 0.57409 |
| Si6 | 0.36017 0.06060 0.57374 |
| Cl1 | 0.07730 0.13133 0.90451 |
| Cl2 | 0.58864 0.84217 0.88433 |
| Cl3 | 0.95595 0.39325 0.12538 |
| Cl4 | 0.12847 0.63853 0.89666 |
| Cl5 | 0.58685 0.42548 0.88774 |
| Cl6 | 0.41434 0.18021 0.11646 |
| Cl7 | 0.95417 0.97656 0.12878 |
| Cl8 | 0.46551 0.68741 0.10861 |
| Se1 | 0.82086 0.26380 0.38947 |
| Se2 | 0.32433 0.99988 0.38884 |
| Se3 | 0.72195 0.55493 0.62364 |
| Se4 | 0.21847 0.81885 0.62428 |
| Se5 | 0.70213 0.07267 0.64672 |
| Se6 | 0.20262 0.30959 0.64515 |
| Se7 | 0.34018 0.50915 0.36797 |
| Se8 | 0.84067 0.74606 0.36639 |

### Displaced cells and force constants

Each atom that symmetry doesn't relate to an earlier one was moved by 0.015 Å, in as many directions as its site's symmetry needs, and in both senses unless symmetry turns one into the other. That takes 66 cells, where there would be 132 without symmetry. Our DFT code returned these energies in eV (at zero smearing) and forces along x, y and z in eV/Å, with the shifts in Å:

```
at rest; energy -56329.360205
Si1 0.00021 -0.00005 0.00019
Si2 -0.00054 0.00008 0.00013
Si3 0.00022 0.00006 -0.00027
Si4 -0.00022 -0.00006 0.00027
Si5 -0.00021 0.00005 -0.00019
Si6 0.00054 -0.00008 -0.00013
Cl1 0.00010 0.00005 -0.00022
Cl2 0.00023 -0.00008 0.00006
Cl3 -0.00020 0.00004 0.00011
Cl4 -0.00021 -0.00003 -0.00026
Cl5 0.00020 -0.00004 -0.00011
Cl6 0.00021 0.00003 0.00026
Cl7 -0.00023 0.00008 -0.00006
Cl8 -0.00010 -0.00005 0.00022
Se1 0.00058 -0.00063 -0.00015
Se2 0.00030 0.00050 -0.00011
Se3 -0.00058 0.00063 0.00015
Se4 -0.00030 -0.00050 0.00011
Se5 -0.00027 -0.00011 0.00011
Se6 -0.00005 -0.00011 -0.00005
Se7 0.00005 0.00011 0.00005
Se8 0.00027 0.00011 -0.00011

Si1 moved by 0.01500 0.00000 -0.00001; energy -56329.358632
Si1 -0.20868 0.00510 -0.01867
Si2 0.03807 -0.02147 -0.01084
Si3 -0.00079 0.00089 0.00241
Si4 0.00203 0.00177 0.00082
Si5 0.00377 -0.00712 0.01577
Si6 -0.00367 -0.00128 -0.00344
Cl1 -0.00009 -0.00014 0.00011
Cl2 0.00069 0.00022 -0.00093
Cl3 -0.00087 -0.00054 -0.00052
Cl4 0.00022 -0.00008 -0.00036
Cl5 0.00073 -0.00034 -0.00142
Cl6 -0.00078 -0.00025 -0.00051
Cl7 -0.00107 -0.00100 0.00017
Cl8 -0.00047 -0.00065 -0.00101
Se1 0.03108 -0.04311 -0.01695
Se2 0.00068 0.00632 0.00365
Se3 0.01341 -0.00147 0.00334
Se4 -0.00201 0.00395 0.00264
Se5 0.00180 0.00213 -0.00247
Se6 -0.00146 0.00041 -0.00054
Se7 0.10390 0.01914 0.04822
Se8 0.02351 0.03753 -0.01945

Si1 moved by -0.01500 0.00000 0.00001; energy -56329.358585
Si1 0.21723 -0.00569 0.02440
Si2 -0.03950 0.02190 0.01100
Si3 0.00124 -0.00078 -0.00298
Si4 -0.00250 -0.00190 -0.00028
Si5 -0.00436 0.00727 -0.01615
Si6 0.00483 0.00113 0.00320
Cl1 0.00030 0.00025 -0.00056
Cl2 -0.00024 -0.00037 0.00107
Cl3 0.00048 0.00062 0.00073
Cl4 -0.00064 0.00002 -0.00017
Cl5 -0.00034 0.00026 0.00121
Cl6 0.00121 0.00032 0.00105
Cl7 0.00062 0.00116 -0.00029
Cl8 0.00026 0.00055 0.00149
Se1 -0.03010 0.04100 0.01637
Se2 0.00003 -0.00533 -0.00390
Se3 -0.01469 0.00276 -0.00384
Se4 0.00143 -0.00497 -0.00240
Se5 -0.00236 -0.00238 0.00268
Se6 0.00138 -0.00064 0.00044
Se7 -0.11139 -0.01909 -0.05178
Se8 -0.02289 -0.03609 0.01870

Si1 moved by 0.00000 0.01500 -0.00001; energy -56329.358353
Si1 0.00196 -0.24668 0.02213
Si2 0.02086 0.00109 0.01096
Si3 0.00064 0.00055 -0.00352
Si4 0.00108 -0.00032 0.00014
Si5 -0.00736 0.00948 -0.03853
Si6 0.00174 0.00709 0.00311
Cl1 -0.00022 0.00019 0.00054
Cl2 -0.00043 -0.00046 0.00095
Cl3 -0.00052 0.00043 -0.00040
Cl4 0.00017 0.00000 0.00011
Cl5 0.00024 0.00015 0.00019
Cl6 -0.00042 0.00017 0.00073
Cl7 -0.00060 -0.00030 -0.00062
Cl8 -0.00022 -0.00007 0.00177
Se1 -0.04028 0.10490 0.03950
Se2 -0.00144 -0.00451 -0.00303
Se3 -0.00223 0.01847 0.00510
Se4 -0.00379 -0.00321 -0.00410
Se5 -0.00249 -0.00259 0.00393
Se6 0.00298 -0.00162 0.00362
Se7 0.00564 0.01576 0.00798
Se8 0.02471 0.10146 -0.05054

Si1 moved by 0.00000 -0.01500 0.00001; energy -56329.358345
Si1 -0.00904 0.24851 -0.01606
Si2 -0.02186 -0.00095 -0.01068
Si3 -0.00020 -0.00044 0.00300
Si4 -0.00153 0.00017 0.00040
Si5 0.00708 -0.00931 0.03856
Si6 -0.00067 -0.00725 -0.00340
Cl1 0.00043 -0.00008 -0.00099
Cl2 0.00089 0.00031 -0.00083
Cl3 0.00011 -0.00034 0.00063
Cl4 -0.00058 -0.00006 -0.00064
Cl5 0.00015 -0.00023 -0.00040
Cl6 0.00084 -0.00011 -0.00020
Cl7 0.00016 0.00047 0.00049
Cl8 0.00002 -0.00004 -0.00132
Se1 0.04482 -0.11291 -0.04235
Se2 0.00216 0.00556 0.00286
Se3 0.00101 -0.01720 -0.00563
Se4 0.00319 0.00221 0.00434
Se5 0.00197 0.00235 -0.00376
Se6 -0.00309 0.00140 -0.00377
Se7 -0.00486 -0.01551 -0.00763
Se8 -0.02099 -0.09656 0.04739

Si1 moved by -0.00036 -0.00215 0.01484; energy -56329.358294
Si1 -0.01752 0.05323 -0.25226
Si2 -0.01569 -0.01000 -0.02139
Si3 -0.00009 0.00078 0.00643
Si4 -0.00013 0.00209 0.00338
Si5 0.01656 -0.03939 -0.02123
Si6 -0.00292 -0.00432 -0.01276
Cl1 0.00011 -0.00036 -0.00212
Cl2 0.00079 0.00031 -0.00116
Cl3 0.00050 -0.00129 0.00033
Cl4 -0.00109 -0.00008 -0.00090
Cl5 0.00083 -0.00077 -0.00162
Cl6 -0.00025 -0.00011 -0.00032
Cl7 -0.00052 -0.00021 0.00032
Cl8 -0.00017 -0.00045 -0.00289
Se1 -0.01124 0.02342 0.03686
Se2 0.00489 0.00595 0.00725
Se3 0.00308 0.00623 0.15242
Se4 0.00451 0.00248 0.00850
Se5 -0.00139 0.00646 0.00666
Se6 -0.00095 0.00484 0.00811
Se7 0.04124 0.01104 0.03801
Se8 -0.02055 -0.05985 0.04837

Si1 moved by 0.00036 0.00215 -0.01484; energy -56329.358340
Si1 0.01665 -0.05500 0.24189
Si2 0.01463 0.01011 0.02140
Si3 0.00054 -0.00067 -0.00699
Si4 -0.00032 -0.00225 -0.00283
Si5 -0.01689 0.03925 0.02045
Si6 0.00400 0.00416 0.01233
Cl1 0.00009 0.00047 0.00167
Cl2 -0.00034 -0.00046 0.00129
Cl3 -0.00090 0.00139 -0.00012
Cl4 0.00067 0.00002 0.00037
Cl5 -0.00045 0.00069 0.00143
Cl6 0.00067 0.00017 0.00085
Cl7 0.00008 0.00038 -0.00045
Cl8 -0.00004 0.00035 0.00336
Se1 0.01225 -0.02435 -0.03668
Se2 -0.00425 -0.00493 -0.00740
Se3 -0.00328 -0.00528 -0.14169
Se4 -0.00515 -0.00356 -0.00823
Se5 0.00086 -0.00664 -0.00639
Se6 0.00086 -0.00497 -0.00811
Se7 -0.04176 -0.01093 -0.03746
Se8 0.02208 0.06204 -0.04870

Si2 moved by 0.01500 0.00000 -0.00001; energy -56329.358627
Si1 0.03882 0.02116 -0.01115
Si2 -0.20860 -0.00609 -0.01692
Si3 0.00094 0.00017 0.00051
Si4 -0.00351 0.00013 0.00064
Si5 -0.00442 0.00125 -0.00361
Si6 0.00411 0.00687 0.01635
Cl1 0.00049 0.00005 -0.00136
Cl2 0.00016 -0.00032 0.00057
Cl3 0.00078 -0.00064 0.00033
Cl4 -0.00094 -0.00001 -0.00093
Cl5 -0.00002 -0.00007 0.00011
Cl6 0.00146 0.00017 0.00114
Cl7 0.00055 0.00044 0.00008
Cl8 0.00040 0.00001 -0.00046
Se1 0.00110 -0.00638 0.00361
Se2 0.03194 0.04380 -0.01768
Se3 -0.00239 -0.00361 0.00225
Se4 0.01367 0.00162 0.00088
Se5 -0.00157 -0.00055 -0.00042
Se6 0.00216 -0.00229 -0.00252
Se7 0.02334 -0.03789 -0.01929
Se8 0.10153 -0.01784 0.04786

Si2 moved by -0.01500 0.00000 0.00001; energy -56329.358604
Si1 -0.03873 -0.02154 0.01144
Si2 0.21538 0.00669 0.02258
Si3 -0.00050 -0.00002 -0.00104
Si4 0.00311 -0.00026 -0.00012
Si5 0.00407 -0.00115 0.00323
Si6 -0.00319 -0.00708 -0.01659
Cl1 -0.00028 0.00006 0.00093
Cl2 0.00030 0.00016 -0.00044
Cl3 -0.00119 0.00074 -0.00010
Cl4 0.00052 -0.00005 0.00040
Cl5 0.00042 -0.00002 -0.00034
Cl6 -0.00105 -0.00011 -0.00061
Cl7 -0.00101 -0.00029 -0.00020
Cl8 -0.00060 -0.00011 0.00091
Se1 0.00018 0.00512 -0.00394
Se2 -0.03150 -0.04187 0.01712
Se3 0.00124 0.00489 -0.00193
Se4 -0.01437 -0.00265 -0.00146
Se5 0.00106 0.00033 0.00064
Se6 -0.00228 0.00211 0.00242
Se7 -0.02317 0.03689 0.01886
Se8 -0.10838 0.01820 -0.05176

Si2 moved by 0.00000 0.01500 -0.00001; energy -56329.358336
Si1 -0.02143 0.00096 -0.01032
Si2 -0.01068 -0.24971 -0.01644
Si3 0.00103 -0.00013 0.00244
Si4 -0.00005 0.00290 0.00144
Si5 -0.00143 0.00722 -0.00349
Si6 0.00759 0.01019 0.03846
Cl1 0.00014 -0.00022 -0.00097
Cl2 0.00027 0.00047 -0.00078
Cl3 0.00008 -0.00116 -0.00042
Cl4 -0.00081 0.00009 -0.00134
Cl5 0.00007 -0.00005 -0.00017
Cl6 -0.00017 -0.00062 -0.00007
Cl7 -0.00039 -0.00093 0.00039
Cl8 -0.00020 -0.00075 -0.00125
Se1 0.00275 -0.00581 0.00269
Se2 0.04566 0.11201 -0.04267
Se3 0.00300 -0.00212 0.00458
Se4 0.00129 0.01720 -0.00432
Se5 -0.00334 -0.00168 -0.00367
Se6 0.00228 -0.00260 -0.00384
Se7 -0.02146 0.09918 0.04772
Se8 -0.00418 0.01557 -0.00798

Si2 moved by 0.00000 -0.01500 0.00001; energy -56329.358342
Si1 0.02195 -0.00105 0.01073
Si2 0.00197 0.24818 0.02237
Si3 -0.00059 0.00027 -0.00298
Si4 -0.00036 -0.00302 -0.00090
Si5 0.00098 -0.00711 0.00306
Si6 -0.00636 -0.01041 -0.03829
Cl1 0.00007 0.00032 0.00051
Cl2 0.00019 -0.00064 0.00091
Cl3 -0.00047 0.00125 0.00064
Cl4 0.00038 -0.00015 0.00080
Cl5 0.00033 -0.00004 -0.00005
Cl6 0.00057 0.00068 0.00059
Cl7 -0.00006 0.00108 -0.00051
Cl8 0.00000 0.00064 0.00172
Se1 -0.00146 0.00450 -0.00293
Se2 -0.04164 -0.10441 0.03987
Se3 -0.00417 0.00337 -0.00426
Se4 -0.00193 -0.01822 0.00374
Se5 0.00279 0.00146 0.00382
Se6 -0.00236 0.00240 0.00371
Se7 0.02480 -0.10375 -0.05055
Se8 0.00538 -0.01536 0.00801

Si2 moved by -0.00036 -0.00215 0.01484; energy -56329.358390
Si1 -0.00841 0.01000 -0.01826
Si2 -0.01450 0.01565 -0.24461
Si3 0.00084 -0.00183 0.00515
Si4 -0.00200 -0.00002 0.00480
Si5 -0.00324 0.00221 -0.01189
Si6 0.01571 0.03623 -0.03297
Cl1 0.00010 0.00028 -0.00248
Cl2 0.00052 0.00133 -0.00136
Cl3 0.00061 -0.00089 -0.00066
Cl4 -0.00088 0.00022 -0.00116
Cl5 0.00018 0.00003 -0.00060
Cl6 0.00044 0.00011 0.00033
Cl7 0.00050 0.00084 -0.00081
Cl8 -0.00053 0.00002 -0.00194
Se1 0.00474 -0.00469 0.00613
Se2 -0.02459 -0.05422 0.04961
Se3 0.00317 -0.00141 0.00725
Se4 0.00136 -0.01007 0.15137
Se5 -0.00025 -0.00459 0.00947
Se6 -0.00204 -0.00605 0.00764
Se7 -0.01483 0.03218 0.03361
Se8 0.04313 -0.01532 0.04138

Si2 moved by 0.00036 0.00215 -0.01484; energy -56329.358437
Si1 0.00884 -0.01008 0.01839
Si2 0.01279 -0.01732 0.23426
Si3 -0.00040 0.00199 -0.00571
Si4 0.00159 -0.00011 -0.00427
Si5 0.00279 -0.00211 0.01133
Si6 -0.01466 -0.03637 0.03227
Cl1 0.00011 -0.00018 0.00204
Cl2 -0.00006 -0.00150 0.00150
Cl3 -0.00101 0.00098 0.00088
Cl4 0.00047 -0.00028 0.00064
Cl5 0.00023 -0.00012 0.00038
Cl6 -0.00004 -0.00005 0.00019
Cl7 -0.00096 -0.00069 0.00069
Cl8 0.00033 -0.00013 0.00240
Se1 -0.00353 0.00340 -0.00634
Se2 0.02573 0.05644 -0.04962
Se3 -0.00435 0.00273 -0.00690
Se4 -0.00116 0.00986 -0.14109
Se5 -0.00027 0.00429 -0.00918
Se6 0.00196 0.00578 -0.00769
Se7 0.01491 -0.03209 -0.03295
Se8 -0.04332 0.01556 -0.04123

Si3 moved by 0.01500 0.00000 -0.00001; energy -56329.357467
Si1 -0.00080 0.00036 -0.00009
Si2 0.00017 0.00088 0.00088
Si3 -0.36255 0.00112 0.00461
Si4 -0.00345 -0.00030 -0.00158
Si5 0.00204 0.00136 0.00014
Si6 -0.00275 0.00007 -0.00201
Cl1 0.00071 0.00026 0.00020
Cl2 0.06638 0.07818 -0.03501
Cl3 0.00000 -0.00072 0.00068
Cl4 0.20769 -0.00048 0.05392
Cl5 0.06514 -0.07908 -0.03313
Cl6 0.00248 0.00007 0.00048
Cl7 0.00001 0.00087 0.00051
Cl8 0.02302 -0.00030 0.00926
Se1 0.00066 -0.00086 0.00062
Se2 0.00066 0.00052 -0.00114
Se3 0.00066 0.00050 -0.00068
Se4 -0.00075 -0.00115 0.00127
Se5 -0.00029 -0.00061 0.00064
Se6 0.00061 -0.00045 0.00065
Se7 -0.00002 0.00000 -0.00060
Se8 0.00039 -0.00025 0.00040

Si3 moved by -0.01500 0.00000 0.00001; energy -56329.357375
Si1 0.00122 -0.00047 0.00047
Si2 -0.00127 -0.00073 -0.00064
Si3 0.38004 -0.00108 0.00487
Si4 0.00310 0.00017 0.00213
Si5 -0.00249 -0.00126 -0.00053
Si6 0.00387 -0.00024 0.00175
Cl1 -0.00051 -0.00016 -0.00066
Cl2 -0.06575 -0.07572 0.03390
Cl3 -0.00041 0.00082 -0.00047
Cl4 -0.22518 0.00047 -0.06038
Cl5 -0.06462 0.07643 0.03179
Cl6 -0.00210 -0.00001 0.00004
Cl7 -0.00048 -0.00073 -0.00064
Cl8 -0.02352 0.00018 -0.01057
Se1 0.00051 -0.00039 -0.00092
Se2 -0.00006 0.00048 0.00092
Se3 -0.00183 0.00076 0.00099
Se4 0.00016 0.00015 -0.00102
Se5 -0.00024 0.00039 -0.00042
Se6 -0.00070 0.00026 -0.00072
Se7 0.00012 0.00022 0.00072
Se8 0.00014 0.00047 -0.00061

Si3 moved by 0.00000 0.01500 -0.00001; energy -56329.357386
Si1 0.00104 0.00045 0.00101
Si2 -0.00045 -0.00012 -0.00184
Si3 -0.00593 -0.37594 0.00653
Si4 -0.00051 0.01099 0.00100
Si5 0.00162 -0.00019 0.00201
Si6 0.00074 0.00288 0.00034
Cl1 0.00019 -0.00208 -0.00076
Cl2 0.08173 0.16716 -0.06384
Cl3 0.00120 -0.00323 -0.00040
Cl4 0.00029 0.02123 -0.00025
Cl5 -0.07463 0.16341 0.05591
Cl6 0.00027 -0.00185 0.00017
Cl7 -0.00150 -0.00274 0.00023
Cl8 -0.00038 0.02282 0.00159
Se1 -0.00015 -0.00049 0.00006
Se2 0.00014 -0.00044 0.00016
Se3 -0.00137 -0.00075 -0.00116
Se4 -0.00119 -0.00076 0.00071
Se5 -0.00146 -0.00053 -0.00199
Se6 -0.00042 -0.00063 0.00105
Se7 -0.00004 0.00036 -0.00048
Se8 0.00082 0.00047 -0.00005

Si3 moved by 0.00000 -0.01500 0.00001; energy -56329.357381
Si1 -0.00063 -0.00055 -0.00064
Si2 -0.00064 0.00028 0.00208
Si3 -0.00835 0.37668 0.00444
Si4 -0.00004 -0.01112 -0.00040
Si5 -0.00205 0.00029 -0.00239
Si6 0.00035 -0.00304 -0.00061
Cl1 0.00004 0.00219 0.00030
Cl2 -0.07482 -0.15814 0.05881
Cl3 -0.00159 0.00330 0.00059
Cl4 0.00095 -0.02130 0.00018
Cl5 0.08165 -0.17323 -0.06116
Cl6 0.00019 0.00191 0.00033
Cl7 0.00106 0.00292 -0.00038
Cl8 0.00015 -0.02295 -0.00295
Se1 0.00132 -0.00077 -0.00036
Se2 0.00046 0.00143 -0.00039
Se3 0.00020 0.00201 0.00151
Se4 0.00060 -0.00024 -0.00046
Se5 0.00093 0.00030 0.00221
Se6 0.00035 0.00042 -0.00113
Se7 0.00013 -0.00014 0.00059
Se8 -0.00028 -0.00026 -0.00016

Si3 moved by -0.00036 -0.00215 0.01484; energy -56329.357258
Si1 0.00278 -0.00336 0.00638
Si2 0.00020 0.00278 0.00623
Si3 0.00731 0.05287 -0.39261
Si4 -0.00195 -0.00096 -0.01726
Si5 0.00002 -0.00009 0.00259
Si6 0.00099 0.00067 0.00457
Cl1 0.00076 0.00053 0.00798
Cl2 -0.04739 -0.08568 0.06082
Cl3 0.00017 0.00200 0.00344
Cl4 0.05389 -0.00327 0.04066
Cl5 -0.02361 0.03720 0.04054
Cl6 0.00106 0.00002 0.00294
Cl7 0.00046 -0.00169 0.00352
Cl8 0.00966 -0.00125 0.24642
Se1 0.00013 -0.00014 -0.00320
Se2 -0.00037 0.00037 -0.00339
Se3 -0.00200 0.00163 -0.00174
Se4 -0.00026 -0.00196 -0.00294
Se5 -0.00068 0.00010 -0.00039
Se6 0.00036 -0.00036 -0.00069
Se7 -0.00093 -0.00072 -0.00241
Se8 -0.00058 0.00131 -0.00144

Si3 moved by 0.00036 0.00215 -0.01484; energy -56329.357366
Si1 -0.00237 0.00325 -0.00600
Si2 -0.00128 -0.00261 -0.00598
Si3 -0.00960 -0.05656 0.37115
Si4 0.00151 0.00083 0.01762
Si5 -0.00044 0.00016 -0.00296
Si6 0.00013 -0.00080 -0.00480
Cl1 -0.00055 -0.00043 -0.00835
Cl2 0.04962 0.08857 -0.06070
Cl3 -0.00057 -0.00188 -0.00320
Cl4 -0.05423 0.00311 -0.04028
Cl5 0.02380 -0.03699 -0.03983
Cl6 -0.00062 0.00004 -0.00239
Cl7 -0.00093 0.00181 -0.00363
Cl8 -0.00876 0.00175 -0.22684
Se1 0.00104 -0.00111 0.00289
Se2 0.00097 0.00061 0.00314
Se3 0.00083 -0.00034 0.00207
Se4 -0.00036 0.00096 0.00318
Se5 0.00014 -0.00031 0.00061
Se6 -0.00047 0.00013 0.00060
Se7 0.00103 0.00093 0.00249
Se8 0.00110 -0.00109 0.00121

Cl1 moved by 0.01500 0.00000 -0.00001; energy -56329.359987
Si1 0.00001 -0.00038 0.00016
Si2 -0.00015 0.00012 0.00015
Si3 0.00083 0.00014 0.00039
Si4 0.02294 -0.00032 0.00925
Si5 -0.00056 -0.00007 -0.00027
Si6 0.00104 -0.00017 -0.00056
Cl1 -0.02929 0.00044 -0.01169
Cl2 0.00195 -0.00021 -0.00035
Cl3 -0.00298 -0.00459 -0.00792
Cl4 -0.00012 -0.00011 -0.00043
Cl5 0.00136 0.00013 -0.00051
Cl6 0.00809 0.00019 0.01898
Cl7 -0.00301 0.00452 -0.00805
Cl8 -0.00017 -0.00007 0.00013
Se1 0.00049 -0.00061 0.00004
Se2 0.00029 0.00053 -0.00025
Se3 -0.00058 0.00075 0.00008
Se4 -0.00032 -0.00062 0.00034
Se5 -0.00012 -0.00010 0.00088
Se6 0.00011 0.00006 -0.00014
Se7 -0.00011 0.00020 0.00003
Se8 0.00031 0.00019 -0.00025

Cl1 moved by -0.01500 0.00000 0.00001; energy -56329.359984
Si1 0.00041 0.00027 0.00024
Si2 -0.00092 0.00005 0.00013
Si3 -0.00039 -0.00001 -0.00098
Si4 -0.02361 0.00019 -0.01019
Si5 0.00016 0.00017 -0.00009
Si6 0.00004 0.00003 0.00032
Cl1 0.02946 -0.00032 0.01258
Cl2 -0.00149 -0.00003 0.00049
Cl3 0.00265 0.00466 0.00807
Cl4 -0.00031 0.00005 -0.00009
Cl5 -0.00095 -0.00015 0.00031
Cl6 -0.00756 -0.00012 -0.01817
Cl7 0.00263 -0.00435 0.00785
Cl8 -0.00004 -0.00003 0.00034
Se1 0.00067 -0.00064 -0.00035
Se2 0.00031 0.00046 0.00001
Se3 -0.00059 0.00052 0.00021
Se4 -0.00029 -0.00037 -0.00013
Se5 -0.00041 -0.00012 -0.00069
Se6 -0.00020 -0.00029 0.00002
Se7 0.00021 0.00002 0.00007
Se8 0.00022 0.00003 0.00003

Cl1 moved by 0.00000 0.01500 -0.00001; energy -56329.359989
Si1 0.00002 0.00008 -0.00021
Si2 -0.00055 -0.00019 0.00033
Si3 0.00043 -0.00207 -0.00011
Si4 -0.00049 0.02281 0.00114
Si5 -0.00081 0.00003 -0.00060
Si6 0.00061 -0.00077 -0.00014
Cl1 0.00063 -0.02895 -0.00156
Cl2 0.00027 0.00167 -0.00025
Cl3 -0.00468 0.00374 0.01627
Cl4 -0.00037 0.00262 -0.00033
Cl5 0.00016 0.00152 0.00016
Cl6 0.00029 -0.00482 0.00033
Cl7 0.00380 0.00288 -0.01509
Cl8 -0.00012 0.00012 0.00020
Se1 0.00078 -0.00051 0.00010
Se2 0.00042 0.00072 -0.00020
Se3 -0.00049 0.00058 0.00015
Se4 -0.00037 -0.00009 0.00006
Se5 -0.00023 -0.00020 0.00015
Se6 0.00015 0.00046 -0.00058
Se7 0.00012 0.00007 -0.00012
Se8 0.00042 0.00029 0.00029

Cl1 moved by 0.00000 -0.01500 0.00001; energy -56329.359987
Si1 0.00041 -0.00019 0.00060
Si2 -0.00054 0.00035 -0.00006
Si3 0.00001 0.00220 -0.00047
Si4 0.00001 -0.02296 -0.00214
Si5 0.00039 0.00006 0.00023
Si6 0.00049 0.00062 -0.00009
Cl1 -0.00016 0.02908 0.00248
Cl2 0.00018 -0.00186 0.00038
Cl3 0.00420 -0.00365 -0.01588
Cl4 -0.00004 -0.00272 -0.00020
Cl5 0.00024 -0.00157 -0.00037
Cl6 0.00006 0.00488 0.00007
Cl7 -0.00432 -0.00272 0.01510
Cl8 -0.00009 -0.00022 0.00027
Se1 0.00038 -0.00074 -0.00041
Se2 0.00017 0.00027 -0.00003
Se3 -0.00068 0.00068 0.00014
Se4 -0.00023 -0.00091 0.00014
Se5 -0.00030 -0.00001 0.00006
Se6 -0.00026 -0.00067 0.00046
Se7 -0.00003 0.00015 0.00022
Se8 0.00011 -0.00008 -0.00050

Cl1 moved by -0.00036 -0.00215 0.01484; energy -56329.358029
Si1 0.00058 0.00069 -0.00152
Si2 -0.00168 -0.00061 -0.00229
Si3 0.00061 -0.00016 0.00783
Si4 0.00972 -0.00065 0.24644
Si5 -0.00135 0.00159 -0.00306
Si6 -0.00014 -0.00145 -0.00252
Cl1 -0.01194 0.00173 -0.29645
Cl2 -0.00003 0.00097 -0.00152
Cl3 -0.00398 0.00929 0.01446
Cl4 -0.00072 -0.00017 -0.00146
Cl5 0.00001 -0.00093 -0.00141
Cl6 0.01115 0.00080 0.01416
Cl7 -0.00495 -0.00960 0.01855
Cl8 -0.00021 -0.00011 -0.00344
Se1 0.00098 -0.00128 0.00123
Se2 0.00069 0.00114 0.00143
Se3 -0.00039 0.00016 0.00152
Se4 0.00023 -0.00013 0.00176
Se5 0.00110 -0.00072 0.00141
Se6 0.00002 -0.00091 0.00353
Se7 -0.00009 0.00046 0.00040
Se8 0.00040 -0.00010 0.00097

Cl1 moved by 0.00036 0.00215 -0.01484; energy -56329.358133
Si1 -0.00015 -0.00080 0.00191
Si2 0.00060 0.00078 0.00255
Si3 -0.00015 0.00027 -0.00829
Si4 -0.00907 0.00111 -0.22701
Si5 0.00094 -0.00149 0.00268
Si6 0.00125 0.00129 0.00225
Cl1 0.01104 -0.00222 0.27624
Cl2 0.00049 -0.00109 0.00162
Cl3 0.00350 -0.00897 -0.01399
Cl4 0.00029 0.00013 0.00093
Cl5 0.00038 0.00084 0.00118
Cl6 -0.01046 -0.00071 -0.01336
Cl7 0.00433 0.00944 -0.01815
Cl8 0.00000 0.00001 0.00387
Se1 0.00018 0.00002 -0.00155
Se2 -0.00010 -0.00015 -0.00167
Se3 -0.00078 0.00110 -0.00122
Se4 -0.00083 -0.00087 -0.00155
Se5 -0.00167 0.00050 -0.00122
Se6 -0.00011 0.00074 -0.00373
Se7 0.00018 -0.00025 -0.00032
Se8 0.00014 0.00031 -0.00118

Cl2 moved by 0.01500 0.00000 -0.00001; energy -56329.359578
Si1 0.00068 -0.00072 0.00069
Si2 -0.00061 0.00012 0.00042
Si3 0.06618 0.07689 -0.03578
Si4 0.00000 -0.00135 0.00080
Si5 -0.00107 -0.00033 -0.00057
Si6 0.00134 -0.00024 0.00060
Cl1 0.00183 0.00013 -0.00044
Cl2 -0.08371 -0.09378 0.04155
Cl3 -0.00040 0.00065 0.00008
Cl4 0.02074 0.01570 -0.00220
Cl5 -0.00349 -0.00303 -0.00053
Cl6 -0.00003 -0.00025 -0.00027
Cl7 0.00090 0.00084 0.00094
Cl8 -0.00287 0.00404 -0.00398
Se1 0.00068 -0.00054 -0.00077
Se2 0.00017 0.00049 -0.00009
Se3 -0.00066 0.00079 -0.00022
Se4 0.00013 -0.00031 0.00061
Se5 0.00005 0.00057 -0.00008
Se6 -0.00007 -0.00006 -0.00033
Se7 -0.00002 0.00013 -0.00023
Se8 0.00023 0.00027 -0.00020

Cl2 moved by -0.01500 0.00000 0.00001; energy -56329.359569
Si1 -0.00025 0.00060 -0.00029
Si2 -0.00048 0.00004 -0.00017
Si3 -0.06595 -0.07963 0.03651
Si4 -0.00048 0.00120 -0.00024
Si5 0.00063 0.00043 0.00018
Si6 -0.00023 0.00010 -0.00086
Cl1 -0.00161 0.00004 -0.00001
Cl2 0.08467 0.09665 -0.04269
Cl3 0.00000 -0.00056 0.00013
Cl4 -0.02159 -0.01621 0.00173
Cl5 0.00392 0.00310 0.00030
Cl6 0.00047 0.00031 0.00079
Cl7 -0.00132 -0.00065 -0.00104
Cl8 0.00276 -0.00409 0.00438
Se1 0.00049 -0.00071 0.00046
Se2 0.00043 0.00050 -0.00014
Se3 -0.00051 0.00048 0.00052
Se4 -0.00075 -0.00069 -0.00040
Se5 -0.00058 -0.00078 0.00030
Se6 -0.00002 -0.00017 0.00023
Se7 0.00011 0.00010 0.00033
Se8 0.00030 -0.00005 -0.00001

Cl2 moved by 0.00000 0.01500 -0.00001; energy -56329.358738
Si1 0.00051 -0.00043 0.00053
Si2 -0.00078 0.00064 0.00163
Si3 0.07396 0.15819 -0.06040
Si4 0.00060 -0.00289 -0.00193
Si5 -0.00130 -0.00036 -0.00057
Si6 0.00093 -0.00108 0.00051
Cl1 0.00002 0.00184 0.00110
Cl2 -0.09167 -0.19398 0.07152
Cl3 -0.00083 0.00134 0.00066
Cl4 0.01015 0.00386 -0.00215
Cl5 0.00331 0.02530 -0.00242
Cl6 -0.00064 0.00123 0.00157
Cl7 0.00051 0.00066 0.00069
Cl8 0.00431 0.00278 -0.00886
Se1 0.00076 -0.00031 -0.00056
Se2 0.00027 0.00078 -0.00040
Se3 -0.00067 0.00186 0.00127
Se4 -0.00010 -0.00055 -0.00076
Se5 0.00073 0.00088 0.00006
Se6 0.00000 0.00006 -0.00053
Se7 0.00001 0.00003 -0.00057
Se8 -0.00008 0.00015 -0.00038

Cl2 moved by 0.00000 -0.01500 0.00001; energy -56329.358692
Si1 -0.00008 0.00033 -0.00016
Si2 -0.00031 -0.00047 -0.00138
Si3 -0.07997 -0.16711 0.06506
Si4 -0.00101 0.00277 0.00239
Si5 0.00087 0.00041 0.00019
Si6 0.00019 0.00093 -0.00076
Cl1 0.00020 -0.00169 -0.00149
Cl2 0.09876 0.20352 -0.07673
Cl3 0.00043 -0.00125 -0.00043
Cl4 -0.01066 -0.00386 0.00163
Cl5 -0.00298 -0.02624 0.00226
Cl6 0.00103 -0.00115 -0.00100
Cl7 -0.00097 -0.00053 -0.00081
Cl8 -0.00456 -0.00282 0.00938
Se1 0.00040 -0.00092 0.00026
Se2 0.00032 0.00021 0.00018
Se3 -0.00049 -0.00060 -0.00099
Se4 -0.00050 -0.00045 0.00100
Se5 -0.00125 -0.00106 0.00014
Se6 -0.00010 -0.00028 0.00044
Se7 0.00009 0.00019 0.00066
Se8 0.00061 0.00006 0.00018

Cl2 moved by -0.00036 -0.00215 0.01484; energy -56329.359514
Si1 -0.00083 0.00089 -0.00099
Si2 -0.00002 -0.00083 -0.00162
Si3 -0.04737 -0.08729 0.06076
Si4 0.00023 0.00070 0.00417
Si5 0.00019 -0.00043 0.00018
Si6 0.00061 0.00050 -0.00092
Cl1 -0.00034 -0.00052 -0.00201
Cl2 0.05847 0.10560 -0.07674
Cl3 -0.00009 -0.00066 -0.00059
Cl4 -0.00177 -0.00158 -0.00473
Cl5 -0.00065 -0.00214 -0.00431
Cl6 -0.00033 0.00082 0.00081
Cl7 0.00063 0.00072 0.00055
Cl8 -0.00865 -0.01569 0.01791
Se1 0.00048 -0.00041 0.00075
Se2 0.00024 0.00034 0.00036
Se3 -0.00067 0.00122 0.00171
Se4 0.00013 -0.00005 0.00221
Se5 -0.00089 -0.00111 0.00093
Se6 -0.00019 -0.00018 0.00023
Se7 0.00018 0.00017 0.00099
Se8 0.00060 -0.00007 0.00034

Cl2 moved by 0.00036 0.00215 -0.01484; energy -56329.359516
Si1 0.00126 -0.00101 0.00138
Si2 -0.00109 0.00100 0.00190
Si3 0.04594 0.08424 -0.06124
Si4 -0.00068 -0.00078 -0.00368
Si5 -0.00062 0.00054 -0.00058
Si6 0.00048 -0.00068 0.00067
Cl1 0.00055 0.00061 0.00160
Cl2 -0.05608 -0.10241 0.07648
Cl3 -0.00031 0.00074 0.00081
Cl4 0.00146 0.00161 0.00414
Cl5 0.00106 0.00220 0.00404
Cl6 0.00075 -0.00074 -0.00025
Cl7 -0.00106 -0.00056 -0.00063
Cl8 0.00821 0.01515 -0.01691
Se1 0.00069 -0.00085 -0.00107
Se2 0.00036 0.00066 -0.00059
Se3 -0.00048 0.00001 -0.00146
Se4 -0.00076 -0.00095 -0.00206
Se5 0.00038 0.00093 -0.00075
Se6 0.00009 -0.00003 -0.00033
Se7 -0.00009 0.00005 -0.00089
Se8 -0.00007 0.00028 -0.00056

Cl3 moved by 0.01500 0.00000 -0.00001; energy -56329.359584
Si1 -0.00045 -0.00037 0.00083
Si2 0.00042 0.00036 0.00101
Si3 0.00044 0.00145 0.00030
Si4 0.06475 -0.07953 -0.03402
Si5 0.00033 0.00010 0.00047
Si6 0.00033 -0.00021 -0.00018
Cl1 -0.00276 -0.00437 -0.00469
Cl2 0.00003 -0.00070 0.00008
Cl3 -0.08274 0.09672 0.03949
Cl4 -0.00044 0.00018 -0.00074
Cl5 0.00148 -0.00098 0.00106
Cl6 0.02105 -0.01617 -0.00116
Cl7 -0.00394 0.00331 -0.00055
Cl8 0.00105 -0.00007 0.00006
Se1 0.00005 -0.00041 -0.00110
Se2 0.00026 0.00058 -0.00040
Se3 -0.00058 0.00060 0.00001
Se4 -0.00047 -0.00056 0.00010
Se5 -0.00013 0.00013 -0.00018
Se6 -0.00018 -0.00005 -0.00020
Se7 0.00113 0.00024 0.00104
Se8 0.00037 -0.00024 -0.00123

Cl3 moved by -0.01500 0.00000 0.00001; energy -56329.359592
Si1 0.00090 0.00027 -0.00046
Si2 -0.00155 -0.00019 -0.00076
Si3 0.00004 -0.00134 -0.00086
Si4 -0.06502 0.07660 0.03342
Si5 -0.00075 0.00001 -0.00086
Si6 0.00077 0.00005 -0.00008
Cl1 0.00287 0.00453 0.00430
Cl2 0.00042 0.00055 0.00005
Cl3 0.08188 -0.09369 -0.03816
Cl4 0.00001 -0.00025 0.00022
Cl5 -0.00113 0.00093 -0.00131
Cl6 -0.02022 0.01578 0.00165
Cl7 0.00347 -0.00300 0.00043
Cl8 -0.00126 0.00002 0.00039
Se1 0.00112 -0.00084 0.00079
Se2 0.00034 0.00041 0.00018
Se3 -0.00060 0.00066 0.00029
Se4 -0.00013 -0.00043 0.00012
Se5 -0.00041 -0.00034 0.00040
Se6 0.00008 -0.00017 0.00011
Se7 -0.00102 -0.00001 -0.00090
Se8 0.00018 0.00046 0.00104

Cl3 moved by 0.00000 0.01500 -0.00001; energy -56329.358690
Si1 -0.00037 0.00036 -0.00113
Si2 -0.00125 -0.00112 -0.00102
Si3 -0.00056 -0.00320 0.00124
Si4 -0.07474 0.16346 0.05777
Si5 -0.00050 0.00024 -0.00089
Si6 0.00052 -0.00009 -0.00006
Cl1 -0.00449 0.00377 0.00937
Cl2 0.00084 0.00122 -0.00045
Cl3 0.09168 -0.20040 -0.06811
Cl4 0.00057 0.00125 -0.00145
Cl5 -0.00075 0.00089 -0.00084
Cl6 -0.01014 0.00409 0.00202
Cl7 -0.00326 0.02543 0.00140
Cl8 0.00004 0.00152 -0.00046
Se1 0.00115 0.00031 -0.00099
Se2 0.00061 0.00057 0.00017
Se3 -0.00022 0.00040 0.00035
Se4 -0.00005 -0.00016 0.00042
Se5 -0.00036 -0.00030 0.00017
Se6 0.00015 -0.00021 0.00031
Se7 0.00067 0.00052 0.00008
Se8 0.00048 0.00146 0.00209

Cl3 moved by 0.00000 -0.01500 0.00001; energy -56329.358638
Si1 0.00079 -0.00042 0.00151
Si2 0.00013 0.00129 0.00126
Si3 0.00097 0.00333 -0.00169
Si4 0.08091 -0.17318 -0.06231
Si5 0.00010 -0.00014 0.00054
Si6 0.00057 -0.00008 -0.00020
Cl1 0.00475 -0.00362 -0.00991
Cl2 -0.00037 -0.00136 0.00056
Cl3 -0.09889 0.21073 0.07352
Cl4 -0.00095 -0.00129 0.00087
Cl5 0.00116 -0.00100 0.00061
Cl6 0.01065 -0.00398 -0.00150
Cl7 0.00288 -0.02613 -0.00155
Cl8 -0.00025 -0.00158 0.00087
Se1 0.00000 -0.00158 0.00068
Se2 -0.00001 0.00042 -0.00039
Se3 -0.00094 0.00084 -0.00006
Se4 -0.00054 -0.00084 -0.00019
Se5 -0.00017 0.00009 0.00004
Se6 -0.00025 -0.00001 -0.00041
Se7 -0.00058 -0.00030 0.00002
Se8 0.00005 -0.00122 -0.00225

Cl3 moved by -0.00036 -0.00215 0.01484; energy -56329.359848
Si1 -0.00032 -0.00061 0.00052
Si2 -0.00025 -0.00028 -0.00057
Si3 0.00090 0.00002 0.00278
Si4 -0.02277 0.03558 0.04067
Si5 -0.00150 0.00032 -0.00163
Si6 0.00078 -0.00014 -0.00063
Cl1 -0.00701 0.01537 0.01467
Cl2 0.00012 0.00029 -0.00049
Cl3 0.02658 -0.04278 -0.05387
Cl4 -0.00085 -0.00103 0.00049
Cl5 0.00145 -0.00086 0.00091
Cl6 0.00170 0.00049 -0.00458
Cl7 -0.00012 -0.00595 -0.00480
Cl8 -0.00056 -0.00001 -0.00096
Se1 0.00063 -0.00200 0.00373
Se2 0.00031 0.00062 0.00020
Se3 -0.00030 0.00086 0.00070
Se4 -0.00025 -0.00044 0.00050
Se5 -0.00040 -0.00057 0.00061
Se6 0.00019 -0.00014 0.00026
Se7 0.00156 0.00033 0.00104
Se8 0.00010 0.00094 0.00046

Cl3 moved by 0.00036 0.00215 -0.01484; energy -56329.359848
Si1 0.00072 0.00050 -0.00011
Si2 -0.00084 0.00043 0.00082
Si3 -0.00045 0.00013 -0.00328
Si4 0.02223 -0.03564 -0.03933
Si5 0.00104 -0.00022 0.00123
Si6 0.00032 -0.00002 0.00037
Cl1 0.00736 -0.01560 -0.01546
Cl2 0.00033 -0.00045 0.00061
Cl3 -0.02684 0.04290 0.05351
Cl4 0.00044 0.00101 -0.00107
Cl5 -0.00111 0.00079 -0.00119
Cl6 -0.00140 -0.00032 0.00513
Cl7 -0.00036 0.00622 0.00465
Cl8 0.00035 -0.00010 0.00138
Se1 0.00052 0.00068 -0.00388
Se2 0.00029 0.00037 -0.00043
Se3 -0.00086 0.00040 -0.00039
Se4 -0.00035 -0.00055 -0.00027
Se5 -0.00014 0.00034 -0.00039
Se6 -0.00029 -0.00008 -0.00035
Se7 -0.00141 -0.00010 -0.00090
Se8 0.00043 -0.00071 -0.00065

Cl4 moved by 0.01500 0.00000 -0.00001; energy -56329.358159
Si1 0.00064 0.00032 -0.00062
Si2 -0.00127 -0.00052 -0.00067
Si3 0.22504 -0.00025 0.06256
Si4 0.00206 -0.00002 0.00119
Si5 -0.00122 -0.00057 -0.00077
Si6 0.00182 -0.00045 0.00010
Cl1 0.00020 -0.00012 -0.00075
Cl2 0.02157 0.01051 0.00046
Cl3 -0.00042 0.00080 -0.00044
Cl4 -0.27568 0.00057 -0.07385
Cl5 0.02101 -0.01061 0.00046
Cl6 -0.00087 0.00004 0.00005
Cl7 -0.00047 -0.00075 -0.00074
Cl8 0.00773 0.00007 0.01143
Se1 0.00056 -0.00061 -0.00011
Se2 0.00025 0.00059 0.00068
Se3 -0.00108 0.00043 0.00114
Se4 0.00023 0.00006 -0.00017
Se5 -0.00044 0.00008 -0.00003
Se6 -0.00035 0.00012 -0.00049
Se7 0.00014 0.00026 0.00068
Se8 0.00056 0.00006 -0.00011

Cl4 moved by -0.01500 0.00000 0.00001; energy -56329.358253
Si1 -0.00022 -0.00043 0.00103
Si2 0.00018 0.00067 0.00090
Si3 -0.20783 0.00032 -0.05720
Si4 -0.00251 -0.00011 -0.00063
Si5 0.00076 0.00069 0.00039
Si6 -0.00069 0.00029 -0.00034
Cl1 0.00001 0.00021 0.00031
Cl2 -0.02076 -0.01032 -0.00032
Cl3 0.00003 -0.00072 0.00065
Cl4 0.25777 -0.00060 0.06718
Cl5 -0.02026 0.01019 -0.00066
Cl6 0.00129 0.00002 0.00048
Cl7 0.00003 0.00092 0.00061
Cl8 -0.00791 -0.00017 -0.01081
Se1 0.00061 -0.00065 -0.00019
Se2 0.00034 0.00041 -0.00089
Se3 -0.00008 0.00084 -0.00084
Se4 -0.00084 -0.00105 0.00040
Se5 -0.00009 -0.00030 0.00024
Se6 0.00025 -0.00033 0.00040
Se7 -0.00005 -0.00003 -0.00058
Se8 -0.00002 0.00016 -0.00010

Cl4 moved by 0.00000 0.01500 -0.00001; energy -56329.359985
Si1 0.00016 -0.00003 0.00015
Si2 -0.00052 0.00021 0.00040
Si3 -0.00101 0.02134 -0.00066
Si4 -0.00019 -0.00194 -0.00002
Si5 -0.00049 0.00020 -0.00032
Si6 0.00068 -0.00073 -0.00014
Cl1 0.00002 0.00274 0.00002
Cl2 0.01625 0.00378 -0.00062
Cl3 0.00001 0.00130 -0.00072
Cl4 0.00107 -0.02934 -0.00055
Cl5 -0.01570 0.00399 0.00049
Cl6 0.00022 0.00012 0.00028
Cl7 -0.00051 0.00128 0.00091
Cl8 -0.00001 -0.00491 0.00023
Se1 0.00066 -0.00068 -0.00014
Se2 0.00034 0.00089 -0.00015
Se3 -0.00048 0.00071 0.00027
Se4 -0.00010 -0.00018 -0.00047
Se5 -0.00018 -0.00009 0.00028
Se6 -0.00049 0.00115 0.00082
Se7 0.00006 0.00010 0.00007
Se8 0.00022 0.00009 -0.00014

Cl4 moved by 0.00000 -0.01500 0.00001; energy -56329.359986
Si1 0.00026 -0.00008 0.00025
Si2 -0.00056 -0.00004 -0.00014
Si3 0.00002 -0.02119 -0.00030
Si4 -0.00026 0.00181 0.00055
Si5 0.00007 -0.00008 -0.00006
Si6 0.00040 0.00057 -0.00012
Cl1 0.00018 -0.00260 -0.00046
Cl2 -0.01565 -0.00394 0.00071
Cl3 -0.00042 -0.00124 0.00096
Cl4 -0.00021 0.02925 0.00060
Cl5 0.01625 -0.00408 -0.00074
Cl6 0.00020 -0.00006 0.00025
Cl7 0.00005 -0.00110 -0.00101
Cl8 -0.00030 0.00480 0.00013
Se1 0.00051 -0.00058 -0.00017
Se2 0.00026 0.00010 -0.00008
Se3 -0.00068 0.00055 0.00003
Se4 -0.00050 -0.00081 0.00068
Se5 -0.00035 -0.00013 -0.00007
Se6 0.00041 -0.00140 -0.00095
Se7 0.00004 0.00012 0.00002
Se8 0.00031 0.00013 -0.00007

Cl4 moved by -0.00036 -0.00215 0.01484; energy -56329.359839
Si1 0.00011 0.00030 -0.00037
Si2 -0.00118 -0.00097 -0.00096
Si3 0.05171 -0.00311 0.03973
Si4 -0.00006 0.00012 0.00294
Si5 -0.00091 0.00051 -0.00070
Si6 0.00134 -0.00030 -0.00010
Cl1 -0.00006 -0.00039 -0.00145
Cl2 -0.00458 -0.00278 -0.00459
Cl3 -0.00071 -0.00132 0.00087
Cl4 -0.06379 0.00349 -0.05011
Cl5 0.00053 0.00140 -0.00484
Cl6 0.00002 0.00003 -0.00005
Cl7 -0.00071 0.00121 0.00053
Cl8 0.01827 0.00079 0.01435
Se1 0.00072 -0.00083 0.00011
Se2 0.00025 0.00061 0.00095
Se3 -0.00011 0.00040 0.00052
Se4 -0.00054 -0.00064 0.00155
Se5 -0.00030 -0.00017 0.00015
Se6 -0.00070 0.00131 0.00106
Se7 0.00004 0.00034 0.00038
Se8 0.00066 0.00001 0.00004

Cl4 moved by 0.00036 0.00215 -0.01484; energy -56329.359844
Si1 0.00031 -0.00041 0.00075
Si2 0.00010 0.00115 0.00122
Si3 -0.05106 0.00335 -0.04106
Si4 -0.00037 -0.00026 -0.00241
Si5 0.00051 -0.00040 0.00032
Si6 -0.00028 0.00015 -0.00018
Cl1 0.00026 0.00050 0.00101
Cl2 0.00489 0.00257 0.00475
Cl3 0.00029 0.00137 -0.00060
Cl4 0.06308 -0.00368 0.05005
Cl5 -0.00029 -0.00141 0.00463
Cl6 0.00039 0.00003 0.00058
Cl7 0.00024 -0.00103 -0.00062
Cl8 -0.01808 -0.00087 -0.01355
Se1 0.00045 -0.00042 -0.00041
Se2 0.00036 0.00039 -0.00120
Se3 -0.00107 0.00086 -0.00022
Se4 -0.00005 -0.00033 -0.00139
Se5 -0.00023 -0.00004 0.00006
Se6 0.00062 -0.00158 -0.00119
Se7 0.00005 -0.00013 -0.00028
Se8 -0.00013 0.00021 -0.00025

Se1 moved by 0.01500 0.00000 -0.00001; energy -56329.359781
Si1 0.03093 -0.04211 -0.01707
Si2 -0.00012 0.00215 0.00459
Si3 0.00030 -0.00068 -0.00082
Si4 0.00101 -0.00085 -0.00124
Si5 0.01383 -0.00159 0.00261
Si6 -0.00128 0.00351 0.00417
Cl1 0.00001 0.00025 0.00020
Cl2 0.00033 0.00011 -0.00002
Cl3 -0.00073 0.00061 0.00023
Cl4 -0.00024 0.00005 -0.00012
Cl5 0.00021 0.00032 0.00023
Cl6 -0.00029 0.00013 0.00075
Cl7 -0.00029 -0.00001 -0.00018
Cl8 -0.00010 0.00005 0.00043
Se1 -0.05724 0.05309 0.00930
Se2 0.00391 0.00006 -0.00230
Se3 -0.00458 -0.00402 -0.00319
Se4 -0.00019 -0.00107 -0.00082
Se5 -0.00232 0.00084 -0.00136
Se6 0.00446 -0.00285 0.00900
Se7 0.01102 -0.00973 -0.00383
Se8 0.00137 0.00177 -0.00055

Se1 moved by -0.01500 0.00000 0.00001; energy -56329.359765
Si1 -0.03026 0.04290 0.01754
Si2 -0.00103 -0.00205 -0.00440
Si3 0.00014 0.00080 0.00031
Si4 -0.00148 0.00072 0.00179
Si5 -0.01427 0.00163 -0.00389
Si6 0.00235 -0.00365 -0.00437
Cl1 0.00020 -0.00015 -0.00066
Cl2 0.00013 -0.00026 0.00014
Cl3 0.00034 -0.00054 -0.00002
Cl4 -0.00018 -0.00010 -0.00041
Cl5 0.00019 -0.00040 -0.00044
Cl6 0.00071 -0.00007 -0.00022
Cl7 -0.00014 0.00018 0.00004
Cl8 -0.00011 -0.00015 0.00001
Se1 0.05818 -0.05533 -0.00889
Se2 -0.00331 0.00087 0.00208
Se3 0.00347 0.00525 0.00345
Se4 -0.00041 0.00008 0.00104
Se5 0.00178 -0.00104 0.00153
Se6 -0.00447 0.00261 -0.00898
Se7 -0.01099 0.01027 0.00397
Se8 -0.00084 -0.00155 0.00037

Se1 moved by 0.00000 0.01500 -0.00001; energy -56329.359004
Si1 -0.04363 0.11216 0.04039
Si2 -0.00631 -0.00507 -0.00486
Si3 -0.00001 0.00021 0.00025
Si4 -0.00035 -0.00143 0.00108
Si5 -0.00235 0.01787 0.00767
Si6 -0.00370 -0.00287 -0.00275
Cl1 0.00012 0.00016 -0.00087
Cl2 0.00032 0.00023 0.00033
Cl3 0.00003 0.00098 -0.00113
Cl4 -0.00019 -0.00008 -0.00048
Cl5 0.00017 -0.00027 0.00009
Cl6 0.00000 0.00011 0.00004
Cl7 -0.00007 0.00130 0.00072
Cl8 0.00001 -0.00010 -0.00026
Se1 0.05678 -0.16075 -0.04487
Se2 0.00087 0.00709 0.00100
Se3 -0.00526 0.00486 0.01300
Se4 0.00024 0.00108 0.00125
Se5 0.00498 0.00346 -0.01062
Se6 -0.00207 -0.00061 -0.00349
Se7 -0.00045 0.00757 0.00312
Se8 0.00089 0.01409 0.00042

Se1 moved by 0.00000 -0.01500 0.00001; energy -56329.359057
Si1 0.04057 -0.10565 -0.03744
Si2 0.00519 0.00525 0.00511
Si3 0.00046 -0.00007 -0.00076
Si4 -0.00009 0.00133 -0.00050
Si5 0.00188 -0.01780 -0.00887
Si6 0.00480 0.00263 0.00245
Cl1 0.00009 -0.00006 0.00040
Cl2 0.00014 -0.00038 -0.00021
Cl3 -0.00040 -0.00090 0.00129
Cl4 -0.00023 0.00002 -0.00005
Cl5 0.00023 0.00018 -0.00031
Cl6 0.00041 -0.00005 0.00049
Cl7 -0.00038 -0.00115 -0.00087
Cl8 -0.00022 0.00000 0.00071
Se1 -0.05175 0.15264 0.04270
Se2 -0.00021 -0.00617 -0.00119
Se3 0.00399 -0.00354 -0.01253
Se4 -0.00084 -0.00207 -0.00100
Se5 -0.00558 -0.00371 0.01092
Se6 0.00192 0.00047 0.00332
Se7 0.00051 -0.00728 -0.00301
Se8 -0.00045 -0.01367 -0.00066

Se1 moved by -0.00036 -0.00215 0.01484; energy -56329.358663
Si1 -0.01084 0.02572 0.03705
Si2 0.00402 0.00361 0.00752
Si3 0.00101 0.00027 -0.00333
Si4 -0.00103 -0.00116 -0.00194
Si5 0.00380 0.00282 0.15160
Si6 0.00325 0.00460 0.00790
Cl1 0.00030 0.00029 0.00129
Cl2 -0.00040 -0.00053 0.00086
Cl3 -0.00113 -0.00090 0.00386
Cl4 -0.00017 -0.00001 0.00003
Cl5 0.00007 0.00018 0.00042
Cl6 0.00121 0.00014 0.00069
Cl7 -0.00061 0.00101 0.00155
Cl8 -0.00018 -0.00004 0.00166
Se1 0.00243 -0.02267 -0.21284
Se2 -0.00194 -0.00158 -0.00415
Se3 -0.00313 0.01292 0.01327
Se4 -0.00127 -0.00188 -0.00377
Se5 -0.00162 -0.00508 0.00589
Se6 0.00511 -0.00306 0.00480
Se7 0.00092 -0.00531 -0.00732
Se8 0.00020 -0.00934 -0.00504

Se1 moved by 0.00036 0.00215 -0.01484; energy -56329.358716
Si1 0.01151 -0.02606 -0.03709
Si2 -0.00508 -0.00334 -0.00715
Si3 -0.00057 -0.00014 0.00279
Si4 0.00064 0.00104 0.00244
Si5 -0.00338 -0.00291 -0.14169
Si6 -0.00219 -0.00477 -0.00816
Cl1 -0.00010 -0.00018 -0.00174
Cl2 0.00085 0.00037 -0.00073
Cl3 0.00077 0.00105 -0.00381
Cl4 -0.00025 -0.00005 -0.00056
Cl5 0.00033 -0.00027 -0.00064
Cl6 -0.00083 -0.00008 -0.00017
Cl7 0.00017 -0.00088 -0.00171
Cl8 -0.00002 -0.00006 -0.00121
Se1 -0.00259 0.02182 0.20224
Se2 0.00259 0.00256 0.00390
Se3 0.00192 -0.01137 -0.01262
Se4 0.00067 0.00086 0.00400
Se5 0.00111 0.00474 -0.00553
Se6 -0.00511 0.00283 -0.00479
Se7 -0.00079 0.00533 0.00736
Se8 0.00036 0.00951 0.00484

Se2 moved by 0.01500 0.00000 -0.00001; energy -56329.359764
Si1 0.00050 -0.00182 0.00452
Si2 0.03129 0.04323 -0.01819
Si3 0.00059 -0.00010 -0.00094
Si4 -0.00066 -0.00096 0.00019
Si5 -0.00193 -0.00344 0.00417
Si6 0.01456 0.00156 0.00120
Cl1 0.00009 0.00017 0.00019
Cl2 0.00010 -0.00010 -0.00001
Cl3 -0.00024 0.00035 0.00016
Cl4 -0.00026 0.00001 -0.00032
Cl5 0.00003 0.00020 -0.00003
Cl6 0.00074 0.00024 0.00005
Cl7 0.00020 0.00028 0.00041
Cl8 -0.00012 -0.00012 0.00074
Se1 0.00420 -0.00005 -0.00227
Se2 -0.05913 -0.05444 0.01115
Se3 -0.00047 0.00117 -0.00075
Se4 -0.00394 0.00450 -0.00346
Se5 0.00402 0.00251 0.00899
Se6 -0.00208 -0.00111 -0.00165
Se7 0.00112 -0.00158 -0.00039
Se8 0.01140 0.00950 -0.00379

Se2 moved by -0.01500 0.00000 0.00001; energy -56329.359757
Si1 -0.00015 0.00177 -0.00420
Si2 -0.03215 -0.04406 0.01857
Si3 -0.00013 0.00022 0.00044
Si4 0.00026 0.00084 0.00037
Si5 0.00150 0.00353 -0.00450
Si6 -0.01349 -0.00167 -0.00235
Cl1 0.00011 -0.00007 -0.00064
Cl2 0.00036 -0.00005 0.00013
Cl3 -0.00016 -0.00027 0.00005
Cl4 -0.00017 -0.00007 -0.00022
Cl5 0.00037 -0.00029 -0.00019
Cl6 -0.00034 -0.00017 0.00046
Cl7 -0.00067 -0.00012 -0.00056
Cl8 -0.00009 0.00002 -0.00031
Se1 -0.00302 -0.00114 0.00197
Se2 0.05950 0.05654 -0.01070
Se3 -0.00069 0.00009 0.00104
Se4 0.00340 -0.00548 0.00365
Se5 -0.00446 -0.00270 -0.00867
Se6 0.00197 0.00088 0.00151
Se7 -0.00102 0.00181 0.00053
Se8 -0.01092 -0.00960 0.00362

Se2 moved by 0.00000 0.01500 -0.00001; energy -56329.359067
Si1 0.00603 -0.00509 0.00510
Si2 0.04052 0.10506 -0.03786
Si3 0.00024 -0.00087 -0.00050
Si4 -0.00087 -0.00034 -0.00124
Si5 0.00425 -0.00261 0.00254
Si6 0.00265 0.01765 -0.00807
Cl1 0.00014 0.00028 0.00045
Cl2 0.00023 0.00021 -0.00006
Cl3 -0.00011 0.00012 0.00025
Cl4 -0.00012 0.00036 -0.00010
Cl5 0.00014 0.00029 -0.00001
Cl6 0.00076 0.00035 0.00016
Cl7 -0.00004 0.00004 0.00038
Cl8 -0.00023 0.00036 0.00064
Se1 0.00021 0.00604 -0.00127
Se2 -0.05322 -0.15117 0.04261
Se3 -0.00116 0.00220 -0.00101
Se4 0.00464 0.00296 -0.01253
Se5 0.00177 -0.00062 0.00361
Se6 -0.00574 0.00353 0.01050
Se7 -0.00045 0.01413 -0.00059
Se8 0.00038 0.00713 -0.00298

Se2 moved by 0.00000 -0.01500 0.00001; energy -56329.359019
Si1 -0.00562 0.00497 -0.00471
Si2 -0.04515 -0.11137 0.04069
Si3 0.00020 0.00100 0.00001
Si4 0.00043 0.00019 0.00181
Si5 -0.00467 0.00280 -0.00298
Si6 -0.00161 -0.01776 0.00703
Cl1 0.00007 -0.00017 -0.00092
Cl2 0.00023 -0.00036 0.00018
Cl3 -0.00029 -0.00003 -0.00003
Cl4 -0.00030 -0.00042 -0.00044
Cl5 0.00027 -0.00038 -0.00022
Cl6 -0.00035 -0.00028 0.00036
Cl7 -0.00041 0.00014 -0.00052
Cl8 0.00002 -0.00046 -0.00022
Se1 0.00102 -0.00722 0.00101
Se2 0.05773 0.15881 -0.04477
Se3 -0.00001 -0.00095 0.00133
Se4 -0.00534 -0.00400 0.01291
Se5 -0.00235 0.00033 -0.00347
Se6 0.00557 -0.00372 -0.01050
Se7 0.00045 -0.01412 0.00067
Se8 0.00011 -0.00698 0.00278

Se2 moved by -0.00036 -0.00215 0.01484; energy -56329.358497
Si1 0.00314 -0.00226 0.00644
Si2 -0.02488 -0.05788 0.04938
Si3 -0.00081 0.00047 -0.00345
Si4 0.00100 0.00055 -0.00246
Si5 0.00166 -0.00363 0.00711
Si6 0.00149 -0.00622 0.15155
Cl1 -0.00003 -0.00006 0.00120
Cl2 0.00026 -0.00040 0.00052
Cl3 -0.00050 0.00030 0.00043
Cl4 0.00056 -0.00012 0.00080
Cl5 0.00021 0.00020 0.00030
Cl6 -0.00015 -0.00058 0.00164
Cl7 0.00022 -0.00078 0.00184
Cl8 0.00015 -0.00015 0.00179
Se1 -0.00159 -0.00050 -0.00386
Se2 0.02025 0.06740 -0.22154
Se3 -0.00143 0.00151 -0.00340
Se4 -0.00450 -0.01389 0.01712
Se5 0.00396 0.00278 0.00367
Se6 -0.00020 0.00414 0.00289
Se7 0.00015 0.00560 -0.00519
Se8 0.00107 0.00352 -0.00678

Se2 moved by 0.00036 0.00215 -0.01484; energy -56329.358554
Si1 -0.00266 0.00204 -0.00593
Si2 0.02327 0.05676 -0.04932
Si3 0.00125 -0.00034 0.00294
Si4 -0.00148 -0.00071 0.00300
Si5 -0.00213 0.00377 -0.00753
Si6 0.00031 0.00671 -0.14189
Cl1 0.00024 0.00017 -0.00165
Cl2 0.00020 0.00025 -0.00040
Cl3 0.00010 -0.00021 -0.00022
Cl4 -0.00098 0.00006 -0.00133
Cl5 0.00020 -0.00030 -0.00053
Cl6 0.00059 0.00066 -0.00116
Cl7 -0.00070 0.00096 -0.00205
Cl8 -0.00035 0.00005 -0.00137
Se1 0.00281 -0.00073 0.00355
Se2 -0.01989 -0.06579 0.21106
Se3 0.00026 -0.00023 0.00372
Se4 0.00377 0.01250 -0.01633
Se5 -0.00442 -0.00299 -0.00339
Se6 0.00015 -0.00429 -0.00296
Se7 -0.00003 -0.00524 0.00529
Se8 -0.00050 -0.00309 0.00649

Se5 moved by 0.01500 0.00000 -0.00001; energy -56329.358899
Si1 0.00227 -0.00228 -0.00120
Si2 -0.00182 -0.00297 -0.00033
Si3 0.00019 -0.00112 -0.00086
Si4 -0.00009 0.00048 -0.00050
Si5 0.02314 0.02358 -0.01818
Si6 0.10194 -0.00476 0.04358
Cl1 0.00025 0.00009 0.00120
Cl2 0.00054 0.00090 -0.00042
Cl3 -0.00006 -0.00005 -0.00003
Cl4 -0.00038 0.00005 -0.00029
Cl5 0.00031 0.00016 -0.00025
Cl6 0.00050 -0.00001 0.00067
Cl7 -0.00026 -0.00026 0.00022
Cl8 -0.00005 0.00010 0.00037
Se1 -0.00148 0.00463 -0.00080
Se2 0.00449 0.00254 0.00447
Se3 0.00047 0.00132 0.00020
Se4 0.01078 -0.00050 0.00119
Se5 -0.17270 -0.03040 -0.03269
Se6 0.03140 0.00617 0.00373
Se7 -0.00025 0.00107 0.00056
Se8 0.00082 0.00127 -0.00064

Se5 moved by -0.01500 0.00000 0.00001; energy -56329.358871
Si1 -0.00190 0.00218 0.00161
Si2 0.00081 0.00316 0.00061
Si3 0.00024 0.00128 0.00033
Si4 -0.00034 -0.00062 0.00104
Si5 -0.02327 -0.02214 0.01724
Si6 -0.10797 0.00473 -0.04751
Cl1 -0.00004 0.00002 -0.00161
Cl2 -0.00009 -0.00107 0.00055
Cl3 -0.00034 0.00014 0.00025
Cl4 -0.00003 -0.00011 -0.00024
Cl5 0.00011 -0.00026 0.00003
Cl6 -0.00008 0.00007 -0.00014
Cl7 -0.00019 0.00042 -0.00035
Cl8 -0.00015 -0.00021 0.00006
Se1 0.00262 -0.00594 0.00053
Se2 -0.00399 -0.00158 -0.00480
Se3 -0.00173 -0.00003 0.00011
Se4 -0.01154 -0.00078 -0.00099
Se5 0.17942 0.02882 0.03718
Se6 -0.03159 -0.00616 -0.00389
Se7 0.00035 -0.00086 -0.00047
Se8 -0.00031 -0.00104 0.00046

Se5 moved by 0.00000 0.01500 -0.00001; energy -56329.359150
Si1 0.00247 -0.00252 0.00655
Si2 -0.00101 -0.00152 -0.00461
Si3 -0.00028 -0.00033 -0.00012
Si4 -0.00058 0.00031 0.00151
Si5 0.03821 0.10127 -0.04812
Si6 -0.01718 0.01524 -0.01383
Cl1 0.00011 -0.00004 -0.00086
Cl2 0.00089 0.00087 -0.00079
Cl3 0.00004 -0.00015 -0.00038
Cl4 -0.00002 -0.00001 -0.00032
Cl5 -0.00015 0.00130 0.00093
Cl6 0.00016 0.00001 0.00016
Cl7 -0.00006 0.00012 -0.00023
Cl8 -0.00002 0.00013 0.00005
Se1 0.00154 0.00297 -0.00463
Se2 0.00293 0.00005 0.00282
Se3 0.00111 0.01469 -0.00737
Se4 0.00914 0.00652 0.00472
Se5 -0.03180 -0.14141 0.06517
Se6 -0.00601 -0.00225 -0.00149
Se7 -0.00093 0.00128 0.00007
Se8 0.00145 0.00350 0.00079

Se5 moved by 0.00000 -0.01500 0.00001; energy -56329.359176
Si1 -0.00204 0.00241 -0.00608
Si2 -0.00013 0.00162 0.00486
Si3 0.00073 0.00050 -0.00040
Si4 0.00014 -0.00043 -0.00100
Si5 -0.03540 -0.09676 0.04471
Si6 0.01893 -0.01568 0.01382
Cl1 0.00009 0.00015 0.00042
Cl2 -0.00046 -0.00107 0.00095
Cl3 -0.00043 0.00024 0.00059
Cl4 -0.00040 -0.00005 -0.00021
Cl5 0.00055 -0.00138 -0.00111
Cl6 0.00026 0.00005 0.00037
Cl7 -0.00039 0.00003 0.00011
Cl8 -0.00018 -0.00024 0.00041
Se1 -0.00033 -0.00420 0.00422
Se2 -0.00227 0.00100 -0.00300
Se3 -0.00220 -0.01306 0.00757
Se4 -0.00995 -0.00760 -0.00447
Se5 0.02731 0.13663 -0.06218
Se6 0.00603 0.00215 0.00145
Se7 0.00103 -0.00104 0.00003
Se8 -0.00086 -0.00326 -0.00106

Se5 moved by -0.00036 -0.00215 0.01484; energy -56329.359390
Si1 -0.00270 0.00414 0.00631
Si2 -0.00097 -0.00332 0.00960
Si3 0.00083 -0.00194 -0.00105
Si4 0.00033 -0.00007 -0.00120
Si5 -0.02438 -0.06208 0.04795
Si6 0.04943 -0.01011 0.04234
Cl1 0.00089 0.00011 0.00118
Cl2 -0.00007 -0.00029 0.00105
Cl3 -0.00052 0.00014 0.00068
Cl4 -0.00037 0.00014 -0.00019
Cl5 -0.00089 0.00193 0.00060
Cl6 0.00021 0.00000 0.00041
Cl7 -0.00034 -0.00020 0.00036
Cl8 -0.00026 0.00031 0.00138
Se1 -0.00089 -0.01181 0.00451
Se2 0.00849 0.00400 0.00354
Se3 -0.00130 -0.00085 -0.00361
Se4 -0.00558 -0.00435 -0.00777
Se5 -0.02651 0.08244 -0.09868
Se6 0.00430 0.00147 -0.00490
Se7 0.00079 -0.00013 -0.00137
Se8 -0.00046 0.00050 -0.00114

Se5 moved by 0.00036 0.00215 -0.01484; energy -56329.359385
Si1 0.00313 -0.00429 -0.00599
Si2 -0.00012 0.00347 -0.00934
Si3 -0.00037 0.00204 0.00054
Si4 -0.00077 -0.00005 0.00174
Si5 0.02497 0.06418 -0.04833
Si6 -0.04925 0.00987 -0.04214
Cl1 -0.00065 -0.00001 -0.00161
Cl2 0.00051 0.00011 -0.00089
Cl3 0.00013 -0.00006 -0.00047
Cl4 -0.00006 -0.00020 -0.00034
Cl5 0.00126 -0.00197 -0.00080
Cl6 0.00021 0.00006 0.00012
Cl7 -0.00011 0.00035 -0.00049
Cl8 0.00005 -0.00041 -0.00092
Se1 0.00213 0.01078 -0.00504
Se2 -0.00804 -0.00305 -0.00390
Se3 0.00015 0.00209 0.00399
Se4 0.00502 0.00339 0.00787
Se5 0.02577 -0.08466 0.09881
Se6 -0.00426 -0.00170 0.00479
Se7 -0.00069 0.00035 0.00147
Se8 0.00099 -0.00030 0.00089

Se6 moved by 0.01500 0.00000 -0.00001; energy -56329.358880
Si1 -0.00118 0.00296 -0.00030
Si2 0.00165 0.00240 -0.00150
Si3 0.00088 -0.00032 0.00011
Si4 -0.00029 -0.00014 -0.00072
Si5 0.10378 0.00525 0.04331
Si6 0.02395 -0.02385 -0.01823
Cl1 0.00026 0.00026 -0.00014
Cl2 0.00020 -0.00003 -0.00007
Cl3 -0.00033 0.00024 0.00037
Cl4 -0.00050 -0.00048 -0.00101
Cl5 0.00129 0.00060 0.00154
Cl6 0.00030 0.00004 0.00026
Cl7 -0.00029 0.00005 0.00006
Cl8 -0.00026 0.00002 0.00010
Se1 0.00500 -0.00260 0.00478
Se2 -0.00174 -0.00513 -0.00114
Se3 0.01034 0.00029 0.00120
Se4 0.00073 -0.00096 0.00017
Se5 0.03119 -0.00624 0.00429
Se6 -0.17552 0.02954 -0.03301
Se7 0.00057 -0.00102 -0.00055
Se8 -0.00002 -0.00086 0.00049

Se6 moved by -0.01500 0.00000 0.00001; energy -56329.358844
Si1 0.00167 -0.00310 0.00072
Si2 -0.00280 -0.00224 0.00178
Si3 -0.00043 0.00045 -0.00064
Si4 -0.00014 0.00003 0.00129
Si5 -0.11152 -0.00531 -0.04735
Si6 -0.02256 0.02235 0.01743
Cl1 -0.00006 -0.00016 -0.00034
Cl2 0.00025 -0.00013 0.00020
Cl3 -0.00007 -0.00016 -0.00017
Cl4 0.00009 0.00042 0.00047
Cl5 -0.00086 -0.00066 -0.00170
Cl6 0.00011 0.00002 0.00027
Cl7 -0.00016 0.00012 -0.00020
Cl8 0.00005 -0.00013 0.00036
Se1 -0.00393 0.00137 -0.00519
Se2 0.00231 0.00618 0.00095
Se3 -0.01168 0.00125 -0.00092
Se4 -0.00141 -0.00007 0.00007
Se5 -0.03181 0.00579 -0.00413
Se6 0.18287 -0.02836 0.03715
Se7 -0.00050 0.00123 0.00068
Se8 0.00057 0.00110 -0.00071

Se6 moved by 0.00000 0.01500 -0.00001; energy -56329.359149
Si1 0.00072 -0.00152 0.00494
Si2 -0.00274 -0.00242 -0.00623
Si3 -0.00015 -0.00047 -0.00060
Si4 -0.00033 0.00019 -0.00052
Si5 0.01921 0.01584 0.01373
Si6 -0.03523 0.09912 0.04465
Cl1 0.00027 0.00062 -0.00097
Cl2 0.00029 0.00010 0.00001
Cl3 -0.00014 -0.00006 0.00006
Cl4 0.00002 0.00127 0.00141
Cl5 0.00032 0.00037 0.00017
Cl6 0.00035 0.00002 0.00050
Cl7 -0.00021 0.00000 -0.00001
Cl8 -0.00001 -0.00009 0.00058
Se1 -0.00212 -0.00120 -0.00325
Se2 -0.00068 0.00410 0.00459
Se3 -0.01069 0.00809 -0.00438
Se4 -0.00196 0.01344 0.00755
Se5 0.00596 -0.00236 0.00157
Se6 0.02695 -0.13997 -0.06254
Se7 -0.00105 0.00368 -0.00112
Se8 0.00123 0.00126 -0.00016

Se6 moved by 0.00000 -0.01500 0.00001; energy -56329.359130
Si1 -0.00034 0.00148 -0.00455
Si2 0.00166 0.00259 0.00656
Si3 0.00057 0.00058 0.00006
Si4 -0.00011 -0.00031 0.00108
Si5 -0.01895 -0.01543 -0.01387
Si6 0.03961 -0.10380 -0.04794
Cl1 -0.00008 -0.00052 0.00053
Cl2 0.00017 -0.00024 0.00011
Cl3 -0.00026 0.00014 0.00015
Cl4 -0.00043 -0.00129 -0.00188
Cl5 0.00008 -0.00045 -0.00038
Cl6 0.00006 0.00004 0.00002
Cl7 -0.00024 0.00016 -0.00012
Cl8 -0.00019 -0.00001 -0.00013
Se1 0.00335 -0.00012 0.00300
Se2 0.00131 -0.00315 -0.00493
Se3 0.00932 -0.00675 0.00470
Se4 0.00143 -0.01482 -0.00743
Se5 -0.00637 0.00203 -0.00130
Se6 -0.03110 0.14440 0.06521
Se7 0.00120 -0.00348 0.00115
Se8 -0.00070 -0.00106 -0.00005

Se6 moved by -0.00036 -0.00215 0.01484; energy -56329.359663
Si1 -0.00031 0.00375 0.00815
Si2 -0.00272 -0.00333 0.00811
Si3 0.00094 0.00124 -0.00069
Si4 -0.00086 -0.00064 -0.00214
Si5 0.04358 0.00538 0.03707
Si6 -0.01349 0.03444 0.03384
Cl1 -0.00001 -0.00057 0.00349
Cl2 -0.00006 -0.00058 0.00028
Cl3 -0.00036 0.00041 0.00046
Cl4 -0.00068 0.00069 0.00077
Cl5 0.00113 -0.00009 0.00082
Cl6 0.00081 0.00006 0.00058
Cl7 -0.00051 -0.00052 0.00078
Cl8 -0.00013 -0.00022 0.00051
Se1 0.00968 -0.00386 0.00461
Se2 -0.00105 0.01042 0.00355
Se3 -0.00327 0.00260 -0.00627
Se4 -0.00054 -0.00311 -0.00629
Se5 0.00193 -0.00111 -0.00518
Se6 -0.03431 -0.04348 -0.08040
Se7 -0.00041 -0.00147 -0.00055
Se8 0.00065 -0.00001 -0.00152

Se6 moved by 0.00036 0.00215 -0.01484; energy -56329.359668
Si1 0.00074 -0.00386 -0.00777
Si2 0.00163 0.00352 -0.00792
Si3 -0.00048 -0.00109 0.00017
Si4 0.00041 0.00049 0.00267
Si5 -0.04469 -0.00537 -0.03690
Si6 0.01462 -0.03477 -0.03347
Cl1 0.00020 0.00063 -0.00383
Cl2 0.00051 0.00043 -0.00015
Cl3 -0.00004 -0.00033 -0.00024
Cl4 0.00025 -0.00073 -0.00127
Cl5 -0.00070 0.00000 -0.00101
Cl6 -0.00039 0.00000 -0.00005
Cl7 0.00005 0.00067 -0.00089
Cl8 -0.00007 0.00011 -0.00007
Se1 -0.00869 0.00263 -0.00508
Se2 0.00169 -0.00958 -0.00392
Se3 0.00212 -0.00135 0.00647
Se4 -0.00006 0.00217 0.00655
Se5 -0.00233 0.00089 0.00536
Se6 0.03483 0.04357 0.07946
Se7 0.00052 0.00174 0.00058
Se8 -0.00011 0.00024 0.00131
```

The force constants are Φ(iα, jβ) = −ΔF(jβ)/Δu(iα), with the forces at rest taken off. In the first cell the force on Si1 changes by -0.20888 eV/Å along its shift, so its spring that way is 0.20888/0.015 = 13.926 eV/Å² from this one sense. The two senses are averaged, and symmetry supplies the other atoms.

An exact Φ is symmetric, and each row sums to zero over the atoms, since moving the whole crystal costs nothing. The raw one is asymmetric by 0.00067 eV/Å² in root mean square and 0.0056 at most, and its sums miss zero by up to 0.0001. Both faults were taken out. That repair, weighted by the masses and applied to a mode's eigenvector, measures the mode's noise, which is taken as no less than the root-mean-square asymmetry divided by the mode's mean mass, weighted by the squared displacements. For the lowest mode its size is 1.7e-05 eV/Å²/amu, which is worth 521.47 × √1.7e-05 = 2.2 cm⁻¹. A mode whose frequency is under its own noise can't be told from zero.

Each site's own block of Φ gives the springs that hold it when all other atoms stand still, and the frequencies at which it would rattle alone:

| Site | Atoms | Principal springs (eV/Å²) | Lone frequencies (cm⁻¹) |
| --- | --- | --- | --- |
| Si1 | 2 | 13.49 15.52 18.19 | 361 388 420 |
| Si2 | 2 | 13.51 15.42 18.16 | 362 386 419 |
| Si3 | 2 | 24.73 25.10 25.73 | 489 493 499 |
| Cl1 | 2 | 1.89 1.96 19.37 | 121 123 386 |
| Cl2 | 2 | 2.02 2.18 19.03 | 125 129 382 |
| Cl3 | 2 | 2.03 2.29 19.11 | 125 133 383 |
| Cl4 | 2 | 1.94 2.10 19.19 | 122 127 384 |
| Se1 | 2 | 2.22 10.09 16.39 | 87 186 238 |
| Se2 | 2 | 2.23 9.97 16.22 | 88 185 236 |
| Se5 | 2 | 2.19 12.08 12.83 | 87 204 210 |
| Se6 | 2 | 2.24 12.24 13.01 | 88 205 212 |

### The modes

Dividing Φ by the square roots of the two masses gives the dynamical matrix, whose eigenvalues are the squared frequencies. Three are the crystal's rigid translations, which leaves 63 optical modes. The matrix was first split by the point group's representations, so that each mode has a label however close two frequencies lie. By symmetry the optical modes are 33Ag, allowed in Raman spectra alone; 30Au, allowed in infrared spectra alone.

For the highest mode the eigenvalue is 1.3889 eV/Å²/amu, and 521.47 × √1.3889 = 614.6 cm⁻¹. These are transverse frequencies, without the field of a long polar wave. The number of atoms that take part is the inverse of the sum of the squares of their shares of the kinetic energy.

| Mode | cm⁻¹ | THz | Symmetry | Allowed in | Atoms taking part | Kinetic energy and motion |
| --- | --- | --- | --- | --- | --- | --- |
| 1 | 19.5 | 0.59 | Au | infrared | 17.2 | Cl 58%, Se 27%, Si 16%; shifts SiCl₄ groups |
| 2 | 29.3 | 0.88 | Au | infrared | 16.6 | Cl 58%, Se 26%, Si 16%; shifts SiCl₄ groups |
| 3 | 45.7 | 1.37 | Ag | Raman | 7.2 | Cl 86%; shifts SiCl₄ groups |
| 4 | 46.4 | 1.39 | Ag | Raman | 14.0 | Se 48%, Cl 42% |
| 5 | 49.3 | 1.48 | Ag | Raman | 8.9 | Cl 71%, Se 22% |
| 6 | 50.9 | 1.53 | Ag | Raman | 8.1 | Cl 87%; turns SiCl₄ groups |
| 7 | 52.2 | 1.57 | Au | infrared | 10.8 | Cl 68%, Se 20% |
| 8 | 55.5 | 1.66 | Ag | Raman | 8.5 | Cl 71%, Se 18% |
| 9 | 56.3 | 1.69 | Au | infrared | 6.6 | Cl 89%; turns SiCl₄ groups |
| 10 | 58.2 | 1.74 | Ag | Raman | 13.5 | Se 72%, Cl 24% |
| 11 | 58.8 | 1.76 | Au | infrared | 6.6 | Cl 95%; turns SiCl₄ groups |
| 12 | 62.1 | 1.86 | Au | infrared | 6.5 | Cl 96%; turns SiCl₄ groups |
| 13 | 62.7 | 1.88 | Ag | Raman | 10.2 | Cl 72%; shifts SiCl₄ groups |
| 14 | 64.9 | 1.95 | Ag | Raman | 8.5 | Cl 89%; turns SiCl₄ groups |
| 15 | 71.8 | 2.15 | Ag | Raman | 6.5 | Se 94% |
| 16 | 72.1 | 2.16 | Au | infrared | 8.6 | Se 96% |
| 17 | 74.8 | 2.24 | Au | infrared | 9.4 | Se 91% |
| 18 | 80.4 | 2.41 | Au | infrared | 7.3 | Se 79%, Si 18% |
| 19 | 90.0 | 2.70 | Ag | Raman | 9.0 | Se 90% |
| 20 | 95.6 | 2.87 | Ag | Raman | 9.1 | Se 83%, Si 16% |
| 21 | 101.1 | 3.03 | Au | infrared | 8.7 | Se 96% |
| 22 | 109.0 | 3.27 | Au | infrared | 9.3 | Se 89% |
| 23 | 109.1 | 3.27 | Ag | Raman | 9.1 | Se 93% |
| 24 | 125.5 | 3.76 | Ag | Raman | 9.6 | Se 87% |
| 25 | 134.3 | 4.03 | Au | infrared | 9.8 | Se 89% |
| 26 | 146.2 | 4.38 | Ag | Raman | 11.0 | Se 81% |
| 27 | 147.6 | 4.42 | Ag | Raman | 8.1 | Cl 99%; bends SiCl₄ groups |
| 28 | 151.7 | 4.55 | Ag | Raman | 8.4 | Cl 95%; bends SiCl₄ groups |
| 29 | 152.8 | 4.58 | Au | infrared | 8.1 | Cl 99%; bends SiCl₄ groups |
| 30 | 156.6 | 4.70 | Au | infrared | 8.1 | Cl 99%; bends SiCl₄ groups |
| 31 | 157.6 | 4.72 | Ag | Raman | 9.7 | Se 87% |
| 32 | 170.3 | 5.11 | Au | infrared | 8.4 | Se 88% |
| 33 | 182.9 | 5.48 | Ag | Raman | 7.5 | Se 89% |
| 34 | 204.0 | 6.12 | Au | infrared | 8.1 | Se 99% |
| 35 | 213.1 | 6.39 | Au | infrared | 9.7 | Cl 82%, Si 18%; bends SiCl₄ groups |
| 36 | 216.8 | 6.50 | Ag | Raman | 9.9 | Cl 83%, Si 17%; bends SiCl₄ groups |
| 37 | 217.4 | 6.52 | Au | infrared | 12.0 | Cl 74%, Si 16%; bends SiCl₄ groups |
| 38 | 219.0 | 6.57 | Au | infrared | 12.8 | Cl 71%, Se 15%; bends SiCl₄ groups |
| 39 | 219.4 | 6.58 | Au | infrared | 12.8 | Se 74%, Cl 21% |
| 40 | 219.6 | 6.58 | Ag | Raman | 9.7 | Cl 84%, Si 16%; bends SiCl₄ groups |
| 41 | 220.6 | 6.61 | Ag | Raman | 9.9 | Cl 83%, Si 16%; bends SiCl₄ groups |
| 42 | 237.6 | 7.12 | Ag | Raman | 5.9 | Se 99% |
| 43 | 240.7 | 7.22 | Ag | Raman | 6.7 | Se 99% |
| 44 | 348.4 | 10.45 | Ag | Raman | 6.3 | Si 78%, Se 22%; stretches Si–Se |
| 45 | 360.3 | 10.80 | Ag | Raman | 5.5 | Si 84%, Se 16%; stretches Si–Se |
| 46 | 371.1 | 11.12 | Au | infrared | 6.3 | Si 76%, Se 24%; stretches Si–Se |
| 47 | 374.7 | 11.23 | Ag | Raman | 6.0 | Si 80%, Se 20%; stretches Si–Se |
| 48 | 384.1 | 11.52 | Au | infrared | 5.8 | Si 82%, Se 18%; stretches Si–Se |
| 49 | 413.6 | 12.40 | Au | infrared | 8.0 | Cl 100%; stretches Si–Cl symmetrically |
| 50 | 414.1 | 12.41 | Ag | Raman | 8.0 | Cl 100%; stretches Si–Cl symmetrically |
| 51 | 432.5 | 12.97 | Au | infrared | 5.3 | Si 86%; stretches Si–Se |
| 52 | 439.2 | 13.17 | Ag | Raman | 5.1 | Si 88%; stretches Si–Se |
| 53 | 441.0 | 13.22 | Au | infrared | 5.7 | Si 83%, Se 17%; stretches Si–Se |
| 54 | 467.3 | 14.01 | Au | infrared | 6.0 | Si 79%, Se 21%; stretches Si–Se |
| 55 | 468.0 | 14.03 | Ag | Raman | 5.3 | Si 86%; stretches Si–Se |
| 56 | 485.4 | 14.55 | Ag | Raman | 5.1 | Si 88%; stretches Si–Se |
| 57 | 492.4 | 14.76 | Au | infrared | 5.9 | Si 81%, Se 19%; stretches Si–Se |
| 58 | 589.8 | 17.68 | Au | infrared | 4.1 | Si 65%, Cl 35%; stretches Si–Cl out of phase |
| 59 | 590.5 | 17.70 | Ag | Raman | 4.1 | Si 66%, Cl 34%; stretches Si–Cl out of phase |
| 60 | 591.5 | 17.73 | Ag | Raman | 4.0 | Si 66%, Cl 34%; stretches Si–Cl out of phase |
| 61 | 595.4 | 17.85 | Au | infrared | 4.1 | Si 66%, Cl 34%; stretches Si–Cl out of phase |
| 62 | 603.0 | 18.08 | Ag | Raman | 4.0 | Si 67%, Cl 33%; stretches Si–Cl out of phase |
| 63 | 614.6 | 18.42 | Au | infrared | 4.0 | Si 67%, Cl 33%; stretches Si–Cl out of phase |

The eigenvectors of the lowest and highest modes follow, weighted by mass and of unit length, with one partner of any degenerate set:

| Atom | 20 cm⁻¹ (Au) | 29 cm⁻¹ (Au) | 46 cm⁻¹ (Ag) | 603 cm⁻¹ (Ag) | 615 cm⁻¹ (Au) |
| --- | --- | --- | --- | --- | --- |
| Si1 | -0.107 0.011 -0.008 | 0.015 0.106 0.007 | -0.017 0.004 0.015 | -0.004 0.003 -0.005 | 0.009 -0.009 0.035 |
| Si2 | -0.107 0.015 0.008 | 0.014 0.111 0.003 | -0.022 0.000 0.014 | -0.003 -0.012 -0.010 | 0.005 0.010 0.038 |
| Si3 | 0.236 -0.030 0.001 | -0.032 -0.234 -0.011 | -0.236 -0.017 -0.030 | 0.044 -0.575 -0.008 | -0.044 0.019 -0.575 |
| Si4 | 0.236 -0.030 0.001 | -0.032 -0.234 -0.011 | 0.236 0.017 0.030 | -0.044 0.575 0.008 | -0.044 0.019 -0.575 |
| Si5 | -0.107 0.011 -0.008 | 0.015 0.106 0.007 | 0.017 -0.004 -0.015 | 0.004 -0.003 0.005 | 0.009 -0.009 0.035 |
| Si6 | -0.107 0.015 0.008 | 0.014 0.111 0.003 | 0.022 0.000 -0.014 | 0.003 0.012 0.010 | 0.005 0.010 0.038 |
| Cl1 | 0.296 -0.051 -0.001 | -0.025 -0.322 -0.013 | 0.465 0.008 0.023 | 0.001 -0.017 -0.008 | 0.017 0.003 0.351 |
| Cl2 | 0.268 -0.036 0.003 | -0.039 -0.242 0.029 | -0.095 -0.073 0.056 | 0.118 0.226 -0.092 | -0.051 -0.095 0.060 |
| Cl3 | 0.234 -0.039 -0.030 | -0.040 -0.242 -0.065 | 0.270 0.071 -0.086 | 0.132 -0.257 -0.098 | -0.040 0.075 0.049 |
| Cl4 | 0.257 -0.011 0.032 | -0.042 -0.242 0.006 | -0.202 0.084 -0.244 | -0.023 0.014 -0.006 | 0.114 -0.001 0.051 |
| Cl5 | 0.234 -0.039 -0.030 | -0.040 -0.242 -0.065 | -0.270 -0.071 0.086 | -0.132 0.257 0.098 | -0.040 0.075 0.049 |
| Cl6 | 0.257 -0.011 0.032 | -0.042 -0.242 0.006 | 0.202 -0.084 0.244 | 0.023 -0.014 0.006 | 0.114 -0.001 0.051 |
| Cl7 | 0.268 -0.036 0.003 | -0.039 -0.242 0.029 | 0.095 0.073 -0.056 | -0.118 -0.226 0.092 | -0.051 -0.095 0.060 |
| Cl8 | 0.296 -0.051 -0.001 | -0.025 -0.322 -0.013 | -0.465 -0.008 -0.023 | -0.001 0.017 0.008 | 0.017 0.003 0.351 |
| Se1 | -0.184 0.017 -0.016 | 0.030 0.182 0.013 | -0.046 0.011 -0.021 | 0.000 0.001 0.001 | -0.002 0.001 -0.013 |
| Se2 | -0.183 0.026 0.017 | 0.020 0.188 0.006 | -0.004 -0.031 -0.019 | 0.001 0.000 -0.002 | -0.001 -0.001 -0.014 |
| Se3 | -0.184 0.017 -0.016 | 0.030 0.182 0.013 | 0.046 -0.011 0.021 | 0.000 -0.001 -0.001 | -0.002 0.001 -0.013 |
| Se4 | -0.183 0.026 0.017 | 0.020 0.188 0.006 | 0.004 0.031 0.019 | -0.001 0.000 0.002 | -0.001 -0.001 -0.014 |
| Se5 | -0.172 0.019 -0.004 | 0.026 0.166 -0.008 | 0.033 -0.001 -0.006 | -0.003 -0.001 -0.003 | -0.003 0.004 -0.007 |
| Se6 | -0.182 0.032 -0.001 | 0.022 0.176 0.018 | 0.046 0.027 -0.077 | 0.000 -0.003 0.000 | -0.002 -0.004 -0.008 |
| Se7 | -0.182 0.032 -0.001 | 0.022 0.176 0.018 | -0.046 -0.027 0.077 | 0.000 0.003 0.000 | -0.002 -0.004 -0.008 |
| Se8 | -0.172 0.019 -0.004 | 0.026 0.166 -0.008 | -0.033 0.001 0.006 | 0.003 0.001 0.003 | -0.003 0.004 -0.007 |

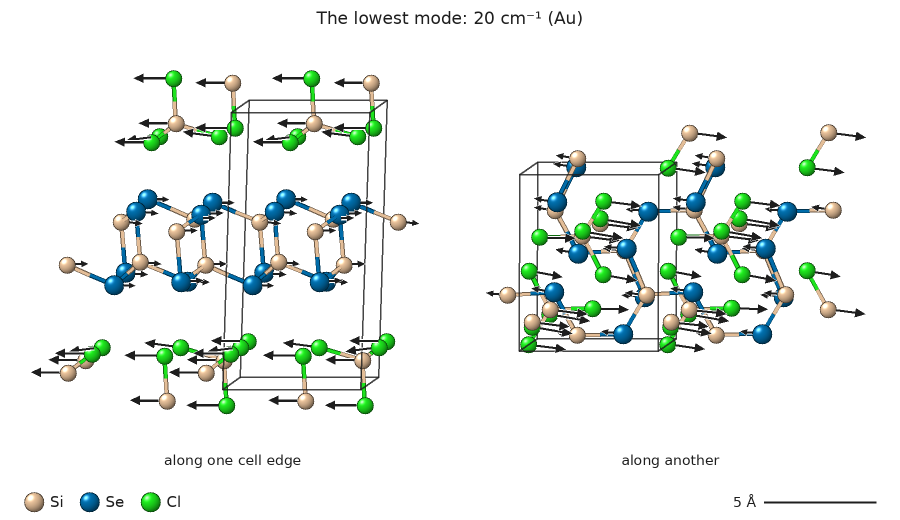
The lowest mode of polymorph S1 of Se4Si3Cl4, at 20 cm⁻¹ (Au). Its kinetic energy and motion: Cl 58%, Se 27%, Si 16%; shifts SiCl₄ groups. The arrows give the atoms' displacements, much enlarged and seen along two edges of the cell. Those under 15% of the largest are left out.

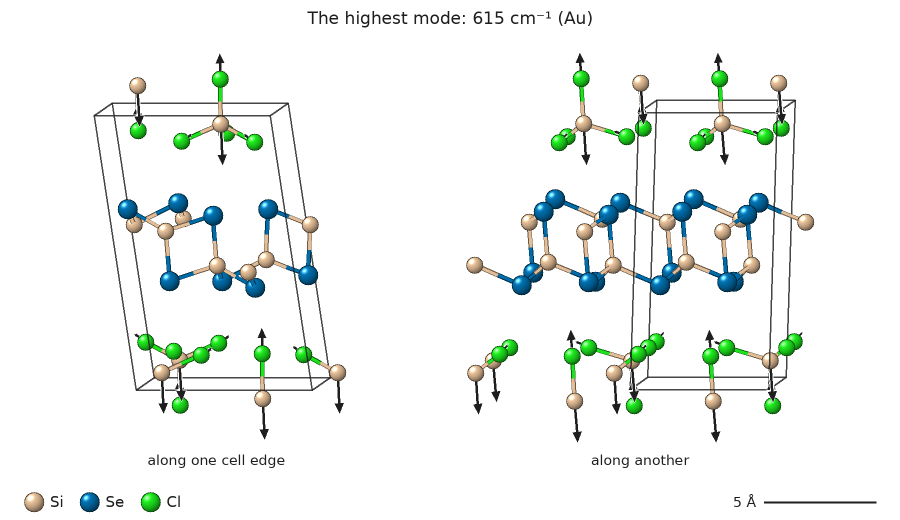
The highest mode of polymorph S1 of Se4Si3Cl4, at 615 cm⁻¹ (Au). Its kinetic energy and motion: Si 67%, Cl 33%; stretches Si–Cl out of phase. The arrows give the atoms' displacements, much enlarged and seen along two edges of the cell. Those under 15% of the largest are left out.

### Convergence and error bars

To test the settings, a mode was frozen in, by 0.03 Å for the atom that moves most, in both senses. The table has its normal coordinate Q in Å √amu, and the returned forces projected on it, in eV/(Å √amu). The frequency is 521.47 times the root of (F₋ − F₊)/2Q.

| Mode | k-mesh | Cutoff (eV) | Q | F₊ | F₋ | cm⁻¹ |
| --- | --- | --- | --- | --- | --- | --- |
| 371 cm⁻¹ (Au) | 4×3×2 | 500 | 0.35916 | -0.182040 | 0.182040 | 371.25 |
| 371 cm⁻¹ (Au) | 6×5×3 | 500 | 0.35916 | -0.182054 | 0.182054 | 371.27 |
| 371 cm⁻¹ (Au) | 4×3×2 | 650 | 0.35916 | -0.181986 | 0.181986 | 371.20 |
| 615 cm⁻¹ (Au) | 4×3×2 | 500 | 0.27559 | -0.384480 | 0.384480 | 615.94 |
| 615 cm⁻¹ (Au) | 6×5×3 | 500 | 0.27559 | -0.384479 | 0.384479 | 615.94 |
| 615 cm⁻¹ (Au) | 4×3×2 | 650 | 0.27559 | -0.384433 | 0.384432 | 615.90 |

So the mode at 371 cm⁻¹ (Au) moves by 0.01 for the finer mesh, 0.05 for the higher cutoff, 0.17 for freezing the mode in place of single atoms and 0.02 for the noise in the force constants, which add in quadrature to ±0.2 cm⁻¹.

So the mode at 615 cm⁻¹ (Au) moves by 0.00 for the finer mesh, 0.04 for the higher cutoff, 1.37 for freezing the mode in place of single atoms and 0.03 for the noise in the force constants, which add in quadrature to ±1.4 cm⁻¹.

The error bars are numerical, and rounded up. They leave out the functional's own error, which is usually the larger, and all effects of temperature.

### Against the learned potential

The search for structures calculated the same modes in its learned interatomic potential, which is neither PET-MAD nor PET-OMat, and returned the frequencies in the last column.

| Place | DFT (cm⁻¹) | Potential (cm⁻¹) |
| --- | --- | --- |
| 1 | 20 | 19 |
| 2 | 29 | 28 |
| 3 | 46 | 44 |
| 4 | 46 | 45 |
| 5 | 49 | 47 |
| 6 | 51 | 49 |
| 7 | 52 | 50 |
| 8 | 56 | 54 |
| 9 | 56 | 54 |
| 10 | 58 | 56 |
| 11 | 59 | 57 |
| 12 | 62 | 58 |
| 13 | 63 | 60 |
| 14 | 65 | 63 |
| 15 | 72 | 72 |
| 16 | 72 | 72 |
| 17 | 75 | 75 |
| 18 | 80 | 81 |
| 19 | 90 | 90 |
| 20 | 96 | 97 |
| 21 | 101 | 102 |
| 22 | 109 | 109 |
| 23 | 109 | 109 |
| 24 | 126 | 126 |
| 25 | 134 | 136 |
| 26 | 146 | 148 |
| 27 | 148 | 149 |
| 28 | 152 | 153 |
| 29 | 153 | 153 |
| 30 | 157 | 157 |
| 31 | 158 | 160 |
| 32 | 170 | 172 |
| 33 | 183 | 186 |
| 34 | 204 | 209 |
| 35 | 213 | 216 |
| 36 | 217 | 219 |
| 37 | 217 | 220 |
| 38 | 219 | 222 |
| 39 | 219 | 222 |
| 40 | 220 | 223 |
| 41 | 221 | 226 |
| 42 | 238 | 242 |
| 43 | 241 | 247 |
| 44 | 348 | 363 |
| 45 | 360 | 376 |
| 46 | 371 | 388 |
| 47 | 375 | 393 |
| 48 | 384 | 403 |
| 49 | 414 | 424 |
| 50 | 414 | 424 |
| 51 | 432 | 444 |
| 52 | 439 | 452 |
| 53 | 441 | 455 |
| 54 | 467 | 479 |
| 55 | 468 | 484 |
| 56 | 485 | 499 |
| 57 | 492 | 505 |
| 58 | 590 | 606 |
| 59 | 591 | 607 |
| 60 | 591 | 607 |
| 61 | 595 | 611 |
| 62 | 603 | 619 |
| 63 | 615 | 631 |

Paired in order of frequency, the learned potential's 63 optical modes differ from DFT's by 9 cm⁻¹ in root mean square, and by 19 at most. Above 100 cm⁻¹ the potential is 2.5% higher at the median. Its lowest is 19 cm⁻¹ and its highest 631. Each method is on its own relaxed cell.

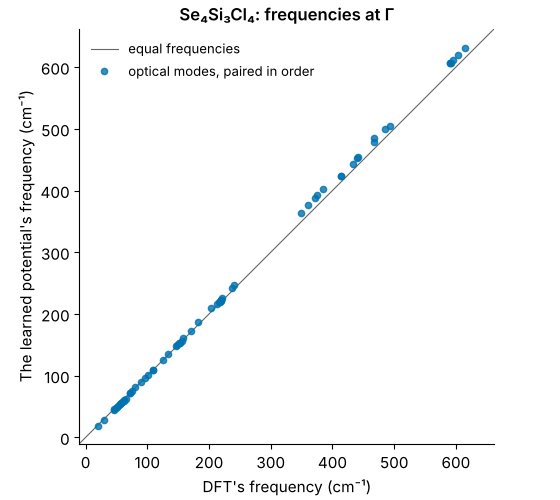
The optical frequencies at Γ of polymorph S1 of Se4Si3Cl4, in the learned potential against DFT, paired in order of frequency and not by symmetry. An imaginary frequency is drawn as negative.


```
Our DFT code, r²SCAN+rVV10, a relaxation of the cell and the atoms: 22 atoms (P-1 at rest), 4×3×2 k-points, 500 eV, 7 s on one NVIDIA H100 GPU
Our DFT code, r²SCAN+rVV10, the forces and stress at rest: 22 atoms (P-1 at rest), 4×3×2 k-points, 500 eV, 3 s on one NVIDIA H100 GPU
Our DFT code, r²SCAN+rVV10, the forces of a displaced cell: 22 atoms (P-1 at rest), 4×3×2 k-points, 500 eV, 4 s (median of 66 runs) on one NVIDIA H100 GPU
Our DFT code, r²SCAN+rVV10, the forces of a frozen mode: 22 atoms (P-1 at rest), 4×3×2 k-points, 500 eV, 4 s (median of 4 runs) on one NVIDIA H100 GPU
Our DFT code, r²SCAN+rVV10, the forces of a frozen mode: 22 atoms (P-1 at rest), 6×5×3 k-points, 500 eV, 5 s (median of 4 runs) on one NVIDIA H100 GPU
Our DFT code, r²SCAN+rVV10, the forces of a frozen mode: 22 atoms (P-1 at rest), 4×3×2 k-points, 650 eV, 4 s (median of 4 runs) on one NVIDIA H100 GPU
```

### Limits

Only Γ was calculated, so these modes say nothing of distortions that enlarge the cell. They are harmonic, at 0 K.

## The vibrations under pressure: polymorph S1 of Se4Si3Cl4

The modes are from r²SCAN+rVV10, in our DFT code.

Pressure shortens bonds and usually raises their frequencies, and a mode that falls instead may point to a coming distortion. The elastic constants and the atoms' shifts under strain, from strained cells, gave the cell and the atoms for a small pressure of each sign. Each of those cells then had its force constants calculated as the relaxed one had, by displacements of 0.015 Å in r²SCAN+rVV10, in our DFT code.

### The squeezed cell

Its vectors, as rows in Å, are:

```
 6.2057   0.0016  -0.0052
-0.0003   7.8871  -0.0073
-0.3012  -1.7770  12.2287
```

It returned this stress in GPa, positive in tension:

```
-0.1375   0.0003   0.0010
 0.0003  -0.1380   0.0002
 0.0010   0.0002  -0.1376
```

So its pressure is +0.1366 GPa from the relaxed cell's 0.0011, at a volume -1.20% from it. The largest force left on an atom is 1.1 meV/Å. Its displaced cells returned these forces in eV/Å, with the shifts in Å:

```
at rest
Si1 0.00015 -0.00023 0.00030
Si2 -0.00048 0.00025 0.00019
Si3 0.00030 0.00001 -0.00012
Si4 -0.00030 -0.00001 0.00012
Si5 -0.00015 0.00023 -0.00030
Si6 0.00048 -0.00025 -0.00019
Cl1 0.00022 0.00006 0.00071
Cl2 0.00012 -0.00043 0.00031
Cl3 -0.00016 -0.00028 -0.00009
Cl4 -0.00011 0.00000 -0.00004
Cl5 0.00016 0.00028 0.00009
Cl6 0.00011 0.00000 0.00004
Cl7 -0.00012 0.00043 -0.00031
Cl8 -0.00022 -0.00006 -0.00071
Se1 0.00041 -0.00010 0.00046
Se2 -0.00001 -0.00009 0.00053
Se3 -0.00041 0.00010 -0.00046
Se4 0.00001 0.00009 -0.00053
Se5 -0.00069 0.00022 -0.00066
Se6 -0.00042 -0.00042 -0.00093
Se7 0.00042 0.00042 0.00093
Se8 0.00069 -0.00022 0.00066

Si1 moved by 0.01500 0.00000 -0.00001
Si1 -0.21017 0.00489 -0.01866
Si2 0.03829 -0.02133 -0.01074
Si3 -0.00073 0.00085 0.00261
Si4 0.00200 0.00187 0.00069
Si5 0.00389 -0.00696 0.01585
Si6 -0.00373 -0.00145 -0.00355
Cl1 0.00002 -0.00014 0.00107
Cl2 0.00060 -0.00013 -0.00073
Cl3 -0.00087 -0.00089 -0.00077
Cl4 0.00034 -0.00005 -0.00013
Cl5 0.00071 -0.00001 -0.00125
Cl6 -0.00090 -0.00029 -0.00076
Cl7 -0.00098 -0.00068 -0.00007
Cl8 -0.00059 -0.00067 -0.00198
Se1 0.03123 -0.04318 -0.01650
Se2 0.00040 0.00574 0.00432
Se3 0.01352 -0.00200 0.00277
Se4 -0.00166 0.00455 0.00204
Se5 0.00139 0.00244 -0.00325
Se6 -0.00184 0.00009 -0.00144
Se7 0.10517 0.02000 0.04936
Se8 0.02392 0.03736 -0.01888

Si1 moved by -0.01500 0.00000 0.00001
Si1 0.21866 -0.00575 0.02462
Si2 -0.03959 0.02210 0.01103
Si3 0.00133 -0.00085 -0.00288
Si4 -0.00264 -0.00188 -0.00045
Si5 -0.00437 0.00748 -0.01643
Si6 0.00478 0.00095 0.00318
Cl1 0.00043 0.00026 0.00035
Cl2 -0.00037 -0.00074 0.00136
Cl3 0.00055 0.00032 0.00058
Cl4 -0.00055 0.00005 0.00004
Cl5 -0.00039 0.00058 0.00145
Cl6 0.00113 0.00030 0.00087
Cl7 0.00076 0.00155 -0.00055
Cl8 0.00015 0.00056 0.00059
Se1 -0.03060 0.04210 0.01712
Se2 -0.00030 -0.00592 -0.00328
Se3 -0.01445 0.00223 -0.00448
Se4 0.00170 -0.00440 -0.00309
Se5 -0.00280 -0.00203 0.00192
Se6 0.00103 -0.00092 -0.00042
Se7 -0.11198 -0.01939 -0.05118
Se8 -0.02247 -0.03658 0.01966

Si1 moved by 0.00000 0.01500 -0.00001
Si1 0.00182 -0.24731 0.02203
Si2 0.02091 0.00095 0.01098
Si3 0.00073 0.00053 -0.00339
Si4 0.00103 -0.00025 0.00000
Si5 -0.00736 0.00948 -0.03858
Si6 0.00167 0.00685 0.00299
Cl1 -0.00011 0.00020 0.00149
Cl2 -0.00056 -0.00082 0.00122
Cl3 -0.00049 0.00011 -0.00061
Cl4 0.00028 0.00002 0.00033
Cl5 0.00023 0.00047 0.00038
Cl6 -0.00055 0.00015 0.00053
Cl7 -0.00051 0.00003 -0.00089
Cl8 -0.00035 -0.00007 0.00083
Se1 -0.04096 0.10579 0.04004
Se2 -0.00169 -0.00501 -0.00236
Se3 -0.00202 0.01780 0.00481
Se4 -0.00348 -0.00252 -0.00471
Se5 -0.00291 -0.00221 0.00316
Se6 0.00261 -0.00186 0.00272
Se7 0.00650 0.01610 0.00912
Se8 0.02522 0.10158 -0.05009

Si1 moved by 0.00000 -0.01500 0.00001
Si1 -0.00906 0.24875 -0.01574
Si2 -0.02178 -0.00047 -0.01057
Si3 -0.00013 -0.00053 0.00316
Si4 -0.00164 0.00021 0.00024
Si5 0.00719 -0.00894 0.03841
Si6 -0.00073 -0.00735 -0.00341
Cl1 0.00056 -0.00008 -0.00008
Cl2 0.00080 -0.00004 -0.00060
Cl3 0.00015 -0.00066 0.00044
Cl4 -0.00049 -0.00003 -0.00042
Cl5 0.00009 0.00010 -0.00018
Cl6 0.00077 -0.00014 -0.00045
Cl7 0.00028 0.00085 0.00027
Cl8 -0.00009 -0.00004 -0.00226
Se1 0.04518 -0.11275 -0.04167
Se2 0.00179 0.00490 0.00348
Se3 0.00115 -0.01759 -0.00656
Se4 0.00350 0.00270 0.00366
Se5 0.00155 0.00264 -0.00452
Se6 -0.00346 0.00103 -0.00464
Se7 -0.00498 -0.01523 -0.00702
Se8 -0.02066 -0.09732 0.04846

Si1 moved by -0.00037 -0.00216 0.01484
Si1 -0.01765 0.05288 -0.25242
Si2 -0.01568 -0.00971 -0.02144
Si3 -0.00002 0.00072 0.00669
Si4 -0.00019 0.00218 0.00326
Si5 0.01679 -0.03914 -0.02122
Si6 -0.00304 -0.00444 -0.01286
Cl1 0.00023 -0.00037 -0.00120
Cl2 0.00070 -0.00003 -0.00094
Cl3 0.00054 -0.00162 0.00019
Cl4 -0.00101 -0.00005 -0.00068
Cl5 0.00080 -0.00044 -0.00143
Cl6 -0.00037 -0.00014 -0.00055
Cl7 -0.00044 0.00013 0.00013
Cl8 -0.00028 -0.00048 -0.00386
Se1 -0.01151 0.02383 0.03729
Se2 0.00457 0.00530 0.00792
Se3 0.00331 0.00611 0.15199
Se4 0.00488 0.00301 0.00790
Se5 -0.00183 0.00678 0.00593
Se6 -0.00133 0.00449 0.00724
Se7 0.04172 0.01155 0.03873
Se8 -0.02022 -0.06056 0.04933

Si1 moved by 0.00037 0.00216 -0.01484
Si1 0.01664 -0.05508 0.24224
Si2 0.01474 0.01016 0.02158
Si3 0.00063 -0.00073 -0.00695
Si4 -0.00042 -0.00223 -0.00301
Si5 -0.01701 0.03935 0.02024
Si6 0.00399 0.00395 0.01230
Cl1 0.00021 0.00049 0.00262
Cl2 -0.00047 -0.00082 0.00156
Cl3 -0.00087 0.00108 -0.00039
Cl4 0.00080 0.00005 0.00059
Cl5 -0.00050 0.00101 0.00165
Cl6 0.00058 0.00014 0.00064
Cl7 0.00021 0.00075 -0.00074
Cl8 -0.00016 0.00037 0.00246
Se1 0.01215 -0.02369 -0.03589
Se2 -0.00455 -0.00545 -0.00677
Se3 -0.00316 -0.00617 -0.14245
Se4 -0.00490 -0.00292 -0.00892
Se5 0.00045 -0.00629 -0.00719
Se6 0.00052 -0.00524 -0.00901
Se7 -0.04149 -0.01085 -0.03641
Se8 0.02260 0.06212 -0.04814

Si2 moved by 0.01500 0.00000 -0.00001
Si1 0.03892 0.02096 -0.01105
Si2 -0.20988 -0.00597 -0.01685
Si3 0.00103 0.00012 0.00067
Si4 -0.00367 0.00017 0.00049
Si5 -0.00437 0.00142 -0.00376
Si6 0.00407 0.00671 0.01650
Cl1 0.00061 0.00005 -0.00048
Cl2 0.00006 -0.00068 0.00085
Cl3 0.00084 -0.00097 0.00015
Cl4 -0.00086 0.00002 -0.00075
Cl5 -0.00006 0.00025 0.00033
Cl6 0.00138 0.00016 0.00096
Cl7 0.00068 0.00081 -0.00015
Cl8 0.00030 0.00000 -0.00144
Se1 0.00097 -0.00584 0.00425
Se2 0.03208 0.04388 -0.01728
Se3 -0.00219 -0.00413 0.00168
Se4 0.01393 0.00222 0.00011
Se5 -0.00200 -0.00020 -0.00121
Se6 0.00183 -0.00257 -0.00341
Se7 0.02372 -0.03781 -0.01854
Se8 0.10262 -0.01859 0.04894

Si2 moved by -0.01500 0.00000 0.00001
Si1 -0.03893 -0.02169 0.01155
Si2 0.21680 0.00683 0.02267
Si3 -0.00043 -0.00010 -0.00090
Si4 0.00310 -0.00019 -0.00028
Si5 0.00414 -0.00097 0.00318
Si6 -0.00328 -0.00726 -0.01686
Cl1 -0.00018 0.00006 0.00192
Cl2 0.00018 -0.00018 -0.00023
Cl3 -0.00118 0.00043 -0.00032
Cl4 0.00065 -0.00002 0.00066
Cl5 0.00039 0.00031 -0.00015
Cl6 -0.00118 -0.00015 -0.00088
Cl7 -0.00092 0.00004 -0.00046
Cl8 -0.00074 -0.00012 0.00002
Se1 -0.00004 0.00564 -0.00337
Se2 -0.03224 -0.04308 0.01801
Se3 0.00139 0.00436 -0.00257
Se4 -0.01401 -0.00208 -0.00198
Se5 0.00064 0.00064 -0.00011
Se6 -0.00268 0.00178 0.00154
Se7 -0.02282 0.03742 0.01988
Se8 -0.10866 0.01832 -0.05133

Si2 moved by 0.00000 0.01500 -0.00001
Si1 -0.02152 0.00047 -0.01015
Si2 -0.01066 -0.25011 -0.01605
Si3 0.00114 -0.00016 0.00260
Si4 -0.00010 0.00296 0.00129
Si5 -0.00137 0.00733 -0.00354
Si6 0.00756 0.00992 0.03831
Cl1 0.00025 -0.00021 -0.00003
Cl2 0.00015 0.00012 -0.00055
Cl3 0.00010 -0.00147 -0.00061
Cl4 -0.00071 0.00012 -0.00115
Cl5 0.00002 0.00028 0.00004
Cl6 -0.00029 -0.00068 -0.00032
Cl7 -0.00028 -0.00058 0.00015
Cl8 -0.00032 -0.00078 -0.00221
Se1 0.00255 -0.00522 0.00327
Se2 0.04597 0.11168 -0.04204
Se3 0.00318 -0.00255 0.00397
Se4 0.00157 0.01763 -0.00519
Se5 -0.00376 -0.00131 -0.00442
Se6 0.00192 -0.00287 -0.00471
Se7 -0.02122 0.10021 0.04883
Se8 -0.00419 0.01524 -0.00749

Si2 moved by 0.00000 -0.01500 0.00001
Si1 0.02192 -0.00091 0.01076
Si2 0.00202 0.24899 0.02212
Si3 -0.00054 0.00019 -0.00283
Si4 -0.00048 -0.00297 -0.00105
Si5 0.00103 -0.00687 0.00291
Si6 -0.00645 -0.01049 -0.03827
Cl1 0.00019 0.00032 0.00145
Cl2 0.00008 -0.00099 0.00117
Cl3 -0.00043 0.00091 0.00043
Cl4 0.00050 -0.00013 0.00106
Cl5 0.00030 0.00028 0.00014
Cl6 0.00049 0.00068 0.00039
Cl7 0.00005 0.00143 -0.00076
Cl8 -0.00012 0.00066 0.00080
Se1 -0.00161 0.00497 -0.00230
Se2 -0.04252 -0.10526 0.04053
Se3 -0.00400 0.00275 -0.00486
Se4 -0.00160 -0.01748 0.00331
Se5 0.00237 0.00176 0.00304
Se6 -0.00273 0.00206 0.00281
Se7 0.02530 -0.10421 -0.04991
Se8 0.00623 -0.01571 0.00906

Si2 moved by -0.00037 -0.00216 0.01484
Si1 -0.00845 0.00980 -0.01828
Si2 -0.01439 0.01625 -0.24479
Si3 0.00093 -0.00188 0.00540
Si4 -0.00216 0.00005 0.00473
Si5 -0.00323 0.00233 -0.01203
Si6 0.01584 0.03597 -0.03302
Cl1 0.00022 0.00029 -0.00159
Cl2 0.00040 0.00099 -0.00114
Cl3 0.00067 -0.00124 -0.00087
Cl4 -0.00078 0.00025 -0.00095
Cl5 0.00014 0.00034 -0.00040
Cl6 0.00036 0.00009 0.00015
Cl7 0.00063 0.00120 -0.00106
Cl8 -0.00067 0.00000 -0.00285
Se1 0.00458 -0.00412 0.00675
Se2 -0.02530 -0.05492 0.05022
Se3 0.00338 -0.00189 0.00669
Se4 0.00159 -0.00965 0.15093
Se5 -0.00069 -0.00422 0.00873
Se6 -0.00245 -0.00635 0.00680
Se7 -0.01449 0.03257 0.03436
Se8 0.04387 -0.01585 0.04223

Si2 moved by 0.00037 0.00216 -0.01484
Si1 0.00877 -0.01024 0.01862
Si2 0.01281 -0.01756 0.23454
Si3 -0.00034 0.00192 -0.00566
Si4 0.00158 -0.00006 -0.00451
Si5 0.00290 -0.00187 0.01127
Si6 -0.01491 -0.03645 0.03219
Cl1 0.00022 -0.00018 0.00302
Cl2 -0.00016 -0.00187 0.00178
Cl3 -0.00100 0.00069 0.00069
Cl4 0.00058 -0.00026 0.00087
Cl5 0.00019 0.00022 0.00059
Cl6 -0.00016 -0.00009 -0.00007
Cl7 -0.00087 -0.00035 0.00045
Cl8 0.00023 -0.00012 0.00144
Se1 -0.00372 0.00388 -0.00575
Se2 0.02583 0.05597 -0.04893
Se3 -0.00421 0.00215 -0.00755
Se4 -0.00078 0.01059 -0.14192
Se5 -0.00067 0.00458 -0.00997
Se6 0.00163 0.00546 -0.00861
Se7 0.01530 -0.03186 -0.03193
Se8 -0.04322 0.01543 -0.04055

Si3 moved by 0.01500 0.00000 -0.00001
Si1 -0.00088 0.00020 0.00000
Si2 0.00024 0.00108 0.00096
Si3 -0.36251 0.00114 0.00503
Si4 -0.00358 -0.00027 -0.00182
Si5 0.00216 0.00156 0.00007
Si6 -0.00289 -0.00007 -0.00214
Cl1 0.00086 0.00029 0.00115
Cl2 0.06624 0.07793 -0.03484
Cl3 0.00003 -0.00105 0.00051
Cl4 0.20781 -0.00038 0.05415
Cl5 0.06523 -0.07902 -0.03294
Cl6 0.00243 0.00004 0.00025
Cl7 0.00013 0.00125 0.00031
Cl8 0.02276 -0.00032 0.00812
Se1 0.00050 -0.00034 0.00125
Se2 0.00035 -0.00008 -0.00054
Se3 0.00087 -0.00003 -0.00130
Se4 -0.00045 -0.00059 0.00067
Se5 -0.00073 -0.00030 -0.00012
Se6 0.00026 -0.00078 -0.00020
Se7 0.00034 0.00031 0.00025
Se8 0.00084 -0.00059 0.00119

Si3 moved by -0.01500 0.00000 0.00001
Si1 0.00119 -0.00066 0.00059
Si2 -0.00121 -0.00060 -0.00059
Si3 0.38014 -0.00120 0.00476
Si4 0.00307 0.00026 0.00206
Si5 -0.00249 -0.00111 -0.00066
Si6 0.00389 -0.00044 0.00176
Cl1 -0.00042 -0.00018 0.00026
Cl2 -0.06583 -0.07617 0.03422
Cl3 -0.00037 0.00052 -0.00070
Cl4 -0.22509 0.00041 -0.06017
Cl5 -0.06478 0.07700 0.03200
Cl6 -0.00225 -0.00004 -0.00017
Cl7 -0.00038 -0.00041 -0.00092
Cl8 -0.02349 0.00019 -0.01131
Se1 0.00032 0.00014 -0.00035
Se2 -0.00037 -0.00010 0.00161
Se3 -0.00169 0.00022 0.00041
Se4 0.00048 0.00076 -0.00171
Se5 -0.00065 0.00074 -0.00121
Se6 -0.00109 -0.00002 -0.00163
Se7 0.00049 0.00052 0.00163
Se8 0.00054 0.00015 0.00013

Si3 moved by 0.00000 0.01500 -0.00001
Si1 0.00099 0.00031 0.00111
Si2 -0.00038 0.00007 -0.00177
Si3 -0.00578 -0.37592 0.00682
Si4 -0.00063 0.01122 0.00090
Si5 0.00172 0.00000 0.00194
Si6 0.00066 0.00271 0.00028
Cl1 0.00032 -0.00209 0.00014
Cl2 0.08169 0.16681 -0.06367
Cl3 0.00127 -0.00358 -0.00061
Cl4 0.00047 0.02111 -0.00002
Cl5 -0.07485 0.16382 0.05595
Cl6 0.00018 -0.00189 -0.00005
Cl7 -0.00140 -0.00239 -0.00002
Cl8 -0.00052 0.02263 0.00077
Se1 -0.00035 0.00005 0.00068
Se2 -0.00016 -0.00103 0.00082
Se3 -0.00120 -0.00134 -0.00179
Se4 -0.00091 -0.00018 0.00005
Se5 -0.00190 -0.00020 -0.00283
Se6 -0.00082 -0.00093 0.00025
Se7 0.00035 0.00067 0.00035
Se8 0.00125 0.00014 0.00071

Si3 moved by 0.00000 -0.01500 0.00001
Si1 -0.00070 -0.00076 -0.00053
Si2 -0.00059 0.00043 0.00214
Si3 -0.00835 0.37655 0.00444
Si4 -0.00009 -0.01124 -0.00060
Si5 -0.00204 0.00046 -0.00253
Si6 0.00031 -0.00322 -0.00068
Cl1 0.00015 0.00221 0.00126
Cl2 -0.07499 -0.15850 0.05913
Cl3 -0.00158 0.00302 0.00040
Cl4 0.00098 -0.02113 0.00039
Cl5 0.08181 -0.17300 -0.06078
Cl6 0.00008 0.00189 0.00011
Cl7 0.00118 0.00327 -0.00062
Cl8 0.00006 -0.02278 -0.00400
Se1 0.00117 -0.00024 0.00023
Se2 0.00015 0.00085 0.00025
Se3 0.00037 0.00153 0.00093
Se4 0.00094 0.00035 -0.00109
Se5 0.00052 0.00064 0.00151
Se6 0.00001 0.00011 -0.00209
Se7 0.00049 0.00015 0.00152
Se8 0.00014 -0.00059 0.00061

Si3 moved by -0.00037 -0.00216 0.01484
Si1 0.00278 -0.00356 0.00659
Si2 0.00027 0.00295 0.00639
Si3 0.00768 0.05293 -0.39253
Si4 -0.00212 -0.00090 -0.01745
Si5 0.00008 0.00010 0.00252
Si6 0.00094 0.00050 0.00459
Cl1 0.00088 0.00056 0.00889
Cl2 -0.04763 -0.08620 0.06101
Cl3 0.00025 0.00166 0.00324
Cl4 0.05392 -0.00321 0.04070
Cl5 -0.02363 0.03736 0.04045
Cl6 0.00096 -0.00003 0.00274
Cl7 0.00062 -0.00135 0.00331
Cl8 0.00944 -0.00107 0.24577
Se1 -0.00006 0.00039 -0.00264
Se2 -0.00070 -0.00019 -0.00279
Se3 -0.00186 0.00110 -0.00232
Se4 0.00006 -0.00141 -0.00361
Se5 -0.00113 0.00043 -0.00111
Se6 0.00003 -0.00065 -0.00153
Se7 -0.00059 -0.00042 -0.00157
Se8 -0.00019 0.00100 -0.00066

Si3 moved by 0.00037 0.00216 -0.01484
Si1 -0.00247 0.00309 -0.00601
Si2 -0.00123 -0.00244 -0.00601
Si3 -0.00981 -0.05678 0.37135
Si4 0.00151 0.00087 0.01751
Si5 -0.00039 0.00032 -0.00309
Si6 0.00006 -0.00097 -0.00496
Cl1 -0.00044 -0.00045 -0.00739
Cl2 0.04965 0.08841 -0.06040
Cl3 -0.00058 -0.00218 -0.00340
Cl4 -0.05404 0.00310 -0.03988
Cl5 0.02373 -0.03650 -0.03934
Cl6 -0.00072 0.00003 -0.00264
Cl7 -0.00087 0.00217 -0.00391
Cl8 -0.00879 0.00157 -0.22804
Se1 0.00087 -0.00058 0.00354
Se2 0.00068 0.00000 0.00383
Se3 0.00105 -0.00087 0.00144
Se4 -0.00005 0.00157 0.00257
Se5 -0.00026 0.00002 -0.00021
Se6 -0.00086 -0.00019 -0.00033
Se7 0.00141 0.00125 0.00341
Se8 0.00155 -0.00144 0.00196

Cl1 moved by 0.01500 0.00000 -0.00001
Si1 -0.00005 -0.00057 0.00026
Si2 -0.00008 0.00028 0.00022
Si3 0.00094 0.00009 0.00054
Si4 0.02271 -0.00029 0.00891
Si5 -0.00052 0.00010 -0.00036
Si6 0.00100 -0.00034 -0.00064
Cl1 -0.02940 0.00047 -0.01058
Cl2 0.00199 -0.00058 -0.00011
Cl3 -0.00292 -0.00493 -0.00814
Cl4 -0.00001 -0.00009 -0.00021
Cl5 0.00139 0.00047 -0.00032
Cl6 0.00801 0.00017 0.01874
Cl7 -0.00289 0.00487 -0.00829
Cl8 -0.00029 -0.00008 -0.00081
Se1 0.00031 -0.00008 0.00065
Se2 -0.00002 -0.00006 0.00039
Se3 -0.00041 0.00022 -0.00053
Se4 -0.00001 -0.00005 -0.00031
Se5 -0.00047 0.00023 0.00026
Se6 -0.00026 -0.00021 -0.00107
Se7 0.00025 0.00051 0.00091
Se8 0.00074 -0.00014 0.00050

Cl1 moved by -0.01500 0.00000 0.00001
Si1 0.00035 0.00010 0.00034
Si2 -0.00087 0.00022 0.00019
Si3 -0.00034 -0.00008 -0.00083
Si4 -0.02354 0.00026 -0.01015
Si5 0.00023 0.00036 -0.00020
Si6 -0.00005 -0.00014 0.00027
Cl1 0.02981 -0.00034 0.01335
Cl2 -0.00176 -0.00037 0.00074
Cl3 0.00267 0.00437 0.00790
Cl4 -0.00020 0.00009 0.00013
Cl5 -0.00106 0.00016 0.00052
Cl6 -0.00768 -0.00017 -0.01837
Cl7 0.00273 -0.00400 0.00761
Cl8 -0.00015 -0.00004 -0.00060
Se1 0.00050 -0.00012 0.00025
Se2 0.00000 -0.00012 0.00066
Se3 -0.00041 -0.00002 -0.00039
Se4 0.00002 0.00023 -0.00077
Se5 -0.00091 0.00021 -0.00160
Se6 -0.00056 -0.00062 -0.00081
Se7 0.00058 0.00032 0.00095
Se8 0.00064 -0.00031 0.00081

Cl1 moved by 0.00000 0.01500 -0.00001
Si1 -0.00005 -0.00010 -0.00011
Si2 -0.00048 -0.00002 0.00040
Si3 0.00053 -0.00215 0.00006
Si4 -0.00059 0.02269 0.00106
Si5 -0.00077 0.00020 -0.00072
Si6 0.00055 -0.00096 -0.00022
Cl1 0.00078 -0.02920 -0.00064
Cl2 0.00015 0.00140 -0.00002
Cl3 -0.00467 0.00346 0.01606
Cl4 -0.00028 0.00287 -0.00012
Cl5 0.00012 0.00189 0.00037
Cl6 0.00019 -0.00483 0.00013
Cl7 0.00391 0.00322 -0.01529
Cl8 -0.00024 0.00011 -0.00075
Se1 0.00061 0.00002 0.00071
Se2 0.00011 0.00014 0.00045
Se3 -0.00031 0.00005 -0.00045
Se4 -0.00007 0.00053 -0.00055
Se5 -0.00065 0.00011 -0.00062
Se6 -0.00018 0.00022 -0.00159
Se7 0.00050 0.00037 0.00075
Se8 0.00085 -0.00002 0.00107

Cl1 moved by 0.00000 -0.01500 0.00001
Si1 0.00036 -0.00037 0.00072
Si2 -0.00048 0.00052 0.00000
Si3 0.00007 0.00216 -0.00034
Si4 -0.00005 -0.02272 -0.00238
Si5 0.00046 0.00024 0.00016
Si6 0.00043 0.00047 -0.00013
Cl1 -0.00007 0.02935 0.00342
Cl2 0.00008 -0.00229 0.00064
Cl3 0.00426 -0.00401 -0.01608
Cl4 0.00009 -0.00291 0.00004
Cl5 0.00020 -0.00130 -0.00018
Cl6 -0.00005 0.00484 -0.00016
Cl7 -0.00422 -0.00236 0.01481
Cl8 -0.00020 -0.00023 -0.00066
Se1 0.00020 -0.00021 0.00018
Se2 -0.00014 -0.00032 0.00061
Se3 -0.00051 0.00015 -0.00046
Se4 0.00009 -0.00035 -0.00054
Se5 -0.00073 0.00034 -0.00070
Se6 -0.00066 -0.00103 -0.00031
Se7 0.00033 0.00045 0.00111
Se8 0.00053 -0.00042 0.00025

Cl1 moved by -0.00037 -0.00216 0.01484
Si1 0.00054 0.00054 -0.00143
Si2 -0.00168 -0.00045 -0.00227
Si3 0.00071 -0.00025 0.00795
Si4 0.00954 -0.00037 0.24658
Si5 -0.00133 0.00176 -0.00320
Si6 -0.00025 -0.00164 -0.00256
Cl1 -0.01175 0.00165 -0.29640
Cl2 -0.00017 0.00063 -0.00128
Cl3 -0.00395 0.00897 0.01427
Cl4 -0.00062 -0.00015 -0.00124
Cl5 -0.00004 -0.00060 -0.00119
Cl6 0.01106 0.00079 0.01396
Cl7 -0.00484 -0.00923 0.01831
Cl8 -0.00032 -0.00013 -0.00435
Se1 0.00081 -0.00075 0.00185
Se2 0.00041 0.00057 0.00209
Se3 -0.00021 -0.00038 0.00093
Se4 0.00054 0.00049 0.00120
Se5 0.00086 -0.00040 0.00078
Se6 -0.00040 -0.00138 0.00295
Se7 0.00027 0.00077 0.00128
Se8 0.00081 -0.00044 0.00176

Cl1 moved by 0.00037 0.00216 -0.01484
Si1 -0.00024 -0.00099 0.00202
Si2 0.00072 0.00095 0.00266
Si3 -0.00009 0.00023 -0.00810
Si4 -0.00907 0.00095 -0.22743
Si5 0.00103 -0.00130 0.00261
Si6 0.00123 0.00114 0.00217
Cl1 0.01111 -0.00216 0.27804
Cl2 0.00040 -0.00145 0.00187
Cl3 0.00354 -0.00928 -0.01420
Cl4 0.00040 0.00017 0.00115
Cl5 0.00036 0.00115 0.00136
Cl6 -0.01057 -0.00074 -0.01361
Cl7 0.00444 0.00977 -0.01840
Cl8 -0.00012 0.00001 0.00289
Se1 0.00000 0.00055 -0.00095
Se2 -0.00044 -0.00074 -0.00104
Se3 -0.00061 0.00059 -0.00184
Se4 -0.00053 -0.00031 -0.00229
Se5 -0.00229 0.00084 -0.00212
Se6 -0.00041 0.00060 -0.00492
Se7 0.00056 0.00005 0.00057
Se8 0.00056 -0.00001 -0.00044

Cl2 moved by 0.01500 0.00000 -0.00001
Si1 0.00065 -0.00092 0.00081
Si2 -0.00055 0.00029 0.00047
Si3 0.06623 0.07691 -0.03571
Si4 -0.00007 -0.00131 0.00070
Si5 -0.00104 -0.00017 -0.00070
Si6 0.00130 -0.00041 0.00056
Cl1 0.00210 0.00013 0.00048
Cl2 -0.08416 -0.09417 0.04189
Cl3 -0.00036 0.00033 -0.00014
Cl4 0.02088 0.01569 -0.00195
Cl5 -0.00351 -0.00272 -0.00033
Cl6 -0.00014 -0.00032 -0.00055
Cl7 0.00110 0.00122 0.00078
Cl8 -0.00298 0.00404 -0.00493
Se1 0.00051 -0.00001 -0.00020
Se2 -0.00015 -0.00009 0.00057
Se3 -0.00049 0.00024 -0.00088
Se4 0.00047 0.00028 0.00004
Se5 -0.00036 0.00097 -0.00090
Se6 -0.00043 -0.00036 -0.00122
Se7 0.00035 0.00044 0.00063
Se8 0.00066 -0.00005 0.00057

Cl2 moved by -0.01500 0.00000 0.00001
Si1 -0.00033 0.00045 -0.00020
Si2 -0.00042 0.00022 -0.00010
Si3 -0.06584 -0.07977 0.03674
Si4 -0.00058 0.00128 -0.00044
Si5 0.00071 0.00062 0.00011
Si6 -0.00030 -0.00008 -0.00095
Cl1 -0.00165 0.00005 0.00095
Cl2 0.08489 0.09633 -0.04253
Cl3 0.00004 -0.00089 -0.00006
Cl4 -0.02151 -0.01614 0.00192
Cl5 0.00386 0.00343 0.00050
Cl6 0.00036 0.00032 0.00062
Cl7 -0.00129 -0.00033 -0.00137
Cl8 0.00263 -0.00411 0.00345
Se1 0.00031 -0.00019 0.00109
Se2 0.00012 -0.00009 0.00050
Se3 -0.00033 -0.00003 -0.00003
Se4 -0.00047 -0.00011 -0.00112
Se5 -0.00102 -0.00052 -0.00042
Se6 -0.00039 -0.00047 -0.00064
Se7 0.00048 0.00040 0.00122
Se8 0.00073 -0.00039 0.00075

Cl2 moved by 0.00000 0.01500 -0.00001
Si1 0.00046 -0.00062 0.00064
Si2 -0.00073 0.00080 0.00171
Si3 0.07412 0.15814 -0.06035
Si4 0.00054 -0.00283 -0.00210
Si5 -0.00127 -0.00021 -0.00069
Si6 0.00088 -0.00125 0.00046
Cl1 0.00012 0.00192 0.00206
Cl2 -0.09180 -0.19471 0.07175
Cl3 -0.00081 0.00103 0.00045
Cl4 0.01022 0.00392 -0.00193
Cl5 0.00326 0.02564 -0.00224
Cl6 -0.00082 0.00129 0.00147
Cl7 0.00065 0.00099 0.00048
Cl8 0.00419 0.00277 -0.00978
Se1 0.00059 0.00024 0.00003
Se2 -0.00004 0.00020 0.00025
Se3 -0.00052 0.00139 0.00077
Se4 0.00021 0.00003 -0.00142
Se5 0.00039 0.00133 -0.00080
Se6 -0.00036 -0.00024 -0.00144
Se7 0.00038 0.00035 0.00029
Se8 0.00034 -0.00017 0.00039

Cl2 moved by 0.00000 -0.01500 0.00001
Si1 -0.00015 0.00016 -0.00007
Si2 -0.00023 -0.00030 -0.00133
Si3 -0.07997 -0.16717 0.06531
Si4 -0.00112 0.00283 0.00225
Si5 0.00096 0.00062 0.00010
Si6 0.00011 0.00076 -0.00083
Cl1 0.00033 -0.00177 -0.00059
Cl2 0.09867 0.20354 -0.07648
Cl3 0.00047 -0.00157 -0.00063
Cl4 -0.01052 -0.00386 0.00186
Cl5 -0.00300 -0.02594 0.00248
Cl6 0.00100 -0.00126 -0.00134
Cl7 -0.00089 -0.00016 -0.00109
Cl8 -0.00468 -0.00282 0.00842
Se1 0.00022 -0.00041 0.00088
Se2 0.00002 -0.00038 0.00082
Se3 -0.00029 -0.00119 -0.00170
Se4 -0.00019 0.00014 0.00037
Se5 -0.00175 -0.00085 -0.00053
Se6 -0.00047 -0.00058 -0.00043
Se7 0.00045 0.00048 0.00157
Se8 0.00104 -0.00027 0.00094

Cl2 moved by -0.00037 -0.00216 0.01484
Si1 -0.00093 0.00074 -0.00091
Si2 0.00008 -0.00068 -0.00159
Si3 -0.04741 -0.08752 0.06086
Si4 0.00018 0.00075 0.00406
Si5 0.00026 -0.00027 0.00012
Si6 0.00056 0.00034 -0.00099
Cl1 -0.00023 -0.00054 -0.00109
Cl2 0.05851 0.10539 -0.07721
Cl3 -0.00006 -0.00098 -0.00079
Cl4 -0.00167 -0.00157 -0.00448
Cl5 -0.00069 -0.00186 -0.00407
Cl6 -0.00049 0.00090 0.00070
Cl7 0.00083 0.00110 0.00041
Cl8 -0.00875 -0.01565 0.01698
Se1 0.00030 0.00013 0.00138
Se2 -0.00007 -0.00025 0.00101
Se3 -0.00053 0.00078 0.00125
Se4 0.00050 0.00054 0.00169
Se5 -0.00140 -0.00093 0.00031
Se6 -0.00056 -0.00049 -0.00065
Se7 0.00055 0.00046 0.00192
Se8 0.00103 -0.00040 0.00111

Cl2 moved by 0.00037 0.00216 -0.01484
Si1 0.00125 -0.00121 0.00151
Si2 -0.00106 0.00118 0.00200
Si3 0.04614 0.08433 -0.06104
Si4 -0.00079 -0.00072 -0.00387
Si5 -0.00058 0.00074 -0.00073
Si6 0.00041 -0.00086 0.00061
Cl1 0.00068 0.00065 0.00254
Cl2 -0.05633 -0.10290 0.07745
Cl3 -0.00027 0.00041 0.00061
Cl4 0.00157 0.00167 0.00433
Cl5 0.00103 0.00256 0.00421
Cl6 0.00070 -0.00087 -0.00058
Cl7 -0.00103 -0.00025 -0.00097
Cl8 0.00807 0.01510 -0.01784
Se1 0.00053 -0.00033 -0.00049
Se2 0.00005 0.00007 0.00005
Se3 -0.00027 -0.00062 -0.00221
Se4 -0.00050 -0.00038 -0.00283
Se5 0.00004 0.00142 -0.00167
Se6 -0.00026 -0.00034 -0.00122
Se7 0.00028 0.00037 -0.00005
Se8 0.00034 -0.00004 0.00020

Cl3 moved by 0.01500 0.00000 -0.00001
Si1 -0.00054 -0.00055 0.00094
Si2 0.00051 0.00052 0.00110
Si3 0.00053 0.00142 0.00050
Si4 0.06479 -0.07971 -0.03420
Si5 0.00040 0.00030 0.00038
Si6 0.00026 -0.00039 -0.00024
Cl1 -0.00262 -0.00440 -0.00378
Cl2 -0.00009 -0.00107 0.00032
Cl3 -0.08322 0.09662 0.03915
Cl4 -0.00033 0.00025 -0.00056
Cl5 0.00155 -0.00071 0.00138
Cl6 0.02098 -0.01612 -0.00131
Cl7 -0.00382 0.00365 -0.00080
Cl8 0.00100 -0.00007 -0.00088
Se1 -0.00014 0.00012 -0.00055
Se2 -0.00005 0.00000 0.00023
Se3 -0.00039 0.00006 -0.00058
Se4 -0.00016 0.00003 -0.00054
Se5 -0.00055 0.00046 -0.00096
Se6 -0.00054 -0.00036 -0.00109
Se7 0.00163 0.00056 0.00204
Se8 0.00081 -0.00061 -0.00053

Cl3 moved by -0.01500 0.00000 0.00001
Si1 0.00088 0.00010 -0.00036
Si2 -0.00151 -0.00001 -0.00072
Si3 0.00012 -0.00143 -0.00076
Si4 -0.06522 0.07688 0.03329
Si5 -0.00070 0.00016 -0.00098
Si6 0.00071 -0.00011 -0.00014
Cl1 0.00296 0.00457 0.00526
Cl2 0.00032 0.00021 0.00030
Cl3 0.08243 -0.09422 -0.03821
Cl4 0.00011 -0.00025 0.00049
Cl5 -0.00127 0.00130 -0.00123
Cl6 -0.02037 0.01568 0.00136
Cl7 0.00356 -0.00263 0.00020
Cl8 -0.00145 0.00001 -0.00053
Se1 0.00096 -0.00031 0.00145
Se2 0.00003 -0.00018 0.00083
Se3 -0.00043 0.00014 -0.00032
Se4 0.00018 0.00014 -0.00052
Se5 -0.00083 -0.00002 -0.00036
Se6 -0.00028 -0.00047 -0.00077
Se7 -0.00078 0.00028 -0.00013
Se8 0.00058 0.00017 0.00188

Cl3 moved by 0.00000 0.01500 -0.00001
Si1 -0.00045 0.00018 -0.00103
Si2 -0.00120 -0.00094 -0.00098
Si3 -0.00050 -0.00329 0.00136
Si4 -0.07503 0.16361 0.05748
Si5 -0.00044 0.00042 -0.00099
Si6 0.00045 -0.00025 -0.00013
Cl1 -0.00439 0.00381 0.01030
Cl2 0.00073 0.00088 -0.00020
Cl3 0.09187 -0.20113 -0.06802
Cl4 0.00073 0.00136 -0.00132
Cl5 -0.00084 0.00122 -0.00068
Cl6 -0.01018 0.00407 0.00179
Cl7 -0.00316 0.02579 0.00112
Cl8 -0.00007 0.00156 -0.00138
Se1 0.00099 0.00089 -0.00047
Se2 0.00031 -0.00002 0.00082
Se3 -0.00003 -0.00014 -0.00025
Se4 0.00026 0.00041 -0.00021
Se5 -0.00078 0.00004 -0.00061
Se6 -0.00022 -0.00052 -0.00056
Se7 0.00108 0.00082 0.00097
Se8 0.00087 0.00123 0.00299

Cl3 moved by 0.00000 -0.01500 0.00001
Si1 0.00076 -0.00059 0.00161
Si2 0.00020 0.00144 0.00135
Si3 0.00107 0.00331 -0.00151
Si4 0.08105 -0.17322 -0.06231
Si5 0.00014 0.00005 0.00043
Si6 0.00051 -0.00025 -0.00025
Cl1 0.00488 -0.00365 -0.00897
Cl2 -0.00049 -0.00172 0.00080
Cl3 -0.09902 0.21082 0.07302
Cl4 -0.00091 -0.00134 0.00119
Cl5 0.00118 -0.00068 0.00085
Cl6 0.01050 -0.00402 -0.00171
Cl7 0.00299 -0.02579 -0.00176
Cl8 -0.00038 -0.00163 -0.00009
Se1 -0.00019 -0.00110 0.00138
Se2 -0.00033 -0.00016 0.00024
Se3 -0.00078 0.00032 -0.00066
Se4 -0.00023 -0.00024 -0.00085
Se5 -0.00059 0.00042 -0.00073
Se6 -0.00062 -0.00031 -0.00131
Se7 -0.00026 0.00001 0.00089
Se8 0.00051 -0.00166 -0.00161

Cl3 moved by -0.00037 -0.00216 0.01484
Si1 -0.00042 -0.00080 0.00068
Si2 -0.00018 -0.00011 -0.00051
Si3 0.00101 -0.00004 0.00294
Si4 -0.02282 0.03546 0.04022
Si5 -0.00148 0.00048 -0.00175
Si6 0.00073 -0.00030 -0.00069
Cl1 -0.00690 0.01537 0.01561
Cl2 0.00000 -0.00007 -0.00024
Cl3 0.02644 -0.04274 -0.05457
Cl4 -0.00080 -0.00110 0.00083
Cl5 0.00153 -0.00058 0.00124
Cl6 0.00159 0.00048 -0.00476
Cl7 -0.00001 -0.00564 -0.00500
Cl8 -0.00069 -0.00002 -0.00187
Se1 0.00042 -0.00153 0.00453
Se2 0.00000 0.00003 0.00085
Se3 -0.00011 0.00033 0.00010
Se4 0.00006 0.00014 -0.00013
Se5 -0.00083 -0.00025 -0.00015
Se6 -0.00017 -0.00045 -0.00063
Se7 0.00211 0.00065 0.00204
Se8 0.00050 0.00069 0.00128

Cl3 moved by 0.00037 0.00216 -0.01484
Si1 0.00071 0.00034 -0.00007
Si2 -0.00079 0.00060 0.00089
Si3 -0.00041 0.00007 -0.00315
Si4 0.02211 -0.03539 -0.03919
Si5 0.00114 -0.00002 0.00115
Si6 0.00024 -0.00020 0.00032
Cl1 0.00748 -0.01559 -0.01454
Cl2 0.00024 -0.00079 0.00086
Cl3 -0.02662 0.04221 0.05380
Cl4 0.00060 0.00115 -0.00097
Cl5 -0.00127 0.00116 -0.00112
Cl6 -0.00149 -0.00037 0.00486
Cl7 -0.00025 0.00661 0.00436
Cl8 0.00024 -0.00010 0.00043
Se1 0.00037 0.00127 -0.00346
Se2 -0.00002 -0.00021 0.00022
Se3 -0.00070 -0.00013 -0.00100
Se4 -0.00004 0.00004 -0.00093
Se5 -0.00056 0.00068 -0.00116
Se6 -0.00066 -0.00038 -0.00123
Se7 -0.00122 0.00019 -0.00013
Se8 0.00088 -0.00112 0.00006

Cl4 moved by 0.01500 0.00000 -0.00001
Si1 0.00060 0.00015 -0.00055
Si2 -0.00124 -0.00036 -0.00061
Si3 0.22514 -0.00021 0.06275
Si4 0.00203 0.00004 0.00104
Si5 -0.00118 -0.00042 -0.00089
Si6 0.00178 -0.00064 0.00005
Cl1 0.00032 -0.00013 0.00017
Cl2 0.02149 0.01012 0.00071
Cl3 -0.00038 0.00054 -0.00069
Cl4 -0.27571 0.00052 -0.07352
Cl5 0.02101 -0.01023 0.00067
Cl6 -0.00100 0.00001 -0.00017
Cl7 -0.00036 -0.00048 -0.00105
Cl8 0.00763 0.00007 0.01051
Se1 0.00038 -0.00008 0.00048
Se2 -0.00006 0.00001 0.00135
Se3 -0.00091 -0.00011 0.00058
Se4 0.00056 0.00067 -0.00084
Se5 -0.00087 0.00042 -0.00081
Se6 -0.00074 -0.00019 -0.00142
Se7 0.00051 0.00056 0.00158
Se8 0.00100 -0.00027 0.00066

Cl4 moved by -0.01500 0.00000 0.00001
Si1 -0.00029 -0.00061 0.00116
Si2 0.00027 0.00084 0.00097
Si3 -0.20777 0.00017 -0.05709
Si4 -0.00265 -0.00006 -0.00078
Si5 0.00084 0.00090 0.00031
Si6 -0.00078 0.00014 -0.00042
Cl1 0.00013 0.00024 0.00125
Cl2 -0.02089 -0.01063 -0.00008
Cl3 0.00006 -0.00110 0.00050
Cl4 0.25801 -0.00050 0.06729
Cl5 -0.02034 0.01045 -0.00046
Cl6 0.00121 -0.00001 0.00026
Cl7 0.00014 0.00134 0.00043
Cl8 -0.00805 -0.00019 -0.01176
Se1 0.00044 -0.00012 0.00042
Se2 0.00003 -0.00018 -0.00027
Se3 0.00010 0.00031 -0.00150
Se4 -0.00055 -0.00049 -0.00022
Se5 -0.00051 0.00002 -0.00052
Se6 -0.00010 -0.00062 -0.00044
Se7 0.00031 0.00027 0.00028
Se8 0.00039 -0.00017 0.00066

Cl4 moved by 0.00000 0.01500 -0.00001
Si1 0.00010 -0.00021 0.00026
Si2 -0.00046 0.00038 0.00047
Si3 -0.00088 0.02113 -0.00051
Si4 -0.00027 -0.00190 -0.00019
Si5 -0.00045 0.00038 -0.00042
Si6 0.00064 -0.00093 -0.00020
Cl1 0.00013 0.00297 0.00097
Cl2 0.01610 0.00346 -0.00039
Cl3 0.00008 0.00106 -0.00101
Cl4 0.00113 -0.02975 -0.00045
Cl5 -0.01566 0.00432 0.00070
Cl6 0.00012 0.00009 0.00006
Cl7 -0.00044 0.00171 0.00078
Cl8 -0.00012 -0.00490 -0.00070
Se1 0.00049 -0.00015 0.00047
Se2 0.00003 0.00033 0.00049
Se3 -0.00030 0.00018 -0.00033
Se4 0.00023 0.00043 -0.00119
Se5 -0.00061 0.00024 -0.00048
Se6 -0.00092 0.00098 0.00008
Se7 0.00042 0.00041 0.00096
Se8 0.00064 -0.00024 0.00063

Cl4 moved by 0.00000 -0.01500 0.00001
Si1 0.00021 -0.00026 0.00035
Si2 -0.00050 0.00013 -0.00009
Si3 0.00004 -0.02110 -0.00016
Si4 -0.00035 0.00189 0.00043
Si5 0.00014 0.00009 -0.00017
Si6 0.00032 0.00043 -0.00019
Cl1 0.00030 -0.00281 0.00046
Cl2 -0.01572 -0.00432 0.00097
Cl3 -0.00042 -0.00164 0.00086
Cl4 -0.00005 0.02971 0.00095
Cl5 0.01614 -0.00376 -0.00055
Cl6 0.00010 -0.00009 0.00003
Cl7 0.00020 -0.00083 -0.00136
Cl8 -0.00043 0.00478 -0.00082
Se1 0.00033 -0.00005 0.00043
Se2 -0.00005 -0.00051 0.00056
Se3 -0.00051 0.00003 -0.00058
Se4 -0.00021 -0.00026 0.00011
Se5 -0.00077 0.00020 -0.00084
Se6 0.00010 -0.00184 -0.00198
Se7 0.00040 0.00042 0.00090
Se8 0.00073 -0.00020 0.00070

Cl4 moved by -0.00037 -0.00216 0.01484
Si1 0.00006 0.00013 -0.00026
Si2 -0.00116 -0.00084 -0.00091
Si3 0.05168 -0.00314 0.03970
Si4 -0.00015 0.00018 0.00282
Si5 -0.00089 0.00071 -0.00080
Si6 0.00133 -0.00049 -0.00012
Cl1 0.00006 -0.00043 -0.00052
Cl2 -0.00468 -0.00315 -0.00431
Cl3 -0.00073 -0.00176 0.00079
Cl4 -0.06343 0.00344 -0.05044
Cl5 0.00054 0.00172 -0.00460
Cl6 -0.00008 0.00000 -0.00027
Cl7 -0.00065 0.00168 0.00040
Cl8 0.01813 0.00081 0.01344
Se1 0.00054 -0.00031 0.00071
Se2 -0.00007 0.00003 0.00164
Se3 0.00010 -0.00013 -0.00007
Se4 -0.00026 -0.00012 0.00105
Se5 -0.00073 0.00016 -0.00063
Se6 -0.00114 0.00119 0.00032
Se7 0.00041 0.00065 0.00126
Se8 0.00111 -0.00032 0.00080

Cl4 moved by 0.00037 0.00216 -0.01484
Si1 0.00024 -0.00059 0.00085
Si2 0.00020 0.00136 0.00130
Si3 -0.05088 0.00325 -0.04074
Si4 -0.00044 -0.00020 -0.00260
Si5 0.00059 -0.00025 0.00022
Si6 -0.00039 -0.00001 -0.00028
Cl1 0.00038 0.00055 0.00195
Cl2 0.00477 0.00223 0.00496
Cl3 0.00037 0.00116 -0.00092
Cl4 0.06294 -0.00358 0.05083
Cl5 -0.00037 -0.00108 0.00479
Cl6 0.00029 0.00000 0.00036
Cl7 0.00040 -0.00078 -0.00098
Cl8 -0.01818 -0.00089 -0.01452
Se1 0.00027 0.00011 0.00020
Se2 0.00005 -0.00021 -0.00060
Se3 -0.00093 0.00034 -0.00085
Se4 0.00029 0.00033 -0.00218
Se5 -0.00065 0.00029 -0.00070
Se6 0.00033 -0.00207 -0.00223
Se7 0.00043 0.00017 0.00060
Se8 0.00026 -0.00012 0.00052

Se1 moved by 0.01500 0.00000 -0.00001
Si1 0.03119 -0.04282 -0.01714
Si2 -0.00001 0.00230 0.00467
Si3 0.00038 -0.00076 -0.00069
Si4 0.00095 -0.00080 -0.00143
Si5 0.01382 -0.00139 0.00250
Si6 -0.00131 0.00335 0.00415
Cl1 0.00013 0.00026 0.00114
Cl2 0.00022 -0.00024 0.00022
Cl3 -0.00071 0.00030 0.00000
Cl4 -0.00014 0.00007 0.00010
Cl5 0.00018 0.00066 0.00045
Cl6 -0.00040 0.00011 0.00056
Cl7 -0.00019 0.00032 -0.00047
Cl8 -0.00022 0.00004 -0.00050
Se1 -0.05848 0.05406 0.01005
Se2 0.00390 -0.00044 -0.00169
Se3 -0.00435 -0.00458 -0.00381
Se4 0.00013 -0.00048 -0.00147
Se5 -0.00278 0.00116 -0.00209
Se6 0.00413 -0.00311 0.00813
Se7 0.01171 -0.00941 -0.00291
Se8 0.00182 0.00140 0.00022

Se1 moved by -0.01500 0.00000 0.00001
Si1 -0.03064 0.04328 0.01782
Si2 -0.00103 -0.00186 -0.00435
Si3 0.00021 0.00076 0.00047
Si4 -0.00160 0.00078 0.00168
Si5 -0.01415 0.00178 -0.00399
Si6 0.00226 -0.00383 -0.00447
Cl1 0.00032 -0.00015 0.00027
Cl2 0.00002 -0.00062 0.00039
Cl3 0.00039 -0.00087 -0.00018
Cl4 -0.00007 -0.00008 -0.00019
Cl5 0.00014 -0.00009 -0.00026
Cl6 0.00062 -0.00010 -0.00048
Cl7 -0.00003 0.00055 -0.00016
Cl8 -0.00022 -0.00016 -0.00093
Se1 0.05907 -0.05527 -0.00844
Se2 -0.00392 0.00019 0.00275
Se3 0.00359 0.00475 0.00286
Se4 -0.00011 0.00066 0.00040
Se5 0.00139 -0.00070 0.00073
Se6 -0.00487 0.00226 -0.00987
Se7 -0.01094 0.01056 0.00482
Se8 -0.00045 -0.00185 0.00114

Se1 moved by 0.00000 0.01500 -0.00001
Si1 -0.04427 0.11234 0.04040
Si2 -0.00625 -0.00484 -0.00474
Si3 0.00006 0.00015 0.00040
Si4 -0.00043 -0.00142 0.00093
Si5 -0.00230 0.01791 0.00788
Si6 -0.00376 -0.00295 -0.00276
Cl1 0.00024 0.00017 0.00006
Cl2 0.00021 -0.00010 0.00059
Cl3 0.00007 0.00071 -0.00139
Cl4 -0.00008 -0.00006 -0.00027
Cl5 0.00012 0.00005 0.00029
Cl6 -0.00011 0.00008 -0.00019
Cl7 0.00002 0.00172 0.00058
Cl8 -0.00010 -0.00011 -0.00121
Se1 0.05706 -0.16092 -0.04449
Se2 0.00051 0.00663 0.00158
Se3 -0.00511 0.00436 0.01236
Se4 0.00054 0.00166 0.00058
Se5 0.00459 0.00375 -0.01142
Se6 -0.00240 -0.00095 -0.00432
Se7 0.00004 0.00784 0.00397
Se8 0.00134 0.01397 0.00117

Se1 moved by 0.00000 -0.01500 0.00001
Si1 0.04105 -0.10619 -0.03726
Si2 0.00525 0.00536 0.00512
Si3 0.00054 -0.00014 -0.00062
Si4 -0.00018 0.00144 -0.00064
Si5 0.00193 -0.01749 -0.00930
Si6 0.00474 0.00237 0.00232
Cl1 0.00020 -0.00006 0.00134
Cl2 0.00003 -0.00076 0.00003
Cl3 -0.00037 -0.00127 0.00114
Cl4 -0.00013 0.00005 0.00018
Cl5 0.00020 0.00051 -0.00010
Cl6 0.00031 -0.00007 0.00028
Cl7 -0.00025 -0.00087 -0.00121
Cl8 -0.00034 -0.00001 -0.00022
Se1 -0.05235 0.15389 0.04355
Se2 -0.00047 -0.00689 -0.00048
Se3 0.00419 -0.00411 -0.01309
Se4 -0.00053 -0.00148 -0.00162
Se5 -0.00605 -0.00333 0.01018
Se6 0.00152 0.00020 0.00238
Se7 0.00075 -0.00694 -0.00209
Se8 -0.00006 -0.01422 0.00012

Se1 moved by -0.00037 -0.00216 0.01484
Si1 -0.01094 0.02542 0.03698
Si2 0.00412 0.00375 0.00759
Si3 0.00113 0.00023 -0.00322
Si4 -0.00114 -0.00113 -0.00207
Si5 0.00396 0.00340 0.15167
Si6 0.00323 0.00441 0.00787
Cl1 0.00042 0.00030 0.00224
Cl2 -0.00054 -0.00090 0.00114
Cl3 -0.00115 -0.00131 0.00384
Cl4 -0.00008 0.00002 0.00025
Cl5 0.00004 0.00051 0.00063
Cl6 0.00116 0.00012 0.00049
Cl7 -0.00055 0.00145 0.00144
Cl8 -0.00031 -0.00005 0.00074
Se1 0.00228 -0.02233 -0.21259
Se2 -0.00227 -0.00214 -0.00353
Se3 -0.00295 0.01235 0.01256
Se4 -0.00097 -0.00128 -0.00442
Se5 -0.00210 -0.00475 0.00521
Se6 0.00478 -0.00333 0.00393
Se7 0.00127 -0.00501 -0.00649
Se8 0.00062 -0.00973 -0.00428

Se1 moved by 0.00037 0.00216 -0.01484
Si1 0.01151 -0.02613 -0.03681
Si2 -0.00505 -0.00314 -0.00709
Si3 -0.00052 -0.00021 0.00297
Si4 0.00059 0.00112 0.00227
Si5 -0.00342 -0.00310 -0.14195
Si6 -0.00229 -0.00493 -0.00826
Cl1 0.00002 -0.00018 -0.00082
Cl2 0.00077 0.00003 -0.00051
Cl3 0.00086 0.00083 -0.00419
Cl4 -0.00014 -0.00003 -0.00033
Cl5 0.00029 0.00006 -0.00045
Cl6 -0.00099 -0.00011 -0.00042
Cl7 0.00033 -0.00063 -0.00210
Cl8 -0.00013 -0.00007 -0.00216
Se1 -0.00280 0.02251 0.20321
Se2 0.00231 0.00195 0.00457
Se3 0.00209 -0.01186 -0.01312
Se4 0.00099 0.00144 0.00336
Se5 0.00074 0.00508 -0.00639
Se6 -0.00552 0.00249 -0.00569
Se7 -0.00040 0.00564 0.00829
Se8 0.00079 0.00923 0.00561

Se2 moved by 0.01500 0.00000 -0.00001
Si1 0.00047 -0.00194 0.00463
Si2 0.03178 0.04399 -0.01841
Si3 0.00067 -0.00015 -0.00081
Si4 -0.00075 -0.00093 0.00004
Si5 -0.00184 -0.00326 0.00412
Si6 0.01444 0.00137 0.00100
Cl1 0.00021 0.00018 0.00115
Cl2 -0.00002 -0.00046 0.00024
Cl3 -0.00020 0.00004 -0.00004
Cl4 -0.00015 0.00004 -0.00010
Cl5 -0.00001 0.00053 0.00017
Cl6 0.00065 0.00023 -0.00020
Cl7 0.00035 0.00063 0.00022
Cl8 -0.00024 -0.00014 -0.00019
Se1 0.00433 0.00042 -0.00169
Se2 -0.06064 -0.05557 0.01214
Se3 -0.00029 0.00063 -0.00136
Se4 -0.00355 0.00515 -0.00413
Se5 0.00361 0.00281 0.00821
Se6 -0.00249 -0.00141 -0.00251
Se7 0.00152 -0.00124 0.00051
Se8 0.01216 0.00909 -0.00298

Se2 moved by -0.01500 0.00000 0.00001
Si1 -0.00024 0.00154 -0.00410
Si2 -0.03254 -0.04452 0.01894
Si3 -0.00006 0.00016 0.00061
Si4 0.00018 0.00092 0.00021
Si5 0.00152 0.00370 -0.00465
Si6 -0.01349 -0.00182 -0.00228
Cl1 0.00023 -0.00007 0.00026
Cl2 0.00025 -0.00040 0.00038
Cl3 -0.00013 -0.00060 -0.00015
Cl4 -0.00006 -0.00004 0.00001
Cl5 0.00033 0.00004 0.00001
Cl6 -0.00046 -0.00022 0.00027
Cl7 -0.00060 0.00023 -0.00086
Cl8 -0.00021 0.00002 -0.00125
Se1 -0.00350 -0.00055 0.00260
Se2 0.06041 0.05656 -0.01041
Se3 -0.00052 -0.00044 0.00045
Se4 0.00363 -0.00496 0.00304
Se5 -0.00490 -0.00234 -0.00942
Se6 0.00165 0.00057 0.00061
Se7 -0.00068 0.00208 0.00140
Se8 -0.01083 -0.00986 0.00434

Se2 moved by 0.00000 0.01500 -0.00001
Si1 0.00598 -0.00519 0.00515
Si2 0.04120 0.10550 -0.03782
Si3 0.00031 -0.00093 -0.00033
Si4 -0.00098 -0.00029 -0.00143
Si5 0.00433 -0.00234 0.00240
Si6 0.00259 0.01733 -0.00837
Cl1 0.00026 0.00028 0.00140
Cl2 0.00012 -0.00014 0.00019
Cl3 -0.00007 -0.00021 0.00004
Cl4 -0.00001 0.00041 0.00014
Cl5 0.00011 0.00061 0.00019
Cl6 0.00069 0.00035 -0.00013
Cl7 0.00008 0.00039 0.00015
Cl8 -0.00036 0.00038 -0.00026
Se1 0.00013 0.00670 -0.00062
Se2 -0.05407 -0.15235 0.04350
Se3 -0.00098 0.00166 -0.00160
Se4 0.00501 0.00355 -0.01313
Se5 0.00132 -0.00030 0.00278
Se6 -0.00617 0.00320 0.00963
Se7 -0.00010 0.01466 0.00029
Se8 0.00064 0.00673 -0.00217

Se2 moved by 0.00000 -0.01500 0.00001
Si1 -0.00569 0.00471 -0.00456
Si2 -0.04574 -0.11144 0.04077
Si3 0.00029 0.00094 0.00013
Si4 0.00037 0.00024 0.00169
Si5 -0.00462 0.00288 -0.00304
Si6 -0.00168 -0.01778 0.00719
Cl1 0.00019 -0.00017 0.00001
Cl2 0.00012 -0.00072 0.00043
Cl3 -0.00026 -0.00034 -0.00023
Cl4 -0.00020 -0.00042 -0.00023
Cl5 0.00022 -0.00005 -0.00001
Cl6 -0.00048 -0.00034 0.00020
Cl7 -0.00031 0.00050 -0.00077
Cl8 -0.00008 -0.00050 -0.00120
Se1 0.00075 -0.00682 0.00156
Se2 0.05800 0.15880 -0.04435
Se3 0.00016 -0.00147 0.00071
Se4 -0.00509 -0.00341 0.01222
Se5 -0.00275 0.00067 -0.00418
Se6 0.00526 -0.00400 -0.01140
Se7 0.00083 -0.01405 0.00155
Se8 0.00070 -0.00724 0.00351

Se2 moved by -0.00037 -0.00216 0.01484
Si1 0.00310 -0.00242 0.00657
Si2 -0.02518 -0.05782 0.04941
Si3 -0.00078 0.00042 -0.00336
Si4 0.00096 0.00060 -0.00263
Si5 0.00176 -0.00343 0.00706
Si6 0.00136 -0.00655 0.15169
Cl1 0.00009 -0.00006 0.00215
Cl2 0.00016 -0.00075 0.00076
Cl3 -0.00047 -0.00001 0.00024
Cl4 0.00069 -0.00010 0.00107
Cl5 0.00017 0.00054 0.00052
Cl6 -0.00029 -0.00068 0.00156
Cl7 0.00040 -0.00044 0.00171
Cl8 0.00003 -0.00012 0.00094
Se1 -0.00181 -0.00005 -0.00329
Se2 0.02035 0.06717 -0.22134
Se3 -0.00126 0.00096 -0.00402
Se4 -0.00423 -0.01326 0.01640
Se5 0.00354 0.00308 0.00291
Se6 -0.00061 0.00385 0.00209
Se7 0.00052 0.00587 -0.00435
Se8 0.00151 0.00320 -0.00608

Se2 moved by 0.00037 0.00216 -0.01484
Si1 -0.00273 0.00184 -0.00586
Si2 0.02369 0.05705 -0.04921
Si3 0.00138 -0.00041 0.00313
Si4 -0.00160 -0.00065 0.00287
Si5 -0.00212 0.00392 -0.00768
Si6 0.00032 0.00668 -0.14214
Cl1 0.00036 0.00017 -0.00073
Cl2 0.00008 -0.00011 -0.00015
Cl3 0.00014 -0.00054 -0.00042
Cl4 -0.00089 0.00009 -0.00115
Cl5 0.00016 0.00001 -0.00034
Cl6 0.00052 0.00072 -0.00152
Cl7 -0.00067 0.00133 -0.00241
Cl8 -0.00047 0.00001 -0.00240
Se1 0.00269 -0.00012 0.00420
Se2 -0.02060 -0.06671 0.21215
Se3 0.00044 -0.00074 0.00312
Se4 0.00411 0.01303 -0.01690
Se5 -0.00485 -0.00263 -0.00416
Se6 -0.00017 -0.00462 -0.00392
Se7 0.00033 -0.00490 0.00622
Se8 -0.00011 -0.00343 0.00733

Se5 moved by 0.01500 0.00000 -0.00001
Si1 0.00222 -0.00247 -0.00112
Si2 -0.00176 -0.00280 -0.00029
Si3 0.00026 -0.00119 -0.00073
Si4 -0.00015 0.00054 -0.00068
Si5 0.02319 0.02385 -0.01836
Si6 0.10254 -0.00532 0.04383
Cl1 0.00045 0.00010 0.00233
Cl2 0.00045 0.00063 -0.00025
Cl3 -0.00002 -0.00037 -0.00024
Cl4 -0.00028 0.00008 -0.00007
Cl5 0.00029 0.00045 -0.00007
Cl6 0.00041 -0.00004 0.00048
Cl7 -0.00015 0.00008 -0.00001
Cl8 -0.00017 0.00010 -0.00057
Se1 -0.00169 0.00520 -0.00025
Se2 0.00419 0.00193 0.00512
Se3 0.00068 0.00082 -0.00040
Se4 0.01143 -0.00008 0.00056
Se5 -0.17410 -0.02967 -0.03362
Se6 0.03087 0.00585 0.00278
Se7 0.00011 0.00137 0.00145
Se8 0.00124 0.00093 0.00012

Se5 moved by -0.01500 0.00000 0.00001
Si1 -0.00197 0.00201 0.00174
Si2 0.00087 0.00333 0.00070
Si3 0.00033 0.00123 0.00050
Si4 -0.00044 -0.00057 0.00091
Si5 -0.02321 -0.02207 0.01722
Si6 -0.10873 0.00499 -0.04791
Cl1 0.00000 0.00002 -0.00088
Cl2 -0.00021 -0.00151 0.00088
Cl3 -0.00031 -0.00018 0.00006
Cl4 0.00008 -0.00008 -0.00001
Cl5 0.00006 0.00009 0.00026
Cl6 -0.00020 0.00005 -0.00039
Cl7 -0.00008 0.00078 -0.00061
Cl8 -0.00027 -0.00022 -0.00087
Se1 0.00249 -0.00546 0.00119
Se2 -0.00430 -0.00214 -0.00416
Se3 -0.00159 -0.00059 -0.00049
Se4 -0.01157 -0.00004 -0.00165
Se5 0.18001 0.02872 0.03660
Se6 -0.03179 -0.00645 -0.00471
Se7 0.00072 -0.00056 0.00041
Se8 0.00012 -0.00136 0.00123

Se5 moved by 0.00000 0.01500 -0.00001
Si1 0.00240 -0.00266 0.00664
Si2 -0.00093 -0.00131 -0.00450
Si3 -0.00022 -0.00039 0.00002
Si4 -0.00067 0.00036 0.00139
Si5 0.03841 0.10190 -0.04853
Si6 -0.01770 0.01507 -0.01413
Cl1 0.00022 -0.00006 0.00007
Cl2 0.00085 0.00063 -0.00069
Cl3 0.00007 -0.00047 -0.00059
Cl4 0.00009 0.00002 -0.00010
Cl5 -0.00023 0.00173 0.00122
Cl6 0.00006 -0.00002 -0.00006
Cl7 0.00005 0.00048 -0.00048
Cl8 -0.00014 0.00014 -0.00090
Se1 0.00135 0.00346 -0.00404
Se2 0.00259 -0.00055 0.00343
Se3 0.00124 0.01437 -0.00800
Se4 0.00938 0.00704 0.00408
Se5 -0.03177 -0.14182 0.06500
Se6 -0.00636 -0.00263 -0.00239
Se7 -0.00057 0.00156 0.00094
Se8 0.00186 0.00314 0.00160

Se5 moved by 0.00000 -0.01500 0.00001
Si1 -0.00208 0.00219 -0.00597
Si2 -0.00008 0.00175 0.00489
Si3 0.00083 0.00044 -0.00025
Si4 0.00007 -0.00037 -0.00118
Si5 -0.03549 -0.09701 0.04489
Si6 0.01933 -0.01586 0.01399
Cl1 0.00021 0.00017 0.00136
Cl2 -0.00064 -0.00155 0.00134
Cl3 -0.00040 -0.00009 0.00040
Cl4 -0.00031 -0.00003 0.00001
Cl5 0.00055 -0.00116 -0.00100
Cl6 0.00016 0.00002 0.00015
Cl7 -0.00029 0.00038 -0.00013
Cl8 -0.00031 -0.00026 -0.00052
Se1 -0.00050 -0.00363 0.00484
Se2 -0.00255 0.00043 -0.00232
Se3 -0.00199 -0.01381 0.00699
Se4 -0.00957 -0.00695 -0.00513
Se5 0.02644 0.13770 -0.06354
Se6 0.00564 0.00191 0.00058
Se7 0.00140 -0.00073 0.00093
Se8 -0.00043 -0.00357 -0.00034

Se5 moved by -0.00037 -0.00216 0.01484
Si1 -0.00277 0.00395 0.00644
Si2 -0.00093 -0.00314 0.00968
Si3 0.00092 -0.00207 -0.00086
Si4 0.00027 -0.00002 -0.00133
Si5 -0.02453 -0.06230 0.04804
Si6 0.04970 -0.01053 0.04236
Cl1 0.00115 0.00012 0.00225
Cl2 -0.00025 -0.00076 0.00145
Cl3 -0.00050 -0.00019 0.00049
Cl4 -0.00028 0.00017 0.00002
Cl5 -0.00099 0.00237 0.00086
Cl6 0.00010 -0.00003 0.00019
Cl7 -0.00023 0.00015 0.00012
Cl8 -0.00039 0.00032 0.00048
Se1 -0.00103 -0.01131 0.00521
Se2 0.00816 0.00336 0.00419
Se3 -0.00112 -0.00144 -0.00422
Se4 -0.00524 -0.00371 -0.00848
Se5 -0.02707 0.08347 -0.10031
Se6 0.00388 0.00118 -0.00581
Se7 0.00116 0.00017 -0.00048
Se8 -0.00004 0.00022 -0.00029

Se5 moved by 0.00037 0.00216 -0.01484
Si1 0.00308 -0.00446 -0.00591
Si2 -0.00004 0.00363 -0.00929
Si3 -0.00031 0.00205 0.00065
Si4 -0.00087 0.00001 0.00157
Si5 0.02524 0.06477 -0.04863
Si6 -0.04965 0.00995 -0.04229
Cl1 -0.00067 0.00000 -0.00081
Cl2 0.00046 -0.00013 -0.00079
Cl3 0.00017 -0.00037 -0.00068
Cl4 0.00006 -0.00017 -0.00011
Cl5 0.00129 -0.00176 -0.00065
Cl6 0.00011 0.00003 -0.00010
Cl7 -0.00001 0.00070 -0.00074
Cl8 -0.00006 -0.00043 -0.00189
Se1 0.00192 0.01133 -0.00453
Se2 -0.00833 -0.00358 -0.00326
Se3 0.00032 0.00161 0.00339
Se4 0.00529 0.00392 0.00730
Se5 0.02549 -0.08506 0.09892
Se6 -0.00458 -0.00203 0.00393
Se7 -0.00033 0.00065 0.00235
Se8 0.00142 -0.00068 0.00157

Se6 moved by 0.01500 0.00000 -0.00001
Si1 -0.00124 0.00279 -0.00023
Si2 0.00174 0.00258 -0.00147
Si3 0.00098 -0.00041 0.00029
Si4 -0.00037 -0.00007 -0.00089
Si5 0.10474 0.00591 0.04345
Si6 0.02390 -0.02418 -0.01835
Cl1 0.00037 0.00029 0.00073
Cl2 0.00010 -0.00037 0.00016
Cl3 -0.00029 -0.00008 0.00018
Cl4 -0.00042 -0.00052 -0.00088
Cl5 0.00139 0.00097 0.00193
Cl6 0.00020 0.00001 0.00004
Cl7 -0.00018 0.00040 -0.00019
Cl8 -0.00039 0.00002 -0.00085
Se1 0.00485 -0.00204 0.00543
Se2 -0.00209 -0.00579 -0.00056
Se3 0.01083 -0.00011 0.00061
Se4 0.00107 -0.00039 -0.00046
Se5 0.03060 -0.00589 0.00350
Se6 -0.17710 0.02876 -0.03400
Se7 0.00092 -0.00069 0.00031
Se8 0.00039 -0.00120 0.00126

Se6 moved by -0.01500 0.00000 0.00001
Si1 0.00163 -0.00328 0.00085
Si2 -0.00276 -0.00208 0.00188
Si3 -0.00037 0.00042 -0.00052
Si4 -0.00022 0.00007 0.00115
Si5 -0.11242 -0.00566 -0.04771
Si6 -0.02263 0.02235 0.01742
Cl1 0.00007 -0.00018 0.00065
Cl2 0.00014 -0.00049 0.00045
Cl3 -0.00003 -0.00048 -0.00037
Cl4 0.00022 0.00050 0.00078
Cl5 -0.00103 -0.00038 -0.00168
Cl6 0.00000 -0.00001 0.00005
Cl7 -0.00005 0.00047 -0.00044
Cl8 -0.00006 -0.00014 -0.00057
Se1 -0.00414 0.00187 -0.00463
Se2 0.00205 0.00566 0.00166
Se3 -0.01182 0.00060 -0.00154
Se4 -0.00113 0.00053 -0.00058
Se5 -0.03207 0.00610 -0.00487
Se6 0.18376 -0.02815 0.03639
Se7 -0.00012 0.00151 0.00159
Se8 0.00100 0.00077 0.00005

Se6 moved by 0.00000 0.01500 -0.00001
Si1 0.00064 -0.00164 0.00501
Si2 -0.00265 -0.00221 -0.00616
Si3 -0.00009 -0.00052 -0.00044
Si4 -0.00040 0.00025 -0.00068
Si5 0.01983 0.01606 0.01387
Si6 -0.03548 0.09967 0.04477
Cl1 0.00042 0.00068 -0.00020
Cl2 0.00018 -0.00026 0.00025
Cl3 -0.00010 -0.00039 -0.00014
Cl4 0.00012 0.00143 0.00185
Cl5 0.00030 0.00070 0.00039
Cl6 0.00025 -0.00001 0.00029
Cl7 -0.00010 0.00037 -0.00027
Cl8 -0.00013 -0.00010 -0.00034
Se1 -0.00226 -0.00070 -0.00262
Se2 -0.00098 0.00349 0.00526
Se3 -0.01050 0.00752 -0.00499
Se4 -0.00161 0.01426 0.00691
Se5 0.00551 -0.00210 0.00082
Se6 0.02607 -0.14140 -0.06386
Se7 -0.00066 0.00398 -0.00032
Se8 0.00165 0.00092 0.00062

Se6 moved by 0.00000 -0.01500 0.00001
Si1 -0.00038 0.00125 -0.00441
Si2 0.00170 0.00272 0.00662
Si3 0.00067 0.00051 0.00019
Si4 -0.00020 -0.00026 0.00093
Si5 -0.01946 -0.01529 -0.01422
Si6 0.03975 -0.10474 -0.04820
Cl1 0.00001 -0.00057 0.00162
Cl2 0.00007 -0.00060 0.00036
Cl3 -0.00022 -0.00017 -0.00004
Cl4 -0.00032 -0.00140 -0.00186
Cl5 0.00002 -0.00012 -0.00020
Cl6 -0.00004 0.00001 -0.00021
Cl7 -0.00014 0.00050 -0.00035
Cl8 -0.00031 -0.00002 -0.00107
Se1 0.00314 0.00045 0.00357
Se2 0.00100 -0.00370 -0.00430
Se3 0.00948 -0.00724 0.00410
Se4 0.00170 -0.01446 -0.00808
Se5 -0.00678 0.00243 -0.00208
Se6 -0.03096 0.14525 0.06478
Se7 0.00154 -0.00317 0.00212
Se8 -0.00027 -0.00137 0.00071

Se6 moved by -0.00037 -0.00216 0.01484
Si1 -0.00038 0.00355 0.00828
Si2 -0.00267 -0.00315 0.00822
Si3 0.00105 0.00125 -0.00049
Si4 -0.00098 -0.00063 -0.00233
Si5 0.04375 0.00581 0.03681
Si6 -0.01364 0.03438 0.03365
Cl1 0.00005 -0.00069 0.00474
Cl2 -0.00018 -0.00096 0.00053
Cl3 -0.00033 0.00011 0.00026
Cl4 -0.00062 0.00084 0.00114
Cl5 0.00121 0.00025 0.00114
Cl6 0.00073 0.00004 0.00036
Cl7 -0.00041 -0.00020 0.00058
Cl8 -0.00025 -0.00023 -0.00044
Se1 0.00950 -0.00326 0.00524
Se2 -0.00134 0.00987 0.00428
Se3 -0.00307 0.00203 -0.00693
Se4 -0.00022 -0.00256 -0.00697
Se5 0.00143 -0.00078 -0.00598
Se6 -0.03464 -0.04404 -0.08182
Se7 -0.00007 -0.00125 0.00048
Se8 0.00107 -0.00035 -0.00075

Se6 moved by 0.00037 0.00216 -0.01484
Si1 0.00070 -0.00401 -0.00769
Si2 0.00170 0.00368 -0.00790
Si3 -0.00044 -0.00122 0.00027
Si4 0.00036 0.00060 0.00257
Si5 -0.04473 -0.00544 -0.03684
Si6 0.01464 -0.03505 -0.03341
Cl1 0.00037 0.00076 -0.00320
Cl2 0.00041 0.00009 0.00009
Cl3 0.00000 -0.00066 -0.00044
Cl4 0.00039 -0.00082 -0.00119
Cl5 -0.00085 0.00032 -0.00092
Cl6 -0.00051 -0.00003 -0.00027
Cl7 0.00017 0.00104 -0.00117
Cl8 -0.00019 0.00011 -0.00100
Se1 -0.00886 0.00309 -0.00450
Se2 0.00136 -0.01019 -0.00336
Se3 0.00226 -0.00185 0.00591
Se4 0.00024 0.00280 0.00595
Se5 -0.00267 0.00122 0.00462
Se6 0.03442 0.04351 0.07910
Se7 0.00091 0.00213 0.00130
Se8 0.00031 -0.00008 0.00207
```

### The stretched cell

Its vectors, as rows in Å, are:

```
 6.2228   0.0019   0.0004
 0.0000   7.9682  -0.0018
-0.2910  -1.7865  12.3627
```

It returned this stress in GPa, positive in tension:

```
0.1261  0.0003  0.0010
0.0003  0.1271  0.0002
0.0010  0.0002  0.1262
```

So its pressure is -0.1275 GPa from the relaxed cell's 0.0011, at a volume +1.20% from it. The largest force left on an atom is 1.0 meV/Å. Its displaced cells returned these forces in eV/Å, with the shifts in Å:

```
at rest
Si1 0.00004 -0.00015 0.00020
Si2 -0.00060 0.00017 0.00010
Si3 0.00018 0.00002 -0.00026
Si4 -0.00018 -0.00002 0.00026
Si5 -0.00004 0.00015 -0.00020
Si6 0.00060 -0.00017 -0.00010
Cl1 0.00018 0.00007 0.00041
Cl2 0.00014 -0.00039 0.00027
Cl3 -0.00020 -0.00022 -0.00007
Cl4 -0.00008 0.00000 -0.00005
Cl5 0.00020 0.00022 0.00007
Cl6 0.00008 0.00000 0.00005
Cl7 -0.00014 0.00039 -0.00027
Cl8 -0.00018 -0.00007 -0.00041
Se1 0.00048 -0.00027 0.00022
Se2 0.00007 0.00008 0.00021
Se3 -0.00048 0.00027 -0.00022
Se4 -0.00007 -0.00008 -0.00021
Se5 -0.00068 0.00013 -0.00054
Se6 -0.00043 -0.00032 -0.00086
Se7 0.00043 0.00032 0.00086
Se8 0.00068 -0.00013 0.00054

Si1 moved by 0.01500 0.00000 0.00000
Si1 -0.20739 0.00503 -0.01855
Si2 0.03786 -0.02135 -0.01090
Si3 -0.00081 0.00084 0.00237
Si4 0.00201 0.00177 0.00080
Si5 0.00387 -0.00699 0.01557
Si6 -0.00360 -0.00139 -0.00337
Cl1 -0.00002 -0.00012 0.00072
Cl2 0.00059 -0.00010 -0.00069
Cl3 -0.00084 -0.00079 -0.00066
Cl4 0.00033 -0.00006 -0.00016
Cl5 0.00073 -0.00008 -0.00120
Cl6 -0.00089 -0.00027 -0.00069
Cl7 -0.00096 -0.00066 -0.00005
Cl8 -0.00053 -0.00065 -0.00161
Se1 0.03065 -0.04215 -0.01644
Se2 0.00042 0.00590 0.00394
Se3 0.01357 -0.00182 0.00294
Se4 -0.00181 0.00434 0.00227
Se5 0.00138 0.00238 -0.00310
Se6 -0.00183 0.00023 -0.00133
Se7 0.10334 0.01880 0.04875
Se8 0.02392 0.03714 -0.01863

Si1 moved by -0.01500 0.00000 0.00000
Si1 0.21555 -0.00589 0.02428
Si2 -0.03941 0.02196 0.01101
Si3 0.00118 -0.00081 -0.00293
Si4 -0.00241 -0.00181 -0.00027
Si5 -0.00413 0.00734 -0.01598
Si6 0.00488 0.00104 0.00318
Cl1 0.00038 0.00026 0.00010
Cl2 -0.00031 -0.00068 0.00123
Cl3 0.00044 0.00033 0.00051
Cl4 -0.00049 0.00005 0.00005
Cl5 -0.00033 0.00054 0.00135
Cl6 0.00105 0.00028 0.00081
Cl7 0.00069 0.00144 -0.00049
Cl8 0.00018 0.00051 0.00082
Se1 -0.02990 0.04078 0.01659
Se2 -0.00017 -0.00573 -0.00356
Se3 -0.01464 0.00240 -0.00416
Se4 0.00169 -0.00454 -0.00266
Se5 -0.00275 -0.00217 0.00203
Se6 0.00099 -0.00086 -0.00039
Se7 -0.11001 -0.01829 -0.05068
Se8 -0.02248 -0.03617 0.01916

Si1 moved by 0.00000 0.01500 0.00000
Si1 0.00186 -0.24632 0.02233
Si2 0.02082 0.00149 0.01098
Si3 0.00058 0.00048 -0.00350
Si4 0.00109 -0.00029 0.00013
Si5 -0.00715 0.00977 -0.03858
Si6 0.00180 0.00706 0.00319
Cl1 -0.00013 0.00020 0.00115
Cl2 -0.00049 -0.00076 0.00113
Cl3 -0.00052 0.00016 -0.00056
Cl4 0.00029 0.00002 0.00032
Cl5 0.00022 0.00042 0.00039
Cl6 -0.00053 0.00013 0.00049
Cl7 -0.00050 0.00004 -0.00081
Cl8 -0.00029 -0.00008 0.00113
Se1 -0.03988 0.10487 0.03991
Se2 -0.00172 -0.00499 -0.00274
Se3 -0.00215 0.01826 0.00442
Se4 -0.00356 -0.00289 -0.00445
Se5 -0.00289 -0.00239 0.00330
Se6 0.00259 -0.00188 0.00282
Se7 0.00553 0.01593 0.00852
Se8 0.02503 0.10077 -0.04958

Si1 moved by 0.00000 -0.01500 0.00000
Si1 -0.00923 0.24798 -0.01626
Si2 -0.02193 -0.00116 -0.01076
Si3 -0.00022 -0.00044 0.00299
Si4 -0.00146 0.00022 0.00040
Si5 0.00720 -0.00941 0.03859
Si6 -0.00062 -0.00741 -0.00344
Cl1 0.00049 -0.00006 -0.00034
Cl2 0.00077 -0.00001 -0.00060
Cl3 0.00011 -0.00061 0.00043
Cl4 -0.00044 -0.00003 -0.00043
Cl5 0.00018 0.00003 -0.00024
Cl6 0.00069 -0.00013 -0.00039
Cl7 0.00024 0.00076 0.00027
Cl8 -0.00006 -0.00005 -0.00196
Se1 0.04417 -0.11217 -0.04205
Se2 0.00198 0.00523 0.00321
Se3 0.00114 -0.01769 -0.00566
Se4 0.00341 0.00272 0.00406
Se5 0.00156 0.00263 -0.00440
Se6 -0.00347 0.00125 -0.00459
Se7 -0.00398 -0.01528 -0.00656
Se8 -0.02051 -0.09636 0.04773

Si1 moved by -0.00035 -0.00214 0.01484
Si1 -0.01760 0.05330 -0.25195
Si2 -0.01570 -0.01002 -0.02129
Si3 -0.00012 0.00074 0.00633
Si4 -0.00011 0.00210 0.00334
Si5 0.01655 -0.03936 -0.02135
Si6 -0.00281 -0.00446 -0.01271
Cl1 0.00019 -0.00033 -0.00147
Cl2 0.00068 -0.00001 -0.00093
Cl3 0.00048 -0.00155 0.00010
Cl4 -0.00093 -0.00005 -0.00069
Cl5 0.00083 -0.00051 -0.00143
Cl6 -0.00037 -0.00014 -0.00053
Cl7 -0.00041 0.00011 0.00008
Cl8 -0.00024 -0.00044 -0.00350
Se1 -0.01126 0.02390 0.03740
Se2 0.00466 0.00560 0.00754
Se3 0.00312 0.00548 0.15186
Se4 0.00469 0.00295 0.00814
Se5 -0.00177 0.00671 0.00600
Se6 -0.00131 0.00467 0.00728
Se7 0.04150 0.01103 0.03897
Se8 -0.02005 -0.05970 0.04882

Si1 moved by 0.00035 0.00214 -0.01484
Si1 0.01643 -0.05519 0.24162
Si2 0.01453 0.01032 0.02126
Si3 0.00049 -0.00072 -0.00687
Si4 -0.00026 -0.00218 -0.00280
Si5 -0.01656 0.03941 0.02055
Si6 0.00400 0.00412 0.01233
Cl1 0.00017 0.00047 0.00228
Cl2 -0.00041 -0.00077 0.00147
Cl3 -0.00089 0.00112 -0.00024
Cl4 0.00078 0.00005 0.00058
Cl5 -0.00044 0.00096 0.00159
Cl6 0.00052 0.00015 0.00064
Cl7 0.00014 0.00068 -0.00061
Cl8 -0.00011 0.00031 0.00269
Se1 0.01206 -0.02412 -0.03649
Se2 -0.00448 -0.00540 -0.00705
Se3 -0.00313 -0.00528 -0.14186
Se4 -0.00487 -0.00320 -0.00851
Se5 0.00043 -0.00641 -0.00700
Se6 0.00046 -0.00522 -0.00891
Se7 -0.04126 -0.01052 -0.03681
Se8 0.02238 0.06139 -0.04786

Si2 moved by 0.01500 0.00000 0.00000
Si1 0.03850 0.02109 -0.01113
Si2 -0.20730 -0.00592 -0.01695
Si3 0.00089 0.00011 0.00050
Si4 -0.00340 0.00018 0.00063
Si5 -0.00425 0.00136 -0.00357
Si6 0.00413 0.00676 0.01615
Cl1 0.00055 0.00006 -0.00067
Cl2 0.00007 -0.00062 0.00074
Cl3 0.00075 -0.00089 0.00014
Cl4 -0.00078 0.00002 -0.00068
Cl5 -0.00001 0.00020 0.00028
Cl6 0.00130 0.00013 0.00088
Cl7 0.00062 0.00074 -0.00013
Cl8 0.00030 -0.00001 -0.00105
Se1 0.00094 -0.00602 0.00395
Se2 0.03128 0.04272 -0.01710
Se3 -0.00231 -0.00396 0.00186
Se4 0.01396 0.00202 0.00069
Se5 -0.00198 -0.00033 -0.00104
Se6 0.00175 -0.00252 -0.00332
Se7 0.02372 -0.03746 -0.01834
Se8 0.10125 -0.01767 0.04817

Si2 moved by -0.01500 0.00000 0.00000
Si1 -0.03874 -0.02165 0.01144
Si2 0.21394 0.00680 0.02252
Si3 -0.00053 -0.00005 -0.00102
Si4 0.00307 -0.00024 -0.00012
Si5 0.00423 -0.00107 0.00317
Si6 -0.00310 -0.00716 -0.01634
Cl1 -0.00020 0.00007 0.00151
Cl2 0.00021 -0.00017 -0.00020
Cl3 -0.00117 0.00046 -0.00027
Cl4 0.00062 -0.00003 0.00058
Cl5 0.00042 0.00024 -0.00014
Cl6 -0.00116 -0.00013 -0.00077
Cl7 -0.00090 0.00003 -0.00039
Cl8 -0.00066 -0.00013 0.00023
Se1 0.00013 0.00548 -0.00355
Se2 -0.03130 -0.04164 0.01720
Se3 0.00137 0.00453 -0.00226
Se4 -0.01420 -0.00223 -0.00190
Se5 0.00065 0.00058 -0.00002
Se6 -0.00264 0.00192 0.00160
Se7 -0.02277 0.03687 0.01953
Se8 -0.10726 0.01751 -0.05077

Si2 moved by 0.00000 0.01500 0.00000
Si1 -0.02156 0.00118 -0.01038
Si2 -0.01068 -0.24901 -0.01679
Si3 0.00096 -0.00019 0.00244
Si4 -0.00005 0.00294 0.00143
Si5 -0.00127 0.00738 -0.00354
Si6 0.00763 0.01019 0.03855
Cl1 0.00021 -0.00021 -0.00033
Cl2 0.00019 0.00016 -0.00056
Cl3 0.00009 -0.00144 -0.00060
Cl4 -0.00067 0.00011 -0.00109
Cl5 0.00008 0.00021 0.00000
Cl6 -0.00027 -0.00062 -0.00026
Cl7 -0.00031 -0.00062 0.00017
Cl8 -0.00028 -0.00074 -0.00187
Se1 0.00266 -0.00551 0.00309
Se2 0.04480 0.11133 -0.04232
Se3 0.00309 -0.00257 0.00422
Se4 0.00154 0.01776 -0.00442
Se5 -0.00374 -0.00148 -0.00432
Se6 0.00189 -0.00284 -0.00466
Se7 -0.02096 0.09866 0.04830
Se8 -0.00335 0.01533 -0.00707

Si2 moved by 0.00000 -0.01500 0.00000
Si1 0.02174 -0.00146 0.01081
Si2 0.00190 0.24761 0.02265
Si3 -0.00059 0.00025 -0.00297
Si4 -0.00030 -0.00297 -0.00091
Si5 0.00116 -0.00709 0.00309
Si6 -0.00628 -0.01060 -0.03834
Cl1 0.00014 0.00034 0.00115
Cl2 0.00009 -0.00095 0.00110
Cl3 -0.00049 0.00099 0.00046
Cl4 0.00051 -0.00012 0.00098
Cl5 0.00033 0.00023 0.00014
Cl6 0.00042 0.00062 0.00035
Cl7 0.00003 0.00139 -0.00070
Cl8 -0.00008 0.00060 0.00106
Se1 -0.00159 0.00491 -0.00260
Se2 -0.04127 -0.10453 0.04015
Se3 -0.00405 0.00311 -0.00463
Se4 -0.00173 -0.01796 0.00321
Se5 0.00238 0.00174 0.00320
Se6 -0.00273 0.00223 0.00291
Se7 0.02504 -0.10278 -0.04950
Se8 0.00536 -0.01559 0.00838

Si2 moved by -0.00035 -0.00214 0.01484
Si1 -0.00859 0.00992 -0.01812
Si2 -0.01459 0.01531 -0.24438
Si3 0.00078 -0.00187 0.00507
Si4 -0.00190 0.00002 0.00470
Si5 -0.00303 0.00236 -0.01186
Si6 0.01557 0.03622 -0.03296
Cl1 0.00017 0.00029 -0.00180
Cl2 0.00044 0.00101 -0.00112
Cl3 0.00058 -0.00114 -0.00083
Cl4 -0.00074 0.00024 -0.00094
Cl5 0.00018 0.00031 -0.00041
Cl6 0.00029 0.00007 0.00007
Cl7 0.00057 0.00114 -0.00101
Cl8 -0.00059 0.00002 -0.00259
Se1 0.00462 -0.00438 0.00648
Se2 -0.02441 -0.05450 0.04996
Se3 0.00324 -0.00182 0.00684
Se4 0.00166 -0.00949 0.15084
Se5 -0.00064 -0.00439 0.00881
Se6 -0.00238 -0.00627 0.00679
Se7 -0.01442 0.03231 0.03455
Se8 0.04321 -0.01536 0.04192

Si2 moved by 0.00035 0.00214 -0.01484
Si1 0.00869 -0.01020 0.01828
Si2 0.01276 -0.01681 0.23401
Si3 -0.00043 0.00195 -0.00561
Si4 0.00156 -0.00006 -0.00419
Si5 0.00291 -0.00206 0.01127
Si6 -0.01441 -0.03654 0.03230
Cl1 0.00018 -0.00016 0.00264
Cl2 -0.00016 -0.00181 0.00167
Cl3 -0.00099 0.00069 0.00069
Cl4 0.00059 -0.00025 0.00084
Cl5 0.00023 0.00014 0.00055
Cl6 -0.00015 -0.00007 0.00003
Cl7 -0.00085 -0.00036 0.00048
Cl8 0.00024 -0.00016 0.00178
Se1 -0.00362 0.00381 -0.00596
Se2 0.02509 0.05590 -0.04934
Se3 -0.00421 0.00243 -0.00721
Se4 -0.00101 0.01012 -0.14122
Se5 -0.00069 0.00457 -0.00980
Se6 0.00154 0.00558 -0.00845
Se7 0.01527 -0.03181 -0.03227
Se8 -0.04258 0.01512 -0.04050

Si3 moved by 0.01500 0.00000 0.00000
Si1 -0.00095 0.00025 -0.00007
Si2 0.00011 0.00095 0.00083
Si3 -0.36254 0.00099 0.00434
Si4 -0.00336 -0.00023 -0.00151
Si5 0.00215 0.00142 0.00011
Si6 -0.00262 -0.00005 -0.00191
Cl1 0.00075 0.00026 0.00081
Cl2 0.06632 0.07777 -0.03473
Cl3 -0.00001 -0.00097 0.00047
Cl4 0.20780 -0.00053 0.05413
Cl5 0.06502 -0.07854 -0.03293
Cl6 0.00229 0.00004 0.00027
Cl7 0.00009 0.00116 0.00028
Cl8 0.02309 -0.00029 0.00882
Se1 0.00055 -0.00050 0.00095
Se2 0.00043 0.00012 -0.00078
Se3 0.00073 0.00014 -0.00102
Se4 -0.00052 -0.00071 0.00092
Se5 -0.00069 -0.00035 -0.00002
Se6 0.00021 -0.00064 -0.00020
Se7 0.00036 0.00020 0.00024
Se8 0.00078 -0.00048 0.00101

Si3 moved by -0.01500 0.00000 0.00000
Si1 0.00104 -0.00055 0.00047
Si2 -0.00132 -0.00061 -0.00065
Si3 0.37996 -0.00106 0.00514
Si4 0.00308 0.00019 0.00204
Si5 -0.00227 -0.00113 -0.00052
Si6 0.00385 -0.00030 0.00170
Cl1 -0.00040 -0.00013 0.00000
Cl2 -0.06587 -0.07594 0.03403
Cl3 -0.00041 0.00053 -0.00062
Cl4 -0.22502 0.00058 -0.06016
Cl5 -0.06450 0.07645 0.03195
Cl6 -0.00217 -0.00003 -0.00018
Cl7 -0.00038 -0.00040 -0.00082
Cl8 -0.02375 0.00015 -0.01139
Se1 0.00041 -0.00004 -0.00053
Se2 -0.00028 0.00006 0.00119
Se3 -0.00169 0.00040 0.00061
Se4 0.00038 0.00053 -0.00130
Se5 -0.00066 0.00061 -0.00105
Se6 -0.00106 0.00004 -0.00150
Se7 0.00050 0.00043 0.00150
Se8 0.00057 0.00022 0.00005

Si3 moved by 0.00000 0.01500 0.00000
Si1 0.00086 0.00032 0.00102
Si2 -0.00052 -0.00005 -0.00187
Si3 -0.00603 -0.37605 0.00639
Si4 -0.00045 0.01086 0.00095
Si5 0.00174 -0.00011 0.00196
Si6 0.00081 0.00278 0.00036
Cl1 0.00026 -0.00205 -0.00010
Cl2 0.08157 0.16683 -0.06355
Cl3 0.00117 -0.00346 -0.00058
Cl4 0.00035 0.02140 -0.00005
Cl5 -0.07445 0.16358 0.05624
Cl6 0.00014 -0.00185 -0.00004
Cl7 -0.00139 -0.00243 0.00003
Cl8 -0.00044 0.02298 0.00085
Se1 -0.00024 -0.00014 0.00041
Se2 -0.00009 -0.00086 0.00047
Se3 -0.00127 -0.00106 -0.00149
Se4 -0.00094 -0.00035 0.00040
Se5 -0.00186 -0.00029 -0.00256
Se6 -0.00078 -0.00084 0.00017
Se7 0.00033 0.00055 0.00038
Se8 0.00122 0.00024 0.00059

Si3 moved by 0.00000 -0.01500 0.00000
Si1 -0.00078 -0.00060 -0.00063
Si2 -0.00069 0.00040 0.00205
Si3 -0.00831 0.37671 0.00458
Si4 -0.00003 -0.01091 -0.00036
Si5 -0.00183 0.00040 -0.00237
Si6 0.00039 -0.00313 -0.00058
Cl1 0.00012 0.00218 0.00090
Cl2 -0.07484 -0.15844 0.05893
Cl3 -0.00157 0.00300 0.00041
Cl4 0.00116 -0.02142 0.00040
Cl5 0.08146 -0.17285 -0.06115
Cl6 0.00006 0.00186 0.00012
Cl7 0.00113 0.00323 -0.00059
Cl8 0.00006 -0.02314 -0.00347
Se1 0.00120 -0.00040 0.00001
Se2 0.00024 0.00103 -0.00006
Se3 0.00031 0.00160 0.00112
Se4 0.00081 0.00018 -0.00078
Se5 0.00051 0.00054 0.00151
Se6 -0.00006 0.00022 -0.00187
Se7 0.00053 0.00008 0.00135
Se8 0.00013 -0.00050 0.00048

Si3 moved by -0.00035 -0.00214 0.01484
Si1 0.00257 -0.00344 0.00629
Si2 0.00012 0.00287 0.00611
Si3 0.00698 0.05271 -0.39252
Si4 -0.00184 -0.00093 -0.01723
Si5 0.00018 0.00000 0.00255
Si6 0.00104 0.00057 0.00450
Cl1 0.00082 0.00053 0.00864
Cl2 -0.04735 -0.08582 0.06108
Cl3 0.00012 0.00176 0.00325
Cl4 0.05410 -0.00327 0.04104
Cl5 -0.02363 0.03762 0.04100
Cl6 0.00094 0.00001 0.00270
Cl7 0.00050 -0.00136 0.00328
Cl8 0.00967 -0.00146 0.24549
Se1 0.00003 0.00022 -0.00280
Se2 -0.00058 -0.00006 -0.00303
Se3 -0.00186 0.00127 -0.00212
Se4 -0.00003 -0.00152 -0.00323
Se5 -0.00107 0.00034 -0.00108
Se6 -0.00004 -0.00058 -0.00153
Se7 -0.00053 -0.00050 -0.00156
Se8 -0.00015 0.00105 -0.00082

Si3 moved by 0.00035 0.00214 -0.01484
Si1 -0.00248 0.00313 -0.00589
Si2 -0.00132 -0.00252 -0.00591
Si3 -0.00936 -0.05645 0.37110
Si4 0.00147 0.00088 0.01758
Si5 -0.00027 0.00026 -0.00294
Si6 0.00020 -0.00090 -0.00469
Cl1 -0.00047 -0.00039 -0.00774
Cl2 0.04939 0.08807 -0.06055
Cl3 -0.00053 -0.00217 -0.00337
Cl4 -0.05418 0.00317 -0.04023
Cl5 0.02382 -0.03690 -0.03994
Cl6 -0.00076 0.00000 -0.00257
Cl7 -0.00079 0.00210 -0.00380
Cl8 -0.00892 0.00190 -0.22720
Se1 0.00092 -0.00074 0.00322
Se2 0.00072 0.00022 0.00341
Se3 0.00090 -0.00070 0.00172
Se4 -0.00012 0.00134 0.00284
Se5 -0.00028 -0.00008 0.00001
Se6 -0.00082 -0.00006 -0.00018
Se7 0.00139 0.00113 0.00326
Se8 0.00148 -0.00130 0.00186

Cl1 moved by 0.01500 0.00000 0.00000
Si1 -0.00016 -0.00046 0.00017
Si2 -0.00022 0.00021 0.00012
Si3 0.00076 0.00009 0.00039
Si4 0.02312 -0.00026 0.00943
Si5 -0.00039 0.00003 -0.00028
Si6 0.00107 -0.00027 -0.00052
Cl1 -0.02900 0.00043 -0.01124
Cl2 0.00172 -0.00051 -0.00014
Cl3 -0.00300 -0.00483 -0.00808
Cl4 0.00001 -0.00007 -0.00022
Cl5 0.00129 0.00039 -0.00032
Cl6 0.00793 0.00014 0.01878
Cl7 -0.00293 0.00483 -0.00826
Cl8 -0.00024 -0.00008 -0.00051
Se1 0.00039 -0.00026 0.00040
Se2 0.00006 0.00012 0.00007
Se3 -0.00048 0.00038 -0.00028
Se4 -0.00009 -0.00020 0.00002
Se5 -0.00060 0.00013 0.00012
Se6 -0.00026 -0.00017 -0.00090
Se7 0.00028 0.00040 0.00084
Se8 0.00072 -0.00005 0.00040

Cl1 moved by -0.01500 0.00000 0.00000
Si1 0.00024 0.00016 0.00025
Si2 -0.00097 0.00014 0.00011
Si3 -0.00040 -0.00005 -0.00097
Si4 -0.02372 0.00021 -0.01038
Si5 0.00032 0.00026 -0.00010
Si6 0.00012 -0.00007 0.00033
Cl1 0.02933 -0.00028 0.01339
Cl2 -0.00144 -0.00035 0.00068
Cl3 0.00267 0.00437 0.00787
Cl4 -0.00017 0.00007 0.00012
Cl5 -0.00088 0.00012 0.00048
Cl6 -0.00767 -0.00013 -0.01839
Cl7 0.00272 -0.00404 0.00765
Cl8 -0.00011 -0.00005 -0.00029
Se1 0.00056 -0.00028 0.00001
Se2 0.00008 0.00006 0.00033
Se3 -0.00048 0.00016 -0.00016
Se4 -0.00006 0.00002 -0.00045
Se5 -0.00075 0.00012 -0.00120
Se6 -0.00059 -0.00047 -0.00084
Se7 0.00058 0.00023 0.00088
Se8 0.00063 -0.00020 0.00066

Cl1 moved by 0.00000 0.01500 0.00000
Si1 -0.00015 -0.00002 -0.00018
Si2 -0.00061 -0.00010 0.00030
Si3 0.00038 -0.00209 -0.00012
Si4 -0.00043 0.02303 0.00105
Si5 -0.00062 0.00012 -0.00059
Si6 0.00067 -0.00084 -0.00009
Cl1 0.00068 -0.02870 -0.00090
Cl2 0.00019 0.00128 -0.00003
Cl3 -0.00466 0.00344 0.01609
Cl4 -0.00022 0.00245 -0.00011
Cl5 0.00015 0.00174 0.00033
Cl6 0.00014 -0.00487 0.00011
Cl7 0.00388 0.00320 -0.01533
Cl8 -0.00019 0.00010 -0.00043
Se1 0.00068 -0.00016 0.00046
Se2 0.00019 0.00030 0.00012
Se3 -0.00038 0.00023 -0.00021
Se4 -0.00013 0.00030 -0.00028
Se5 -0.00064 0.00005 -0.00049
Se6 -0.00026 0.00021 -0.00129
Se7 0.00050 0.00029 0.00070
Se8 0.00083 0.00004 0.00091

Cl1 moved by 0.00000 -0.01500 0.00000
Si1 0.00024 -0.00029 0.00060
Si2 -0.00060 0.00045 -0.00008
Si3 -0.00001 0.00213 -0.00045
Si4 0.00002 -0.02309 -0.00207
Si5 0.00054 0.00015 0.00020
Si6 0.00055 0.00050 -0.00008
Cl1 -0.00006 0.02886 0.00309
Cl2 0.00008 -0.00209 0.00058
Cl3 0.00417 -0.00388 -0.01606
Cl4 0.00008 -0.00248 0.00001
Cl5 0.00025 -0.00126 -0.00018
Cl6 -0.00006 0.00487 -0.00013
Cl7 -0.00423 -0.00241 0.01493
Cl8 -0.00016 -0.00023 -0.00037
Se1 0.00028 -0.00038 -0.00005
Se2 -0.00005 -0.00013 0.00028
Se3 -0.00058 0.00032 -0.00022
Se4 -0.00001 -0.00047 -0.00014
Se5 -0.00071 0.00021 -0.00057
Se6 -0.00061 -0.00083 -0.00046
Se7 0.00036 0.00035 0.00102
Se8 0.00052 -0.00030 0.00015

Cl1 moved by -0.00035 -0.00214 0.01484
Si1 0.00039 0.00058 -0.00150
Si2 -0.00169 -0.00052 -0.00228
Si3 0.00055 -0.00018 0.00786
Si4 0.00985 -0.00083 0.24612
Si5 -0.00115 0.00168 -0.00305
Si6 -0.00005 -0.00152 -0.00250
Cl1 -0.01194 0.00183 -0.29497
Cl2 -0.00010 0.00064 -0.00130
Cl3 -0.00397 0.00902 0.01427
Cl4 -0.00057 -0.00013 -0.00124
Cl5 0.00003 -0.00066 -0.00125
Cl6 0.01101 0.00076 0.01392
Cl7 -0.00486 -0.00930 0.01834
Cl8 -0.00029 -0.00012 -0.00412
Se1 0.00087 -0.00092 0.00158
Se2 0.00044 0.00072 0.00172
Se3 -0.00029 -0.00019 0.00115
Se4 0.00044 0.00026 0.00136
Se5 0.00052 -0.00048 0.00065
Se6 -0.00031 -0.00098 0.00245
Se7 0.00030 0.00066 0.00122
Se8 0.00081 -0.00032 0.00157

Cl1 moved by 0.00035 0.00214 -0.01484
Si1 -0.00030 -0.00087 0.00191
Si2 0.00049 0.00087 0.00249
Si3 -0.00017 0.00020 -0.00831
Si4 -0.00912 0.00135 -0.22674
Si5 0.00107 -0.00139 0.00264
Si6 0.00126 0.00118 0.00229
Cl1 0.01118 -0.00228 0.27604
Cl2 0.00037 -0.00139 0.00182
Cl3 0.00349 -0.00924 -0.01416
Cl4 0.00041 0.00014 0.00113
Cl5 0.00037 0.00111 0.00138
Cl6 -0.01058 -0.00072 -0.01355
Cl7 0.00442 0.00977 -0.01836
Cl8 -0.00007 -0.00001 0.00326
Se1 0.00008 0.00037 -0.00117
Se2 -0.00031 -0.00055 -0.00133
Se3 -0.00066 0.00073 -0.00157
Se4 -0.00060 -0.00043 -0.00179
Se5 -0.00190 0.00073 -0.00173
Se6 -0.00054 0.00039 -0.00425
Se7 0.00055 -0.00003 0.00049
Se8 0.00054 0.00007 -0.00051

Cl2 moved by 0.01500 0.00000 0.00000
Si1 0.00050 -0.00078 0.00068
Si2 -0.00068 0.00022 0.00041
Si3 0.06616 0.07676 -0.03569
Si4 0.00003 -0.00129 0.00074
Si5 -0.00088 -0.00023 -0.00056
Si6 0.00138 -0.00034 0.00060
Cl1 0.00176 0.00015 0.00022
Cl2 -0.08348 -0.09405 0.04167
Cl3 -0.00040 0.00038 -0.00009
Cl4 0.02084 0.01576 -0.00201
Cl5 -0.00350 -0.00275 -0.00035
Cl6 -0.00017 -0.00023 -0.00042
Cl7 0.00092 0.00112 0.00065
Cl8 -0.00296 0.00401 -0.00461
Se1 0.00057 -0.00018 -0.00039
Se2 -0.00006 0.00008 0.00022
Se3 -0.00054 0.00045 -0.00053
Se4 0.00032 0.00009 0.00022
Se5 -0.00037 0.00074 -0.00067
Se6 -0.00046 -0.00026 -0.00113
Se7 0.00037 0.00033 0.00059
Se8 0.00064 0.00003 0.00044

Cl2 moved by -0.01500 0.00000 0.00000
Si1 -0.00040 0.00048 -0.00026
Si2 -0.00053 0.00013 -0.00021
Si3 -0.06602 -0.07959 0.03642
Si4 -0.00044 0.00123 -0.00020
Si5 0.00077 0.00051 0.00015
Si6 -0.00015 0.00000 -0.00081
Cl1 -0.00139 0.00004 0.00060
Cl2 0.08427 0.09630 -0.04239
Cl3 0.00000 -0.00082 -0.00006
Cl4 -0.02143 -0.01622 0.00196
Cl5 0.00394 0.00335 0.00047
Cl6 0.00033 0.00024 0.00052
Cl7 -0.00116 -0.00031 -0.00116
Cl8 0.00269 -0.00410 0.00374
Se1 0.00039 -0.00036 0.00080
Se2 0.00020 0.00009 0.00018
Se3 -0.00041 0.00011 0.00011
Se4 -0.00048 -0.00027 -0.00065
Se5 -0.00097 -0.00048 -0.00039
Se6 -0.00040 -0.00037 -0.00059
Se7 0.00049 0.00031 0.00113
Se8 0.00071 -0.00028 0.00063

Cl2 moved by 0.00000 0.01500 0.00000
Si1 0.00033 -0.00052 0.00053
Si2 -0.00083 0.00073 0.00160
Si3 0.07384 0.15814 -0.06030
Si4 0.00061 -0.00284 -0.00192
Si5 -0.00110 -0.00024 -0.00057
Si6 0.00097 -0.00118 0.00053
Cl1 0.00011 0.00177 0.00170
Cl2 -0.09174 -0.19394 0.07173
Cl3 -0.00083 0.00107 0.00048
Cl4 0.01032 0.00386 -0.00193
Cl5 0.00333 0.02555 -0.00223
Cl6 -0.00070 0.00113 0.00125
Cl7 0.00057 0.00099 0.00045
Cl8 0.00424 0.00277 -0.00951
Se1 0.00066 0.00003 -0.00018
Se2 0.00005 0.00037 -0.00009
Se3 -0.00055 0.00144 0.00081
Se4 0.00013 -0.00013 -0.00107
Se5 0.00025 0.00101 -0.00049
Se6 -0.00039 -0.00015 -0.00132
Se7 0.00039 0.00023 0.00027
Se8 0.00034 -0.00009 0.00026

Cl2 moved by 0.00000 -0.01500 0.00000
Si1 -0.00024 0.00023 -0.00014
Si2 -0.00038 -0.00038 -0.00140
Si3 -0.07992 -0.16713 0.06496
Si4 -0.00095 0.00281 0.00236
Si5 0.00100 0.00048 0.00016
Si6 0.00026 0.00084 -0.00072
Cl1 0.00026 -0.00160 -0.00083
Cl2 0.09864 0.20284 -0.07652
Cl3 0.00041 -0.00150 -0.00061
Cl4 -0.01056 -0.00381 0.00183
Cl5 -0.00299 -0.02596 0.00242
Cl6 0.00083 -0.00111 -0.00110
Cl7 -0.00086 -0.00023 -0.00098
Cl8 -0.00464 -0.00284 0.00875
Se1 0.00030 -0.00054 0.00061
Se2 0.00009 -0.00020 0.00050
Se3 -0.00041 -0.00089 -0.00125
Se4 -0.00027 -0.00004 0.00067
Se5 -0.00158 -0.00072 -0.00059
Se6 -0.00047 -0.00049 -0.00039
Se7 0.00047 0.00041 0.00145
Se8 0.00101 -0.00017 0.00082

Cl2 moved by -0.00035 -0.00214 0.01484
Si1 -0.00095 0.00077 -0.00095
Si2 -0.00011 -0.00072 -0.00161
Si3 -0.04728 -0.08716 0.06081
Si4 0.00024 0.00074 0.00413
Si5 0.00033 -0.00032 0.00012
Si6 0.00066 0.00040 -0.00088
Cl1 -0.00025 -0.00048 -0.00136
Cl2 0.05823 0.10513 -0.07586
Cl3 -0.00008 -0.00093 -0.00077
Cl4 -0.00162 -0.00152 -0.00455
Cl5 -0.00064 -0.00183 -0.00417
Cl6 -0.00041 0.00071 0.00049
Cl7 0.00064 0.00099 0.00026
Cl8 -0.00873 -0.01575 0.01727
Se1 0.00038 -0.00006 0.00108
Se2 0.00002 -0.00007 0.00069
Se3 -0.00053 0.00078 0.00122
Se4 0.00031 0.00035 0.00178
Se5 -0.00122 -0.00073 0.00017
Se6 -0.00056 -0.00039 -0.00058
Se7 0.00057 0.00039 0.00176
Se8 0.00099 -0.00030 0.00097

Cl2 moved by 0.00035 0.00214 -0.01484
Si1 0.00105 -0.00108 0.00137
Si2 -0.00111 0.00108 0.00184
Si3 0.04578 0.08404 -0.06129
Si4 -0.00061 -0.00074 -0.00365
Si5 -0.00043 0.00062 -0.00055
Si6 0.00054 -0.00076 0.00069
Cl1 0.00061 0.00060 0.00223
Cl2 -0.05602 -0.10258 0.07601
Cl3 -0.00032 0.00047 0.00063
Cl4 0.00158 0.00162 0.00439
Cl5 0.00105 0.00242 0.00426
Cl6 0.00057 -0.00068 -0.00036
Cl7 -0.00089 -0.00021 -0.00076
Cl8 0.00814 0.01518 -0.01754
Se1 0.00058 -0.00048 -0.00068
Se2 0.00013 0.00024 -0.00028
Se3 -0.00041 -0.00027 -0.00169
Se4 -0.00047 -0.00053 -0.00226
Se5 -0.00011 0.00102 -0.00126
Se6 -0.00030 -0.00024 -0.00114
Se7 0.00029 0.00024 -0.00005
Se8 0.00035 0.00004 0.00008

Cl3 moved by 0.01500 0.00000 0.00000
Si1 -0.00058 -0.00046 0.00083
Si2 0.00034 0.00047 0.00096
Si3 0.00040 0.00138 0.00026
Si4 0.06466 -0.07925 -0.03400
Si5 0.00048 0.00017 0.00045
Si6 0.00039 -0.00030 -0.00015
Cl1 -0.00270 -0.00432 -0.00403
Cl2 -0.00006 -0.00101 0.00029
Cl3 -0.08225 0.09624 0.03944
Cl4 -0.00031 0.00018 -0.00048
Cl5 0.00139 -0.00066 0.00113
Cl6 0.02088 -0.01626 -0.00144
Cl7 -0.00387 0.00364 -0.00075
Cl8 0.00091 -0.00009 -0.00056
Se1 -0.00004 -0.00006 -0.00068
Se2 0.00003 0.00017 -0.00008
Se3 -0.00048 0.00024 -0.00036
Se4 -0.00023 -0.00016 -0.00021
Se5 -0.00054 0.00036 -0.00081
Se6 -0.00056 -0.00026 -0.00101
Se7 0.00138 0.00043 0.00174
Se8 0.00076 -0.00044 -0.00053

Cl3 moved by -0.01500 0.00000 0.00000
Si1 0.00070 0.00017 -0.00043
Si2 -0.00158 -0.00011 -0.00075
Si3 0.00000 -0.00136 -0.00081
Si4 -0.06486 0.07642 0.03339
Si5 -0.00057 0.00012 -0.00086
Si6 0.00082 -0.00005 -0.00005
Cl1 0.00296 0.00451 0.00491
Cl2 0.00033 0.00023 0.00024
Cl3 0.08139 -0.09375 -0.03846
Cl4 0.00014 -0.00019 0.00039
Cl5 -0.00102 0.00114 -0.00102
Cl6 -0.02032 0.01583 0.00150
Cl7 0.00357 -0.00270 0.00022
Cl8 -0.00127 0.00000 -0.00025
Se1 0.00100 -0.00048 0.00110
Se2 0.00012 0.00001 0.00049
Se3 -0.00048 0.00030 -0.00006
Se4 0.00010 -0.00002 -0.00019
Se5 -0.00081 -0.00010 -0.00025
Se6 -0.00030 -0.00037 -0.00070
Se7 -0.00051 0.00021 0.00001
Se8 0.00060 0.00019 0.00161

Cl3 moved by 0.00000 0.01500 0.00000
Si1 -0.00051 0.00026 -0.00111
Si2 -0.00129 -0.00104 -0.00102
Si3 -0.00058 -0.00321 0.00128
Si4 -0.07449 0.16340 0.05790
Si5 -0.00035 0.00034 -0.00091
Si6 0.00058 -0.00019 -0.00002
Cl1 -0.00440 0.00375 0.01002
Cl2 0.00074 0.00090 -0.00024
Cl3 0.09152 -0.20027 -0.06857
Cl4 0.00065 0.00120 -0.00114
Cl5 -0.00070 0.00115 -0.00061
Cl6 -0.01032 0.00405 0.00181
Cl7 -0.00317 0.02572 0.00122
Cl8 -0.00005 0.00145 -0.00111
Se1 0.00103 0.00062 -0.00055
Se2 0.00038 0.00017 0.00047
Se3 -0.00013 0.00005 -0.00001
Se4 0.00017 0.00026 0.00010
Se5 -0.00077 -0.00007 -0.00046
Se6 -0.00023 -0.00041 -0.00051
Se7 0.00101 0.00073 0.00088
Se8 0.00091 0.00112 0.00259

Cl3 moved by 0.00000 -0.01500 0.00000
Si1 0.00060 -0.00051 0.00151
Si2 0.00005 0.00139 0.00121
Si3 0.00092 0.00326 -0.00172
Si4 0.08072 -0.17303 -0.06246
Si5 0.00027 -0.00004 0.00054
Si6 0.00062 -0.00017 -0.00019
Cl1 0.00480 -0.00357 -0.00928
Cl2 -0.00046 -0.00167 0.00077
Cl3 -0.09871 0.21006 0.07363
Cl4 -0.00077 -0.00119 0.00100
Cl5 0.00111 -0.00072 0.00074
Cl6 0.01058 -0.00400 -0.00172
Cl7 0.00295 -0.02580 -0.00179
Cl8 -0.00031 -0.00155 0.00025
Se1 -0.00009 -0.00117 0.00096
Se2 -0.00023 0.00001 -0.00006
Se3 -0.00083 0.00048 -0.00042
Se4 -0.00031 -0.00043 -0.00050
Se5 -0.00057 0.00033 -0.00061
Se6 -0.00063 -0.00022 -0.00121
Se7 -0.00016 -0.00010 0.00084
Se8 0.00043 -0.00136 -0.00148

Cl3 moved by -0.00035 -0.00214 0.01484
Si1 -0.00045 -0.00069 0.00047
Si2 -0.00033 -0.00019 -0.00059
Si3 0.00082 -0.00003 0.00277
Si4 -0.02277 0.03580 0.04094
Si5 -0.00129 0.00043 -0.00162
Si6 0.00082 -0.00024 -0.00060
Cl1 -0.00693 0.01538 0.01529
Cl2 0.00004 -0.00002 -0.00029
Cl3 0.02674 -0.04338 -0.05359
Cl4 -0.00067 -0.00091 0.00060
Cl5 0.00134 -0.00055 0.00096
Cl6 0.00158 0.00044 -0.00484
Cl7 -0.00004 -0.00561 -0.00504
Cl8 -0.00062 -0.00003 -0.00161
Se1 0.00056 -0.00158 0.00391
Se2 0.00008 0.00021 0.00052
Se3 -0.00021 0.00050 0.00033
Se4 -0.00002 -0.00002 0.00017
Se5 -0.00080 -0.00033 -0.00004
Se6 -0.00019 -0.00035 -0.00055
Se7 0.00178 0.00052 0.00174
Se8 0.00053 0.00063 0.00104

Cl3 moved by 0.00035 0.00214 -0.01484
Si1 0.00052 0.00039 -0.00004
Si2 -0.00088 0.00053 0.00079
Si3 -0.00046 0.00009 -0.00327
Si4 0.02231 -0.03579 -0.03963
Si5 0.00117 -0.00014 0.00119
Si6 0.00039 -0.00011 0.00040
Cl1 0.00742 -0.01559 -0.01481
Cl2 0.00023 -0.00077 0.00082
Cl3 -0.02701 0.04299 0.05289
Cl4 0.00053 0.00094 -0.00075
Cl5 -0.00099 0.00102 -0.00088
Cl6 -0.00154 -0.00034 0.00495
Cl7 -0.00027 0.00650 0.00448
Cl8 0.00026 -0.00011 0.00076
Se1 0.00038 0.00098 -0.00334
Se2 0.00006 -0.00004 -0.00011
Se3 -0.00074 0.00005 -0.00074
Se4 -0.00012 -0.00015 -0.00058
Se5 -0.00056 0.00057 -0.00101
Se6 -0.00066 -0.00029 -0.00117
Se7 -0.00087 0.00013 0.00001
Se8 0.00082 -0.00087 0.00004

Cl4 moved by 0.01500 0.00000 0.00000
Si1 0.00045 0.00022 -0.00059
Si2 -0.00130 -0.00042 -0.00068
Si3 0.22497 -0.00040 0.06252
Si4 0.00204 0.00002 0.00119
Si5 -0.00103 -0.00045 -0.00076
Si6 0.00185 -0.00052 0.00011
Cl1 0.00027 -0.00008 -0.00011
Cl2 0.02146 0.01023 0.00066
Cl3 -0.00043 0.00048 -0.00058
Cl4 -0.27540 0.00069 -0.07373
Cl5 0.02098 -0.01039 0.00063
Cl6 -0.00098 0.00001 -0.00016
Cl7 -0.00038 -0.00037 -0.00088
Cl8 0.00764 0.00004 0.01079
Se1 0.00046 -0.00026 0.00026
Se2 0.00002 0.00017 0.00098
Se3 -0.00098 0.00008 0.00073
Se4 0.00045 0.00045 -0.00046
Se5 -0.00084 0.00031 -0.00065
Se6 -0.00072 -0.00008 -0.00126
Se7 0.00052 0.00046 0.00147
Se8 0.00094 -0.00017 0.00053

Cl4 moved by -0.01500 0.00000 0.00000
Si1 -0.00037 -0.00052 0.00101
Si2 0.00009 0.00075 0.00087
Si3 -0.20785 0.00038 -0.05716
Si4 -0.00242 -0.00006 -0.00065
Si5 0.00091 0.00076 0.00036
Si6 -0.00061 0.00017 -0.00030
Cl1 0.00009 0.00021 0.00093
Cl2 -0.02082 -0.01066 -0.00012
Cl3 0.00003 -0.00093 0.00043
Cl4 0.25775 -0.00066 0.06749
Cl5 -0.02022 0.01051 -0.00047
Cl6 0.00113 -0.00001 0.00027
Cl7 0.00012 0.00115 0.00034
Cl8 -0.00797 -0.00017 -0.01143
Se1 0.00050 -0.00029 0.00016
Se2 0.00012 0.00000 -0.00055
Se3 0.00003 0.00047 -0.00116
Se4 -0.00060 -0.00062 0.00006
Se5 -0.00050 -0.00005 -0.00041
Se6 -0.00015 -0.00054 -0.00045
Se7 0.00033 0.00018 0.00025
Se8 0.00041 -0.00008 0.00053

Cl4 moved by 0.00000 0.01500 0.00000
Si1 -0.00001 -0.00013 0.00017
Si2 -0.00058 0.00030 0.00037
Si3 -0.00110 0.02144 -0.00066
Si4 -0.00015 -0.00188 0.00000
Si5 -0.00032 0.00028 -0.00034
Si6 0.00073 -0.00079 -0.00012
Cl1 0.00010 0.00255 0.00063
Cl2 0.01620 0.00344 -0.00041
Cl3 -0.00002 0.00096 -0.00082
Cl4 0.00125 -0.02892 -0.00022
Cl5 -0.01576 0.00424 0.00065
Cl6 0.00009 0.00010 0.00006
Cl7 -0.00038 0.00152 0.00060
Cl8 -0.00010 -0.00494 -0.00041
Se1 0.00055 -0.00032 0.00023
Se2 0.00011 0.00046 0.00016
Se3 -0.00038 0.00036 -0.00010
Se4 0.00012 0.00020 -0.00072
Se5 -0.00059 0.00015 -0.00036
Se6 -0.00082 0.00082 -0.00011
Se7 0.00044 0.00031 0.00088
Se8 0.00063 -0.00015 0.00050

Cl4 moved by 0.00000 -0.01500 0.00000
Si1 0.00010 -0.00018 0.00026
Si2 -0.00062 0.00006 -0.00016
Si3 0.00003 -0.02138 -0.00029
Si4 -0.00022 0.00184 0.00053
Si5 0.00023 0.00002 -0.00007
Si6 0.00047 0.00045 -0.00009
Cl1 0.00024 -0.00238 0.00019
Cl2 -0.01578 -0.00422 0.00091
Cl3 -0.00039 -0.00143 0.00070
Cl4 -0.00014 0.02888 0.00070
Cl5 0.01632 -0.00381 -0.00055
Cl6 0.00007 -0.00009 0.00004
Cl7 0.00009 -0.00072 -0.00111
Cl8 -0.00037 0.00480 -0.00050
Se1 0.00041 -0.00022 0.00019
Se2 0.00003 -0.00029 0.00024
Se3 -0.00058 0.00019 -0.00033
Se4 -0.00026 -0.00037 0.00030
Se5 -0.00076 0.00011 -0.00070
Se6 -0.00003 -0.00148 -0.00164
Se7 0.00042 0.00033 0.00083
Se8 0.00072 -0.00010 0.00056

Cl4 moved by -0.00035 -0.00214 0.01484
Si1 -0.00006 0.00021 -0.00035
Si2 -0.00121 -0.00084 -0.00097
Si3 0.05178 -0.00319 0.03990
Si4 -0.00001 0.00017 0.00290
Si5 -0.00072 0.00058 -0.00071
Si6 0.00136 -0.00038 -0.00011
Cl1 0.00002 -0.00034 -0.00081
Cl2 -0.00468 -0.00307 -0.00441
Cl3 -0.00067 -0.00149 0.00058
Cl4 -0.06389 0.00358 -0.04940
Cl5 0.00048 0.00167 -0.00471
Cl6 -0.00011 0.00000 -0.00026
Cl7 -0.00058 0.00142 0.00022
Cl8 0.01821 0.00076 0.01368
Se1 0.00061 -0.00047 0.00047
Se2 0.00003 0.00019 0.00123
Se3 -0.00004 0.00005 0.00013
Se4 -0.00028 -0.00017 0.00111
Se5 -0.00070 0.00006 -0.00048
Se6 -0.00102 0.00093 0.00011
Se7 0.00043 0.00054 0.00119
Se8 0.00104 -0.00022 0.00067

Cl4 moved by 0.00035 0.00214 -0.01484
Si1 0.00015 -0.00050 0.00077
Si2 0.00001 0.00121 0.00118
Si3 -0.05120 0.00334 -0.04123
Si4 -0.00034 -0.00022 -0.00239
Si5 0.00064 -0.00029 0.00030
Si6 -0.00018 0.00003 -0.00011
Cl1 0.00033 0.00047 0.00164
Cl2 0.00481 0.00223 0.00499
Cl3 0.00024 0.00100 -0.00068
Cl4 0.06344 -0.00372 0.04975
Cl5 -0.00024 -0.00115 0.00485
Cl6 0.00026 0.00000 0.00037
Cl7 0.00028 -0.00062 -0.00073
Cl8 -0.01817 -0.00086 -0.01416
Se1 0.00035 -0.00007 -0.00005
Se2 0.00012 -0.00002 -0.00084
Se3 -0.00093 0.00050 -0.00056
Se4 0.00015 0.00002 -0.00157
Se5 -0.00064 0.00019 -0.00058
Se6 0.00017 -0.00161 -0.00186
Se7 0.00043 0.00009 0.00053
Se8 0.00030 -0.00003 0.00039

Se1 moved by 0.01500 0.00000 0.00000
Si1 0.03045 -0.04167 -0.01688
Si2 -0.00023 0.00227 0.00455
Si3 0.00025 -0.00070 -0.00080
Si4 0.00101 -0.00081 -0.00121
Si5 0.01405 -0.00152 0.00260
Si6 -0.00125 0.00341 0.00416
Cl1 0.00009 0.00027 0.00083
Cl2 0.00023 -0.00021 0.00019
Cl3 -0.00071 0.00033 0.00008
Cl4 -0.00010 0.00007 0.00009
Cl5 0.00021 0.00057 0.00039
Cl6 -0.00042 0.00010 0.00051
Cl7 -0.00020 0.00032 -0.00035
Cl8 -0.00018 0.00003 -0.00021
Se1 -0.05632 0.05298 0.00951
Se2 0.00340 -0.00044 -0.00196
Se3 -0.00453 -0.00434 -0.00355
Se4 0.00003 -0.00067 -0.00113
Se5 -0.00269 0.00108 -0.00203
Se6 0.00405 -0.00310 0.00818
Se7 0.01110 -0.00954 -0.00306
Se8 0.00174 0.00157 0.00008

Se1 moved by -0.01500 0.00000 0.00000
Si1 -0.03010 0.04224 0.01737
Si2 -0.00104 -0.00198 -0.00441
Si3 0.00011 0.00074 0.00030
Si4 -0.00141 0.00077 0.00175
Si5 -0.01416 0.00175 -0.00390
Si6 0.00244 -0.00373 -0.00431
Cl1 0.00027 -0.00013 -0.00002
Cl2 0.00005 -0.00057 0.00034
Cl3 0.00032 -0.00079 -0.00023
Cl4 -0.00005 -0.00008 -0.00019
Cl5 0.00020 -0.00013 -0.00025
Cl6 0.00058 -0.00010 -0.00040
Cl7 -0.00006 0.00047 -0.00020
Cl8 -0.00018 -0.00016 -0.00062
Se1 0.05703 -0.05447 -0.00837
Se2 -0.00326 0.00055 0.00237
Se3 0.00363 0.00485 0.00307
Se4 -0.00017 0.00050 0.00071
Se5 0.00133 -0.00081 0.00092
Se6 -0.00481 0.00244 -0.00978
Se7 -0.01030 0.01048 0.00482
Se8 -0.00039 -0.00183 0.00102

Se1 moved by 0.00000 0.01500 0.00000
Si1 -0.04321 0.11168 0.04047
Si2 -0.00637 -0.00503 -0.00493
Si3 -0.00005 0.00016 0.00025
Si4 -0.00032 -0.00133 0.00108
Si5 -0.00219 0.01811 0.00734
Si6 -0.00364 -0.00305 -0.00279
Cl1 0.00019 0.00017 -0.00023
Cl2 0.00023 -0.00011 0.00053
Cl3 0.00003 0.00067 -0.00126
Cl4 -0.00006 -0.00005 -0.00026
Cl5 0.00017 0.00001 0.00027
Cl6 -0.00013 0.00008 -0.00017
Cl7 0.00003 0.00155 0.00042
Cl8 -0.00007 -0.00011 -0.00089
Se1 0.05620 -0.15968 -0.04429
Se2 0.00069 0.00655 0.00138
Se3 -0.00513 0.00446 0.01268
Se4 0.00048 0.00151 0.00095
Se5 0.00453 0.00374 -0.01123
Se6 -0.00247 -0.00078 -0.00436
Se7 -0.00019 0.00781 0.00397
Se8 0.00127 0.01365 0.00108

Se1 moved by 0.00000 -0.01500 0.00000
Si1 0.03986 -0.10536 -0.03749
Si2 0.00513 0.00539 0.00513
Si3 0.00041 -0.00011 -0.00075
Si4 -0.00006 0.00132 -0.00052
Si5 0.00204 -0.01784 -0.00856
Si6 0.00485 0.00263 0.00253
Cl1 0.00016 -0.00005 0.00104
Cl2 0.00005 -0.00067 0.00001
Cl3 -0.00040 -0.00113 0.00105
Cl4 -0.00010 0.00005 0.00015
Cl5 0.00023 0.00044 -0.00013
Cl6 0.00027 -0.00008 0.00027
Cl7 -0.00030 -0.00078 -0.00098
Cl8 -0.00029 -0.00002 0.00006
Se1 -0.05142 0.15228 0.04283
Se2 -0.00050 -0.00645 -0.00093
Se3 0.00407 -0.00387 -0.01293
Se4 -0.00062 -0.00167 -0.00134
Se5 -0.00595 -0.00351 0.01025
Se6 0.00156 0.00023 0.00257
Se7 0.00100 -0.00710 -0.00223
Se8 -0.00002 -0.01370 -0.00004

Se1 moved by -0.00035 -0.00214 0.01484
Si1 -0.01095 0.02573 0.03724
Si2 0.00393 0.00374 0.00749
Si3 0.00094 0.00022 -0.00329
Si4 -0.00097 -0.00110 -0.00196
Si5 0.00386 0.00251 0.15139
Si6 0.00327 0.00452 0.00788
Cl1 0.00037 0.00030 0.00191
Cl2 -0.00046 -0.00083 0.00104
Cl3 -0.00108 -0.00108 0.00351
Cl4 -0.00003 0.00002 0.00024
Cl5 0.00006 0.00045 0.00059
Cl6 0.00103 0.00011 0.00046
Cl7 -0.00048 0.00123 0.00121
Cl8 -0.00025 -0.00006 0.00101
Se1 0.00232 -0.02212 -0.21211
Se2 -0.00213 -0.00202 -0.00380
Se3 -0.00303 0.01260 0.01301
Se4 -0.00103 -0.00148 -0.00408
Se5 -0.00197 -0.00484 0.00516
Se6 0.00469 -0.00330 0.00397
Se7 0.00132 -0.00509 -0.00647
Se8 0.00061 -0.00952 -0.00440

Se1 moved by 0.00035 0.00214 -0.01484
Si1 0.01129 -0.02626 -0.03725
Si2 -0.00510 -0.00328 -0.00717
Si3 -0.00057 -0.00017 0.00275
Si4 0.00066 0.00106 0.00246
Si5 -0.00312 -0.00246 -0.14151
Si6 -0.00209 -0.00488 -0.00809
Cl1 -0.00002 -0.00016 -0.00109
Cl2 0.00074 0.00004 -0.00050
Cl3 0.00071 0.00070 -0.00381
Cl4 -0.00013 -0.00003 -0.00035
Cl5 0.00035 0.00000 -0.00046
Cl6 -0.00091 -0.00010 -0.00036
Cl7 0.00021 -0.00048 -0.00178
Cl8 -0.00010 -0.00008 -0.00183
Se1 -0.00266 0.02202 0.20224
Se2 0.00233 0.00217 0.00419
Se3 0.00203 -0.01176 -0.01309
Se4 0.00089 0.00129 0.00368
Se5 0.00065 0.00498 -0.00608
Se6 -0.00546 0.00266 -0.00558
Se7 -0.00043 0.00554 0.00813
Se8 0.00076 0.00921 0.00548

Se2 moved by 0.01500 0.00000 0.00000
Si1 0.00031 -0.00197 0.00453
Si2 0.03081 0.04272 -0.01792
Si3 0.00054 -0.00014 -0.00092
Si4 -0.00061 -0.00089 0.00018
Si5 -0.00180 -0.00335 0.00411
Si6 0.01467 0.00149 0.00136
Cl1 0.00016 0.00019 0.00080
Cl2 0.00001 -0.00041 0.00020
Cl3 -0.00025 0.00008 -0.00002
Cl4 -0.00013 0.00003 -0.00010
Cl5 0.00004 0.00046 0.00014
Cl6 0.00059 0.00019 -0.00014
Cl7 0.00026 0.00059 0.00016
Cl8 -0.00020 -0.00013 0.00010
Se1 0.00381 0.00035 -0.00188
Se2 -0.05819 -0.05427 0.01113
Se3 -0.00038 0.00082 -0.00111
Se4 -0.00379 0.00485 -0.00374
Se5 0.00360 0.00278 0.00837
Se6 -0.00242 -0.00132 -0.00248
Se7 0.00147 -0.00141 0.00041
Se8 0.01148 0.00933 -0.00320

Se2 moved by -0.01500 0.00000 0.00000
Si1 -0.00028 0.00173 -0.00418
Si2 -0.03178 -0.04333 0.01824
Si3 -0.00017 0.00019 0.00043
Si4 0.00028 0.00085 0.00036
Si5 0.00170 0.00362 -0.00446
Si6 -0.01349 -0.00178 -0.00246
Cl1 0.00019 -0.00005 0.00001
Cl2 0.00027 -0.00037 0.00033
Cl3 -0.00016 -0.00053 -0.00012
Cl4 -0.00003 -0.00004 -0.00001
Cl5 0.00037 -0.00002 -0.00001
Cl6 -0.00045 -0.00018 0.00022
Cl7 -0.00055 0.00019 -0.00071
Cl8 -0.00017 -0.00001 -0.00093
Se1 -0.00284 -0.00084 0.00230
Se2 0.05810 0.05552 -0.01003
Se3 -0.00058 -0.00028 0.00068
Se4 0.00370 -0.00501 0.00329
Se5 -0.00486 -0.00250 -0.00932
Se6 0.00155 0.00068 0.00072
Se7 -0.00061 0.00204 0.00135
Se8 -0.01019 -0.00990 0.00430

Se2 moved by 0.00000 0.01500 0.00000
Si1 0.00585 -0.00526 0.00516
Si2 0.03984 0.10486 -0.03785
Si3 0.00021 -0.00092 -0.00052
Si4 -0.00081 -0.00030 -0.00122
Si5 0.00441 -0.00262 0.00257
Si6 0.00270 0.01770 -0.00782
Cl1 0.00021 0.00029 0.00108
Cl2 0.00014 -0.00010 0.00015
Cl3 -0.00012 -0.00014 0.00007
Cl4 0.00000 0.00037 0.00010
Cl5 0.00013 0.00057 0.00018
Cl6 0.00061 0.00029 0.00000
Cl7 0.00004 0.00036 0.00017
Cl8 -0.00029 0.00032 -0.00002
Se1 0.00001 0.00627 -0.00096
Se2 -0.05289 -0.15097 0.04267
Se3 -0.00106 0.00186 -0.00138
Se4 0.00481 0.00338 -0.01289
Se5 0.00139 -0.00036 0.00303
Se6 -0.00606 0.00335 0.00966
Se7 -0.00006 0.01412 0.00022
Se8 0.00094 0.00696 -0.00238

Se2 moved by 0.00000 -0.01500 0.00000
Si1 -0.00578 0.00496 -0.00475
Si2 -0.04455 -0.11100 0.04063
Si3 0.00015 0.00096 0.00004
Si4 0.00044 0.00023 0.00177
Si5 -0.00448 0.00299 -0.00303
Si6 -0.00155 -0.01801 0.00683
Cl1 0.00015 -0.00015 -0.00027
Cl2 0.00014 -0.00068 0.00038
Cl3 -0.00028 -0.00030 -0.00021
Cl4 -0.00016 -0.00037 -0.00021
Cl5 0.00028 -0.00013 -0.00005
Cl6 -0.00046 -0.00028 0.00009
Cl7 -0.00031 0.00045 -0.00071
Cl8 -0.00007 -0.00045 -0.00083
Se1 0.00101 -0.00674 0.00142
Se2 0.05690 0.15782 -0.04421
Se3 0.00010 -0.00132 0.00098
Se4 -0.00505 -0.00359 0.01264
Se5 -0.00278 0.00054 -0.00417
Se6 0.00512 -0.00395 -0.01128
Se7 0.00082 -0.01370 0.00147
Se8 0.00037 -0.00729 0.00346

Se2 moved by -0.00035 -0.00214 0.01484
Si1 0.00295 -0.00238 0.00641
Si2 -0.02458 -0.05766 0.04939
Si3 -0.00081 0.00042 -0.00340
Si4 0.00100 0.00061 -0.00244
Si5 0.00178 -0.00356 0.00705
Si6 0.00161 -0.00616 0.15136
Cl1 0.00005 -0.00005 0.00181
Cl2 0.00016 -0.00072 0.00072
Cl3 -0.00049 0.00003 0.00025
Cl4 0.00067 -0.00010 0.00097
Cl5 0.00021 0.00046 0.00046
Cl6 -0.00026 -0.00053 0.00130
Cl7 0.00024 -0.00045 0.00153
Cl8 0.00007 -0.00019 0.00108
Se1 -0.00164 -0.00006 -0.00345
Se2 0.01960 0.06662 -0.22078
Se3 -0.00131 0.00117 -0.00376
Se4 -0.00424 -0.01353 0.01687
Se5 0.00354 0.00305 0.00303
Se6 -0.00053 0.00390 0.00201
Se7 0.00052 0.00584 -0.00434
Se8 0.00145 0.00327 -0.00607

Se2 moved by 0.00035 0.00214 -0.01484
Si1 -0.00280 0.00197 -0.00588
Si2 0.02285 0.05673 -0.04937
Si3 0.00117 -0.00038 0.00289
Si4 -0.00140 -0.00068 0.00297
Si5 -0.00192 0.00389 -0.00749
Si6 0.00030 0.00648 -0.14168
Cl1 0.00031 0.00018 -0.00100
Cl2 0.00012 -0.00006 -0.00019
Cl3 0.00009 -0.00047 -0.00039
Cl4 -0.00083 0.00009 -0.00107
Cl5 0.00020 -0.00002 -0.00034
Cl6 0.00043 0.00057 -0.00124
Cl7 -0.00055 0.00126 -0.00214
Cl8 -0.00043 0.00006 -0.00192
Se1 0.00265 -0.00046 0.00387
Se2 -0.01971 -0.06585 0.21095
Se3 0.00035 -0.00061 0.00334
Se4 0.00396 0.01296 -0.01672
Se5 -0.00482 -0.00278 -0.00402
Se6 -0.00028 -0.00448 -0.00370
Se7 0.00036 -0.00507 0.00607
Se8 -0.00007 -0.00332 0.00706

Se5 moved by 0.01500 0.00000 0.00000
Si1 0.00208 -0.00237 -0.00117
Si2 -0.00188 -0.00288 -0.00033
Si3 0.00016 -0.00115 -0.00083
Si4 -0.00007 0.00052 -0.00049
Si5 0.02331 0.02358 -0.01811
Si6 0.10131 -0.00447 0.04329
Cl1 0.00026 0.00010 0.00165
Cl2 0.00044 0.00052 -0.00015
Cl3 -0.00007 -0.00032 -0.00020
Cl4 -0.00024 0.00008 -0.00007
Cl5 0.00030 0.00045 -0.00004
Cl6 0.00035 -0.00004 0.00043
Cl7 -0.00018 0.00006 0.00001
Cl8 -0.00013 0.00008 -0.00026
Se1 -0.00154 0.00494 -0.00039
Se2 0.00425 0.00216 0.00478
Se3 0.00054 0.00094 -0.00016
Se4 0.01068 0.00006 0.00085
Se5 -0.17212 -0.03055 -0.03316
Se6 0.03118 0.00597 0.00298
Se7 0.00015 0.00127 0.00137
Se8 0.00122 0.00105 0.00000

Se5 moved by -0.01500 0.00000 0.00000
Si1 -0.00205 0.00207 0.00160
Si2 0.00074 0.00326 0.00056
Si3 0.00019 0.00122 0.00031
Si4 -0.00028 -0.00057 0.00100
Si5 -0.02310 -0.02194 0.01714
Si6 -0.10720 0.00421 -0.04714
Cl1 0.00010 0.00003 -0.00081
Cl2 -0.00016 -0.00131 0.00069
Cl3 -0.00034 -0.00012 0.00007
Cl4 0.00010 -0.00009 -0.00003
Cl5 0.00013 -0.00003 0.00018
Cl6 -0.00019 0.00005 -0.00032
Cl7 -0.00010 0.00073 -0.00054
Cl8 -0.00022 -0.00022 -0.00057
Se1 0.00248 -0.00554 0.00084
Se2 -0.00421 -0.00202 -0.00448
Se3 -0.00159 -0.00037 -0.00024
Se4 -0.01099 -0.00052 -0.00129
Se5 0.17800 0.02948 0.03637
Se6 -0.03213 -0.00638 -0.00476
Se7 0.00072 -0.00065 0.00034
Se8 0.00010 -0.00129 0.00109

Se5 moved by 0.00000 0.01500 0.00000
Si1 0.00232 -0.00267 0.00657
Si2 -0.00108 -0.00147 -0.00467
Si3 -0.00030 -0.00037 -0.00011
Si4 -0.00053 0.00035 0.00149
Si5 0.03823 0.10091 -0.04783
Si6 -0.01667 0.01515 -0.01357
Cl1 0.00018 -0.00001 -0.00021
Cl2 0.00074 0.00045 -0.00047
Cl3 0.00003 -0.00043 -0.00055
Cl4 0.00010 0.00002 -0.00011
Cl5 -0.00011 0.00146 0.00101
Cl6 0.00004 -0.00002 -0.00005
Cl7 0.00002 0.00043 -0.00043
Cl8 -0.00010 0.00010 -0.00058
Se1 0.00144 0.00337 -0.00426
Se2 0.00274 -0.00034 0.00317
Se3 0.00125 0.01413 -0.00771
Se4 0.00944 0.00700 0.00439
Se5 -0.03266 -0.14046 0.06394
Se6 -0.00640 -0.00239 -0.00229
Se7 -0.00055 0.00150 0.00089
Se8 0.00187 0.00329 0.00138

Se5 moved by 0.00000 -0.01500 0.00000
Si1 -0.00222 0.00236 -0.00607
Si2 -0.00017 0.00175 0.00488
Si3 0.00067 0.00045 -0.00040
Si4 0.00017 -0.00039 -0.00099
Si5 -0.03510 -0.09623 0.04441
Si6 0.01853 -0.01576 0.01361
Cl1 0.00017 0.00015 0.00104
Cl2 -0.00048 -0.00128 0.00103
Cl3 -0.00043 -0.00002 0.00041
Cl4 -0.00026 -0.00002 0.00000
Cl5 0.00052 -0.00102 -0.00085
Cl6 0.00012 0.00003 0.00016
Cl7 -0.00029 0.00035 -0.00010
Cl8 -0.00026 -0.00024 -0.00024
Se1 -0.00045 -0.00388 0.00457
Se2 -0.00253 0.00057 -0.00272
Se3 -0.00214 -0.01321 0.00719
Se4 -0.00978 -0.00725 -0.00478
Se5 0.02735 0.13616 -0.06224
Se6 0.00567 0.00187 0.00063
Se7 0.00141 -0.00085 0.00083
Se8 -0.00047 -0.00352 -0.00038

Se5 moved by -0.00035 -0.00214 0.01484
Si1 -0.00286 0.00405 0.00629
Si2 -0.00101 -0.00325 0.00955
Si3 0.00077 -0.00192 -0.00108
Si4 0.00034 -0.00003 -0.00121
Si5 -0.02401 -0.06160 0.04775
Si6 0.04915 -0.00996 0.04227
Cl1 0.00084 0.00012 0.00169
Cl2 -0.00010 -0.00050 0.00112
Cl3 -0.00051 -0.00012 0.00049
Cl4 -0.00022 0.00016 0.00003
Cl5 -0.00083 0.00208 0.00072
Cl6 0.00008 -0.00002 0.00020
Cl7 -0.00026 0.00011 0.00015
Cl8 -0.00032 0.00028 0.00071
Se1 -0.00103 -0.01143 0.00479
Se2 0.00827 0.00365 0.00386
Se3 -0.00120 -0.00116 -0.00398
Se4 -0.00539 -0.00399 -0.00801
Se5 -0.02678 0.08199 -0.09849
Se6 0.00396 0.00124 -0.00569
Se7 0.00116 0.00007 -0.00057
Se8 -0.00005 0.00022 -0.00059

Se5 moved by 0.00035 0.00214 -0.01484
Si1 0.00296 -0.00439 -0.00595
Si2 -0.00020 0.00358 -0.00934
Si3 -0.00039 0.00194 0.00058
Si4 -0.00071 -0.00001 0.00174
Si5 0.02492 0.06386 -0.04814
Si6 -0.04884 0.00953 -0.04202
Cl1 -0.00046 0.00001 -0.00085
Cl2 0.00036 -0.00031 -0.00055
Cl3 0.00011 -0.00033 -0.00064
Cl4 0.00006 -0.00017 -0.00014
Cl5 0.00121 -0.00159 -0.00056
Cl6 0.00008 0.00003 -0.00009
Cl7 -0.00002 0.00066 -0.00069
Cl8 -0.00004 -0.00041 -0.00152
Se1 0.00206 0.01111 -0.00459
Se2 -0.00827 -0.00351 -0.00358
Se3 0.00026 0.00167 0.00363
Se4 0.00528 0.00385 0.00749
Se5 0.02523 -0.08371 0.09734
Se6 -0.00468 -0.00189 0.00396
Se7 -0.00030 0.00056 0.00229
Se8 0.00139 -0.00049 0.00162

Se6 moved by 0.01500 0.00000 0.00000
Si1 -0.00133 0.00286 -0.00027
Si2 0.00156 0.00248 -0.00149
Si3 0.00082 -0.00034 0.00009
Si4 -0.00025 -0.00012 -0.00071
Si5 0.10300 0.00486 0.04305
Si6 0.02400 -0.02378 -0.01814
Cl1 0.00034 0.00024 0.00054
Cl2 0.00011 -0.00035 0.00014
Cl3 -0.00033 -0.00003 0.00019
Cl4 -0.00036 -0.00040 -0.00072
Cl5 0.00116 0.00082 0.00154
Cl6 0.00017 0.00001 0.00005
Cl7 -0.00020 0.00036 -0.00014
Cl8 -0.00033 0.00001 -0.00053
Se1 0.00486 -0.00227 0.00510
Se2 -0.00192 -0.00547 -0.00076
Se3 0.01013 -0.00018 0.00082
Se4 0.00093 -0.00054 -0.00015
Se5 0.03094 -0.00602 0.00369
Se6 -0.17466 0.02980 -0.03370
Se7 0.00096 -0.00084 0.00028
Se8 0.00039 -0.00110 0.00112

Se6 moved by -0.01500 0.00000 0.00000
Si1 0.00149 -0.00319 0.00071
Si2 -0.00283 -0.00213 0.00171
Si3 -0.00045 0.00038 -0.00062
Si4 -0.00011 0.00009 0.00126
Si5 -0.11036 -0.00468 -0.04709
Si6 -0.02249 0.02209 0.01739
Cl1 0.00001 -0.00011 0.00025
Cl2 0.00017 -0.00043 0.00039
Cl3 -0.00007 -0.00043 -0.00034
Cl4 0.00021 0.00039 0.00061
Cl5 -0.00073 -0.00035 -0.00135
Cl6 -0.00002 -0.00001 0.00005
Cl7 -0.00008 0.00043 -0.00041
Cl8 -0.00003 -0.00014 -0.00029
Se1 -0.00400 0.00176 -0.00479
Se2 0.00204 0.00570 0.00120
Se3 -0.01127 0.00101 -0.00127
Se4 -0.00116 0.00033 -0.00024
Se5 -0.03237 0.00605 -0.00480
Se6 0.18120 -0.02907 0.03621
Se7 -0.00013 0.00146 0.00147
Se8 0.00096 0.00086 -0.00006

Se6 moved by 0.00000 0.01500 0.00000
Si1 0.00057 -0.00168 0.00499
Si2 -0.00282 -0.00236 -0.00626
Si3 -0.00017 -0.00052 -0.00061
Si4 -0.00030 0.00022 -0.00052
Si5 0.01881 0.01590 0.01349
Si6 -0.03498 0.09830 0.04449
Cl1 0.00032 0.00058 -0.00019
Cl2 0.00020 -0.00022 0.00022
Cl3 -0.00014 -0.00033 -0.00012
Cl4 0.00016 0.00117 0.00144
Cl5 0.00031 0.00064 0.00034
Cl6 0.00022 -0.00001 0.00028
Cl7 -0.00013 0.00031 -0.00021
Cl8 -0.00009 -0.00010 -0.00007
Se1 -0.00226 -0.00081 -0.00291
Se2 -0.00091 0.00371 0.00489
Se3 -0.01059 0.00777 -0.00473
Se4 -0.00177 0.01363 0.00723
Se5 0.00557 -0.00206 0.00093
Se6 0.02707 -0.13908 -0.06291
Se7 -0.00070 0.00389 -0.00022
Se8 0.00164 0.00104 0.00048

Se6 moved by 0.00000 -0.01500 0.00000
Si1 -0.00052 0.00145 -0.00458
Si2 0.00162 0.00271 0.00655
Si3 0.00051 0.00054 0.00008
Si4 -0.00007 -0.00026 0.00106
Si5 -0.01823 -0.01531 -0.01365
Si6 0.03947 -0.10313 -0.04770
Cl1 0.00003 -0.00045 0.00102
Cl2 0.00009 -0.00056 0.00031
Cl3 -0.00026 -0.00013 -0.00003
Cl4 -0.00030 -0.00114 -0.00148
Cl5 0.00009 -0.00018 -0.00019
Cl6 -0.00007 0.00001 -0.00018
Cl7 -0.00015 0.00048 -0.00033
Cl8 -0.00026 -0.00003 -0.00075
Se1 0.00328 0.00021 0.00338
Se2 0.00109 -0.00358 -0.00459
Se3 0.00943 -0.00714 0.00433
Se4 0.00169 -0.01419 -0.00774
Se5 -0.00679 0.00220 -0.00192
Se6 -0.03198 0.14307 0.06395
Se7 0.00161 -0.00327 0.00187
Se8 -0.00029 -0.00131 0.00059

Se6 moved by -0.00035 -0.00214 0.01484
Si1 -0.00047 0.00367 0.00815
Si2 -0.00277 -0.00325 0.00804
Si3 0.00086 0.00112 -0.00073
Si4 -0.00079 -0.00054 -0.00210
Si5 0.04361 0.00524 0.03721
Si6 -0.01335 0.03423 0.03399
Cl1 0.00011 -0.00044 0.00384
Cl2 -0.00013 -0.00088 0.00048
Cl3 -0.00036 0.00014 0.00028
Cl4 -0.00051 0.00061 0.00085
Cl5 0.00103 0.00017 0.00090
Cl6 0.00066 0.00003 0.00037
Cl7 -0.00041 -0.00019 0.00054
Cl8 -0.00021 -0.00022 -0.00012
Se1 0.00957 -0.00357 0.00495
Se2 -0.00131 0.00999 0.00379
Se3 -0.00319 0.00227 -0.00659
Se4 -0.00031 -0.00265 -0.00656
Se5 0.00161 -0.00088 -0.00580
Se6 -0.03470 -0.04343 -0.08072
Se7 0.00000 -0.00118 0.00011
Se8 0.00105 -0.00024 -0.00089

Se6 moved by 0.00035 0.00214 -0.01484
Si1 0.00056 -0.00397 -0.00773
Si2 0.00156 0.00362 -0.00790
Si3 -0.00049 -0.00107 0.00022
Si4 0.00042 0.00048 0.00262
Si5 -0.04440 -0.00503 -0.03706
Si6 0.01460 -0.03476 -0.03357
Cl1 0.00023 0.00053 -0.00291
Cl2 0.00041 0.00009 0.00005
Cl3 -0.00005 -0.00058 -0.00042
Cl4 0.00034 -0.00059 -0.00093
Cl5 -0.00060 0.00028 -0.00073
Cl6 -0.00050 -0.00002 -0.00026
Cl7 0.00012 0.00096 -0.00106
Cl8 -0.00015 0.00009 -0.00071
Se1 -0.00879 0.00306 -0.00469
Se2 0.00149 -0.00996 -0.00352
Se3 0.00225 -0.00175 0.00606
Se4 0.00017 0.00255 0.00619
Se5 -0.00282 0.00113 0.00470
Se6 0.03448 0.04310 0.07818
Se7 0.00087 0.00186 0.00154
Se8 0.00029 -0.00001 0.00195
```

### The modes' shifts

Each relaxed mode's eigenvector was applied to the two cells' dynamical matrices, which gives its frequency in each to first order and keeps the modes paired. The bulk modulus from the two cells is 0.2641/0.02400 = 11.0 GPa. For the highest mode the slope is (614.81 − 614.30)/0.2641 = 1.90 cm⁻¹ per GPa, and its Grüneisen parameter, the modulus times the slope over the frequency, is 11.0 × 1.90/614.6 = 0.03. An error bar is half the difference between the slopes from squeezing and from stretching, so it holds both the noise and the curvature.

| cm⁻¹ | Symmetry | Squeezed | Stretched | Slope (cm⁻¹ per GPa) | Grüneisen parameter | Kinetic energy and motion |
| --- | --- | --- | --- | --- | --- | --- |
| 19.54 | Au | 20.62 | 18.52 | 7.99 ± 0.02 | 4.50 | Cl 58%, Se 27%, Si 16%; shifts SiCl₄ groups |
| 29.34 | Au | 30.86 | 27.88 | 11.30 ± 0.14 | 4.24 | Cl 58%, Se 26%, Si 16%; shifts SiCl₄ groups |
| 45.70 | Ag | 47.33 | 44.13 | 12.13 ± 0.20 | 2.92 | Cl 86%; shifts SiCl₄ groups |
| 46.43 | Ag | 47.56 | 45.36 | 8.34 ± 0.06 | 1.98 | Se 48%, Cl 42% |
| 49.28 | Ag | 51.19 | 47.47 | 14.10 ± 0.08 | 3.15 | Cl 71%, Se 22% |
| 50.93 | Ag | 52.54 | 49.39 | 11.92 ± 0.15 | 2.58 | Cl 87%; turns SiCl₄ groups |
| 52.23 | Au | 55.01 | 49.56 | 20.62 ± 0.29 | 4.34 | Cl 68%, Se 20% |
| 55.53 | Ag | 57.53 | 53.61 | 14.82 ± 0.25 | 2.94 | Cl 71%, Se 18% |
| 56.29 | Au | 58.59 | 54.07 | 17.12 ± 0.25 | 3.35 | Cl 89%; turns SiCl₄ groups |
| 58.16 | Ag | 59.54 | 56.87 | 10.10 ± 0.02 | 1.91 | Se 72%, Cl 24% |
| 58.85 | Au | 61.13 | 56.68 | 16.85 ± 0.16 | 3.15 | Cl 95%; turns SiCl₄ groups |
| 62.13 | Au | 64.15 | 60.19 | 14.99 ± 0.21 | 2.66 | Cl 96%; turns SiCl₄ groups |
| 62.74 | Ag | 65.36 | 60.24 | 19.38 ± 0.24 | 3.40 | Cl 72%; shifts SiCl₄ groups |
| 64.94 | Ag | 67.31 | 62.69 | 17.49 ± 0.20 | 2.96 | Cl 89%; turns SiCl₄ groups |
| 71.77 | Ag | 72.52 | 71.08 | 5.44 ± 0.01 | 0.83 | Se 94% |
| 72.09 | Au | 73.00 | 71.26 | 6.61 ± 0.04 | 1.01 | Se 96% |
| 74.77 | Au | 75.43 | 74.17 | 4.79 ± 0.06 | 0.71 | Se 91% |
| 80.44 | Au | 80.97 | 79.96 | 3.82 ± 0.04 | 0.52 | Se 79%, Si 18% |
| 89.95 | Ag | 90.67 | 89.28 | 5.28 ± 0.02 | 0.65 | Se 90% |
| 95.59 | Ag | 96.43 | 94.80 | 6.17 ± 0.06 | 0.71 | Se 83%, Si 16% |
| 101.08 | Au | 101.62 | 100.56 | 4.01 ± 0.04 | 0.44 | Se 96% |
| 109.03 | Au | 109.51 | 108.58 | 3.51 ± 0.03 | 0.35 | Se 89% |
| 109.14 | Ag | 109.68 | 108.65 | 3.89 ± 0.03 | 0.39 | Se 93% |
| 125.55 | Ag | 125.92 | 125.21 | 2.67 ± 0.04 | 0.23 | Se 87% |
| 134.31 | Au | 134.59 | 134.05 | 2.02 ± 0.03 | 0.17 | Se 89% |
| 146.22 | Ag | 146.43 | 146.04 | 1.47 ± 0.03 | 0.11 | Se 81% |
| 147.57 | Ag | 147.92 | 147.25 | 2.52 ± 0.02 | 0.19 | Cl 99%; bends SiCl₄ groups |
| 151.68 | Ag | 152.39 | 151.01 | 5.23 ± 0.02 | 0.38 | Cl 95%; bends SiCl₄ groups |
| 152.80 | Au | 153.61 | 152.05 | 5.91 ± 0.05 | 0.43 | Cl 99%; bends SiCl₄ groups |
| 156.63 | Au | 157.74 | 155.60 | 8.10 ± 0.02 | 0.57 | Cl 99%; bends SiCl₄ groups |
| 157.57 | Ag | 157.57 | 157.58 | -0.05 ± 0.06 | 0.00 | Se 87% |
| 170.30 | Au | 170.67 | 169.95 | 2.70 ± 0.01 | 0.17 | Se 88% |
| 182.87 | Ag | 183.04 | 182.70 | 1.31 ± 0.04 | 0.08 | Se 89% |
| 204.00 | Au | 204.63 | 203.37 | 4.76 ± 0.13 | 0.26 | Se 99% |
| 213.07 | Au | 213.02 | 213.13 | -0.41 ± 0.06 | -0.02 | Cl 82%, Si 18%; bends SiCl₄ groups |
| 216.79 | Ag | 217.06 | 216.56 | 1.89 ± 0.06 | 0.10 | Cl 83%, Si 17%; bends SiCl₄ groups |
| 217.35 | Au | 217.44 | 217.27 | 0.63 ± 0.01 | 0.03 | Cl 74%, Si 16%; bends SiCl₄ groups |
| 219.00 | Au | 219.24 | 218.79 | 1.69 ± 0.02 | 0.09 | Cl 71%, Se 15%; bends SiCl₄ groups |
| 219.44 | Au | 219.82 | 219.07 | 2.85 ± 0.08 | 0.14 | Se 74%, Cl 21% |
| 219.62 | Ag | 219.87 | 219.40 | 1.80 ± 0.03 | 0.09 | Cl 84%, Si 16%; bends SiCl₄ groups |
| 220.55 | Ag | 220.95 | 220.19 | 2.89 ± 0.03 | 0.14 | Cl 83%, Si 16%; bends SiCl₄ groups |
| 237.58 | Ag | 238.10 | 237.07 | 3.90 ± 0.10 | 0.18 | Se 99% |
| 240.73 | Ag | 241.07 | 240.39 | 2.57 ± 0.11 | 0.12 | Se 99% |
| 348.41 | Ag | 349.23 | 347.58 | 6.27 ± 0.28 | 0.20 | Si 78%, Se 22%; stretches Si–Se |
| 360.25 | Ag | 360.89 | 359.60 | 4.89 ± 0.24 | 0.15 | Si 84%, Se 16%; stretches Si–Se |
| 371.08 | Au | 372.28 | 369.85 | 9.20 ± 0.40 | 0.27 | Si 76%, Se 24%; stretches Si–Se |
| 374.70 | Ag | 375.75 | 373.63 | 8.04 ± 0.36 | 0.24 | Si 80%, Se 20%; stretches Si–Se |
| 384.10 | Au | 384.85 | 383.33 | 5.76 ± 0.31 | 0.16 | Si 82%, Se 18%; stretches Si–Se |
| 413.62 | Au | 413.88 | 413.36 | 1.97 ± 0.07 | 0.05 | Cl 100%; stretches Si–Cl symmetrically |
| 414.07 | Ag | 414.37 | 413.77 | 2.29 ± 0.08 | 0.06 | Cl 100%; stretches Si–Cl symmetrically |
| 432.48 | Au | 433.72 | 431.23 | 9.43 ± 0.36 | 0.24 | Si 86%; stretches Si–Se |
| 439.22 | Ag | 440.76 | 437.66 | 11.75 ± 0.48 | 0.29 | Si 88%; stretches Si–Se |
| 441.02 | Au | 441.44 | 440.56 | 3.33 ± 0.24 | 0.08 | Si 83%, Se 17%; stretches Si–Se |
| 467.28 | Au | 467.86 | 466.67 | 4.52 ± 0.26 | 0.11 | Si 79%, Se 21%; stretches Si–Se |
| 467.97 | Ag | 468.35 | 467.57 | 2.96 ± 0.20 | 0.07 | Si 86%; stretches Si–Se |
| 485.36 | Ag | 485.74 | 484.94 | 3.03 ± 0.24 | 0.07 | Si 88%; stretches Si–Se |
| 492.44 | Au | 492.83 | 492.02 | 3.05 ± 0.19 | 0.07 | Si 81%, Se 19%; stretches Si–Se |
| 589.82 | Au | 589.82 | 589.81 | 0.02 ± 0.03 | 0.00 | Si 65%, Cl 35%; stretches Si–Cl out of phase |
| 590.52 | Ag | 590.59 | 590.45 | 0.53 ± 0.06 | 0.01 | Si 66%, Cl 34%; stretches Si–Cl out of phase |
| 591.45 | Ag | 591.71 | 591.19 | 1.97 ± 0.07 | 0.04 | Si 66%, Cl 34%; stretches Si–Cl out of phase |
| 595.42 | Au | 595.59 | 595.24 | 1.34 ± 0.08 | 0.02 | Si 66%, Cl 34%; stretches Si–Cl out of phase |
| 602.99 | Ag | 603.15 | 602.81 | 1.29 ± 0.07 | 0.02 | Si 67%, Cl 33%; stretches Si–Cl out of phase |
| 614.56 | Au | 614.81 | 614.30 | 1.90 ± 0.11 | 0.03 | Si 67%, Cl 33%; stretches Si–Cl out of phase |

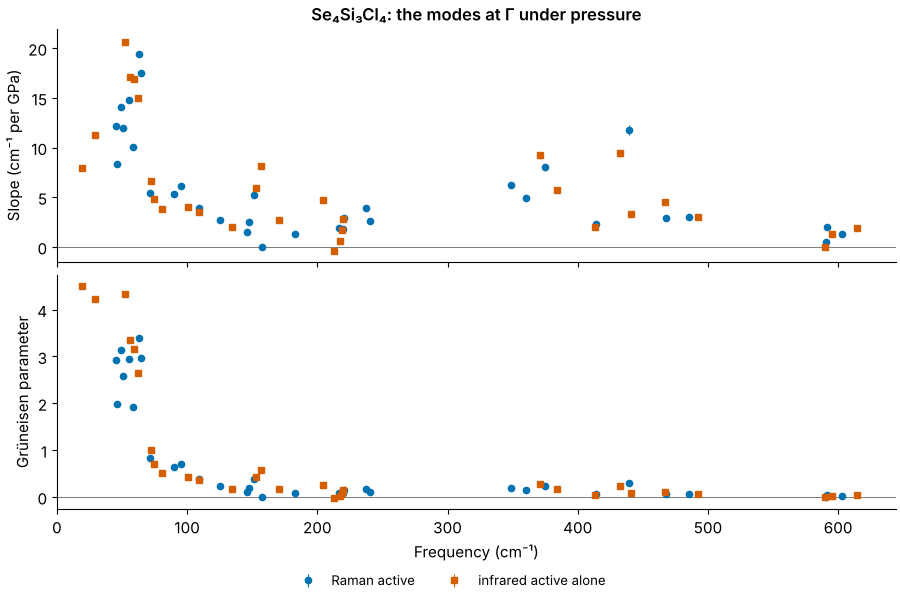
The slope with pressure (top) and the Grüneisen parameter (bottom) of each mode at Γ of polymorph S1 of Se4Si3Cl4. An error bar is half the difference between the slopes from squeezing and from stretching.

The error bars are numerical, and rounded up. They leave out the functional's own error, which is usually the larger, and all effects of temperature.


```
Our DFT code, r²SCAN+rVV10, the forces in the squeezed cell: 22 atoms (P-1 at rest), 4×3×2 k-points, 500 eV, 4 s (median of 67 runs) on one NVIDIA H100 GPU
Our DFT code, r²SCAN+rVV10, the forces in the stretched cell: 22 atoms (P-1 at rest), 4×3×2 k-points, 500 eV, 4 s (median of 67 runs) on one NVIDIA H100 GPU
```

## Optical properties of Se4Si3Cl4 in polymorph S1

It is one ordered structure, in space group P1.

#### Set-up

The cell has 22 atoms, and these vectors in Å, which fix the axes x, y and z and all fractional coordinates: a₁ = (6.2016, -0.0029, -0.0177); a₂ = (0.0014, 8.0028, 0.0108); a₃ = (0.3261, 1.7747, 12.2885). The ground state is that of r²SCAN+rVV10 in VASP, at 600 eV on a 4×3×2 mesh, with 128 valence electrons.

```
       N       E                     dE             d eps       ncg     rms          rms(c)
DAV:   1    -0.232238718456E+03   -0.23224E+03   -0.35277E+00  2568   0.810E+00    0.466E+00
DAV:   2    -0.232177126764E+03    0.61592E-01   -0.21676E-01  2736   0.158E+00    0.311E+00
DAV:   3    -0.232178171543E+03   -0.10448E-02   -0.12903E-01  2680   0.978E-01    0.400E-01
DAV:   4    -0.232173922295E+03    0.42492E-02   -0.23124E-02  2776   0.452E-01    0.174E-01
DAV:   5    -0.232173777606E+03    0.14469E-03   -0.23688E-03  2976   0.130E-01    0.101E-01
DAV:   6    -0.232173620108E+03    0.15750E-03   -0.16434E-04  3104   0.524E-02    0.478E-02
DAV:   7    -0.232173517681E+03    0.10243E-03   -0.11419E-04  3088   0.474E-02    0.119E-02
DAV:   8    -0.232173495559E+03    0.22122E-04   -0.11370E-04  2936   0.349E-02    0.907E-03
DAV:   9    -0.232173490048E+03    0.55110E-05   -0.23491E-05  2584   0.188E-02
   1 F= -.23217349E+03 E0= -.23217349E+03  d E =-.871529E-19
```

Its density was then held while many empty bands were found on other meshes. ε₂ is the sum of the squared dipoles of all the vertical transitions at each energy, integrated by tetrahedra, and ε₁ follows from it by the Kramers–Kronig relation. This treats electrons and holes as independent, so it has no excitons, no local fields and no transitions that need a phonon. These are the optical run's main settings.

```
ENCUT = 600
NBANDS = 243
ISMEAR = -5
SIGMA = 0.03
METAGGA = R2SCAN
LUSE_VDW = True
BPARAM = 11.95
CPARAM = 0.0093
ICHARG = 11
LOPTICS = True
OMEGAMAX = 120
NEDOS = 12001
CSHIFT = 1e-06
```

#### Convergence

On the 4×3×2 mesh VASP's real part begins with the static tensor:

```
  frequency dependent      REAL DIELECTRIC FUNCTION (independent particle, no local field effects) density-density
     E(ev)        X           Y           Z          XY          YZ          ZX
    0.000000    4.594896    4.564958    4.149912    0.009760    0.004710   -0.161226
```

On the 5×4×3 mesh VASP's real part begins with the static tensor:

```
  frequency dependent      REAL DIELECTRIC FUNCTION (independent particle, no local field effects) density-density
     E(ev)        X           Y           Z          XY          YZ          ZX
    0.000000    4.599831    4.561134    4.148404    0.008911    0.004932   -0.160534
```

| Mesh | Distinct points | Bands | Complete to (eV) | Least direct gap (eV) | ε₁(0) along x | Along y | Along z | Mean |
| --- | --- | --- | --- | --- | --- | --- | --- | --- |
| 4×3×2 | 14 | 256 | 24.48 | 3.041 | 4.595 | 4.565 | 4.150 | 4.437 |
| 5×4×3 | 31 | 256 | 24.39 | 3.051 | 4.600 | 4.561 | 4.148 | 4.436 |

A run is complete up to its top band's lowest level, measured from the valence top. VASP rounds the number of bands up to suit its processors, so two meshes can have unlike numbers. The finer mesh is the one used from here on. As a check, the static limit was also summed directly from the dipoles at the mesh's points, as ε = 1 + (8π e²/V) Σ w r²/ΔE, where r² is the squared dipole as a mean over x, y and z, with e² = 14.400 eV Å, V = 609.81 Å³ and w each point's weight with its spins. That gives 4.440, against 4.436 from VASP. Up to 22 eV, where both runs are complete, this sum is 4.422 on the coarser mesh and 4.417 on the finer. The table shows how this sum and the oscillator strengths build up with the transitions' energy.

| Up to (eV) | ε₁(0) so far | Electrons' worth of strength |
| --- | --- | --- |
| 4 | 1.204 | 1.22 |
| 5 | 1.556 | 4.40 |
| 6 | 2.089 | 11.59 |
| 7 | 2.575 | 20.67 |
| 8 | 3.057 | 32.68 |
| 9 | 3.418 | 44.01 |
| 10 | 3.654 | 53.45 |
| 11 | 3.851 | 62.94 |
| 12 | 4.038 | 73.85 |
| 14 | 4.214 | 86.77 |
| 16 | 4.315 | 96.62 |
| 18 | 4.365 | 102.97 |
| 20 | 4.397 | 108.11 |
| 22 | 4.417 | 112.00 |
| 24 | 4.429 | 114.70 |
| 26 | 4.436 | 116.53 |
| 28 | 4.439 | 117.51 |
| 30 | 4.440 | 117.80 |
| all | 4.440 | 118.16 |

A complete set of bands would give about the cell's 128 electrons, so 10 are missing, all in transitions above 24.39 eV. One electron's strength at the energy ΔE adds (4π e² ħ²/mV)/ΔE² = 2.26 eV²/ΔE² to the static permittivity. So the permittivity here is too low, by at most 10 × 2.26/24.39² = 0.04, and by less as far as those transitions lie higher.

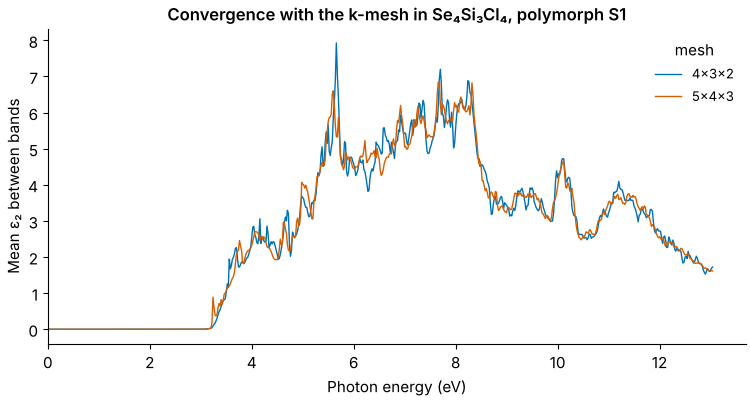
The mean ε₂ of transitions between bands on each k-mesh, as calculated, with no shift and no further smoothing.

#### The gap

The band edges were sought on the finer mesh and in a further run at the held density, at Γ and at the band edges' own points. These are VASP's levels in eV round the gap, where the edges and the least direct gap lie.

```
 k-point    11 :       0.4000    0.5000    0.0000
  band No.  band energies     occupation
     63       1.2935      2.00000
     64       1.3115      2.00000
     65       4.7987      0.00000
     66       4.8594      0.00000
 k-point    14 :       0.4000    0.0000    0.3333
  band No.  band energies     occupation
     63       1.0477      2.00000
     64       1.0859      2.00000
     65       4.3139      0.00000
     66       4.4918      0.00000
 k-point     1 :       0.0000    0.0000    0.3333
  band No.  band energies     occupation
     63       1.2221      2.00000
     64       1.2835      2.00000
     65       4.3348      0.00000
     66       4.6729      0.00000
```

So r²SCAN+rVV10 has the valence top at (0.4, 0.5, 0) and the conduction bottom at (0.4, 0, 0.333), and its gap is 4.3139 − 1.3115 = 3.002 eV. The least direct gap is 3.051 eV, at (0, 0, 0.333).

A semilocal functional tends to make gaps too narrow, so the levels were calculated again in the hybrid HSE06. A gap needs fewer k-points than a spectrum does. It was run at 500 eV on a 2×2×1 mesh, with the band edges' own points added at no weight where the mesh lacks them. r²SCAN was run first with the same settings and no rVV10, to give the starting orbitals and a gap to compare with.

```
 k-point     5 :       0.2500    0.3333    0.5000
  band No.  band energies     occupation
     63       1.2357      2.00000
     64       1.3061      2.00000
     65       4.6721      0.00000
     66       4.8257      0.00000
 k-point     2 :       0.5000    0.0000    0.0000
  band No.  band energies     occupation
     63       1.1227      2.00000
     64       1.1321      2.00000
     65       4.3578      0.00000
     66       4.3674      0.00000
 k-point     1 :       0.0000    0.0000    0.0000
  band No.  band energies     occupation
     63       1.2368      2.00000
     64       1.2982      2.00000
     65       4.3990      0.00000
     66       4.7493      0.00000
```

Its gap is 4.3578 − 1.3061 = 3.052 eV, and its least direct gap among these few points 3.101 eV. The hybrid then took these settings and cycles.

```
ENCUT = 500
NBANDS = 96
GGA = PE
LHFCALC = True
HFSCREEN = 0.20787
PRECFOCK = Fast
```

```
       N       E                     dE             d eps       ncg     rms          rms(c)
DAV:   1    -0.113409549346E+03   -0.11341E+03   -0.19008E+00   960   0.568E+00    0.237E+00
DAV:   2    -0.113428419547E+03   -0.18870E-01   -0.15375E-01  1104   0.145E+00    0.238E+00
DAV:   3    -0.113422986131E+03    0.54334E-02   -0.66230E-03  1200   0.256E-01    0.191E+00
DAV:   4    -0.113421164707E+03    0.18214E-02   -0.39680E-03  1200   0.147E-01    0.147E+00
DAV:   5    -0.113420822565E+03    0.34214E-03   -0.13673E-03  1168   0.851E-02    0.112E+00
DAV:   6    -0.113420700346E+03    0.12222E-03   -0.25100E-04   720   0.431E-02    0.848E-01
DAV:   7    -0.113420649605E+03    0.50741E-04   -0.14486E-04   720   0.326E-02
   1 F= -.11342065E+03 E0= -.11342065E+03  d E =-.645311E-16
```

These are its levels at every point that was run.

```
 k-point     1 :       0.0000    0.0000    0.0000
  band No.  band energies     occupation
     63       0.9262      2.00000
     64       0.9300      2.00000
     65       4.6551      0.00000
     66       4.9566      0.00000
 k-point     2 :       0.5000    0.0000    0.0000
  band No.  band energies     occupation
     63       0.7554      2.00000
     64       0.7679      2.00000
     65       4.5698      0.00000
     66       4.5770      0.00000
 k-point     3 :       0.0000    0.5000    0.0000
  band No.  band energies     occupation
     63       0.5703      2.00000
     64       0.6162      2.00000
     65       5.1420      0.00000
     66       5.1546      0.00000
 k-point     4 :       0.5000    0.5000    0.0000
  band No.  band energies     occupation
     63       0.8799      2.00000
     64       0.9092      2.00000
     65       5.1095      0.00000
     66       5.1746      0.00000
 k-point     5 :       0.2500    0.3333    0.5000
  band No.  band energies     occupation
     63       0.8853      2.00000
     64       0.9462      2.00000
     65       4.9281      0.00000
     66       5.0506      0.00000
```

The valence top lies at (0.25, 0.333, 0.5) and the conduction bottom at (0.5, 0, 0), so the gap is 4.5698 − 0.9462 = 3.624 eV. Among these points the least direct gap is 3.725 eV, at Γ. At the same settings the hybrid thus changes the gap by +0.572 eV. Those settings, with no rVV10, a lower cutoff and fewer points, take the gap from r²SCAN+rVV10's 3.002 to 3.052 eV, which no error bar here covers. Against the gap of the spectrum's own bands, HSE06's lies 3.6236 − 3.0024 = 0.6212 eV higher. Moving all their empty levels up by that puts their least direct gap at 3.051 + 0.621 = 3.67 eV.

For an error bar both were run again on a 2×1×1 mesh. First r²SCAN, then HSE06:

```
 k-point     3 :       0.2500    0.3333    0.5000
  band No.  band energies     occupation
     63       1.2697      2.00000
     64       1.3360      2.00000
     65       4.6978      0.00000
     66       4.8569      0.00000
 k-point     2 :       0.5000    0.0000    0.0000
  band No.  band energies     occupation
     63       1.1546      2.00000
     64       1.1660      2.00000
     65       4.3858      0.00000
     66       4.3963      0.00000
```

```
 k-point     3 :       0.2500    0.3333    0.5000
  band No.  band energies     occupation
     63       0.9263      2.00000
     64       0.9810      2.00000
     65       4.9534      0.00000
     66       5.0814      0.00000
 k-point     2 :       0.5000    0.0000    0.0000
  band No.  band energies     occupation
     63       0.7660      2.00000
     64       0.7781      2.00000
     65       4.6251      0.00000
     66       4.6318      0.00000
```

Here the gaps are 4.3858 − 1.3360 = 3.050 eV and 4.6251 − 0.9810 = 3.644 eV, so the hybrid's change is +0.594 eV. HSE06's gaps on the two meshes differ by |3.6236 − 3.6441| = 0.0205 eV.

Heavy atoms' orbitals make up part of the band edges, so r²SCAN was also run with spinors and spin–orbit coupling, self-consistently on a 2×2×1 mesh with the band edges' own points added. Without the coupling it gave edges that are already printed above. These are the edges with it, where each level holds one electron.

```
 k-point     5 :       0.2500    0.3333    0.5000
  band No.  band energies     occupation
    125       1.2426      1.00000
    126       1.2427      1.00000
    127       1.3143      1.00000
    128       1.3144      1.00000
    129       4.6690      0.00000
    130       4.6691      0.00000
    131       4.8266      0.00000
    132       4.8268      0.00000
 k-point     2 :       0.5000    0.0000    0.0000
  band No.  band energies     occupation
    125       1.1409      1.00000
    126       1.1409      1.00000
    127       1.1479      1.00000
    128       1.1479      1.00000
    129       4.3582      0.00000
    130       4.3582      0.00000
    131       4.3677      0.00000
    132       4.3677      0.00000
```

The gap goes from 4.3578 − 1.3061 = 3.052 eV to 4.3582 − 1.3144 = 3.044 eV, a change of -0.008 eV. Added to HSE06's gap, that gives 3.62 eV. The spectrum below leaves the coupling out.

#### Which transitions are allowed

A transition's oscillator strength along an axis is f = ΔE |r|² / (ħ²/2m), with r the dipole between its two states, read from VASP's file WAVEDER. It is added up over degenerate levels, for one spin. ħ²/2m is 3.810 eV Å². Here and below, physical constants are CODATA's. V1 is the highest filled band and C1 the lowest empty one. Here a transition counts as allowed if f reaches 0.05 along some axis, as forbidden if it stays under 0.001, and as weak in between. These are the lowest at the points of the further run, among those from at most the 11 highest filled bands to at most the 7 lowest empty ones, with r²SCAN+rVV10's own energies.

At (0, 0, 0.333):

| ΔE (eV) | From | To | r² along x, y, z (Å²) | f along x | f along y | f along z | Kind |
| --- | --- | --- | --- | --- | --- | --- | --- |
| 3.051 | V1 (Se p 95%) | C1 (Se p 47% and Si s 32%) | 0.0000, 0.0286, 0.0000 | 0.0000 | 0.0229 | 0.0000 | weak |
| 3.113 | V2 (Se p 98%) | C1 (Se p 47% and Si s 32%) | 0.0001, 0.0000, 0.0000 | 0.0001 | 0.0000 | 0.0000 | forbidden |
| 3.290 | V3 (Se p 98%) | C1 (Se p 47% and Si s 32%) | 0.0000, 0.0001, 0.0000 | 0.0000 | 0.0001 | 0.0000 | forbidden |
| 3.351 | V4 (Se p 97%) | C1 (Se p 47% and Si s 32%) | 0.3984, 0.0001, 0.0004 | 0.3504 | 0.0001 | 0.0004 | allowed |
| 3.389 | V1 (Se p 95%) | C2 (Se p 38%, Si p 33% and Se d 16%) | 0.0277, 0.0040, 0.0000 | 0.0246 | 0.0036 | 0.0000 | weak |
| 3.451 | V2 (Se p 98%) | C2 (Se p 38%, Si p 33% and Se d 16%) | 0.0021, 0.0000, 0.0000 | 0.0019 | 0.0000 | 0.0000 | weak |
| 3.533 | V1 (Se p 95%) | C3 (Se p 45% and Si s 34%) | 1.5157, 0.0005, 0.0001 | 1.4054 | 0.0005 | 0.0001 | allowed |
| 3.594 | V2 (Se p 98%) | C3 (Se p 45% and Si s 34%) | 0.0060, 0.0000, 0.0000 | 0.0057 | 0.0000 | 0.0000 | weak |
| 3.628 | V3 (Se p 98%) | C2 (Se p 38%, Si p 33% and Se d 16%) | 0.0003, 0.0008, 0.0001 | 0.0003 | 0.0007 | 0.0001 | forbidden |
| 3.689 | V4 (Se p 97%) | C2 (Se p 38%, Si p 33% and Se d 16%) | 0.0093, 0.0175, 0.0112 | 0.0090 | 0.0170 | 0.0108 | weak |
| 3.771 | V3 (Se p 98%) | C3 (Se p 45% and Si s 34%) | 0.0000, 0.0043, 0.0001 | 0.0000 | 0.0042 | 0.0001 | weak |
| 3.777 | V5 (Se p 93%) | C1 (Se p 47% and Si s 32%) | 0.0002, 0.0001, 0.0000 | 0.0002 | 0.0001 | 0.0000 | forbidden |

At (0.25, 0.333, 0.5):

| ΔE (eV) | From | To | r² along x, y, z (Å²) | f along x | f along y | f along z | Kind |
| --- | --- | --- | --- | --- | --- | --- | --- |
| 3.347 | V1 (Se p 97%) | C1 (Se p 46% and Si s 33%) | 0.0042, 0.0758, 0.0104 | 0.0037 | 0.0666 | 0.0091 | allowed |
| 3.417 | V2 (Se p 97%) | C1 (Se p 46% and Si s 33%) | 0.0016, 0.0207, 0.0034 | 0.0014 | 0.0186 | 0.0031 | weak |
| 3.503 | V1 (Se p 97%) | C2 (Se p 39%, Si s 25%, Si p 18% and Se d 11%) | 0.0046, 0.0729, 0.0129 | 0.0043 | 0.0670 | 0.0119 | allowed |
| 3.573 | V2 (Se p 97%) | C2 (Se p 39%, Si s 25%, Si p 18% and Se d 11%) | 0.1445, 0.1803, 0.0047 | 0.1355 | 0.1691 | 0.0044 | allowed |
| 3.682 | V1 (Se p 97%) | C3 (Se p 49% and Si s 33%) | 0.0555, 0.2414, 0.0000 | 0.0536 | 0.2333 | 0.0000 | allowed |
| 3.752 | V2 (Se p 97%) | C3 (Se p 49% and Si s 33%) | 0.0029, 0.0155, 0.0005 | 0.0028 | 0.0152 | 0.0005 | weak |
| 3.863 | V3 (Se p 96%) | C1 (Se p 46% and Si s 33%) | 0.0492, 0.0001, 0.0082 | 0.0499 | 0.0001 | 0.0083 | weak |
| 3.916 | V4 (Se p 95%) | C1 (Se p 46% and Si s 33%) | 0.1408, 0.0025, 0.0087 | 0.1447 | 0.0026 | 0.0090 | allowed |
| 3.981 | V1 (Se p 97%) | C4 (Se p 42%, Si s 22% and Si p 17%) | 0.0001, 0.1817, 0.0159 | 0.0001 | 0.1899 | 0.0166 | allowed |
| 4.019 | V3 (Se p 96%) | C2 (Se p 39%, Si s 25%, Si p 18% and Se d 11%) | 0.0720, 0.0004, 0.0083 | 0.0760 | 0.0004 | 0.0087 | allowed |
| 4.048 | V5 (Se p 94%) | C1 (Se p 46% and Si s 33%) | 0.2004, 0.0555, 0.0022 | 0.2129 | 0.0590 | 0.0024 | allowed |
| 4.051 | V2 (Se p 97%) | C4 (Se p 42%, Si s 22% and Si p 17%) | 0.0748, 0.0062, 0.0121 | 0.0795 | 0.0066 | 0.0128 | allowed |

At (0.5, 0, 0):

| ΔE (eV) | From | To | r² along x, y, z (Å²) | f along x | f along y | f along z | Kind |
| --- | --- | --- | --- | --- | --- | --- | --- |
| 3.204 | V1 (Se p 96%) | C1 (Se p 40%, Si s 27%, Si p 15% and Se d 12%) | 0.0190, 0.0388, 0.0241 | 0.0160 | 0.0326 | 0.0203 | weak |
| 3.213 | V1 (Se p 96%) | C2 (Se p 39%, Si s 27%, Si p 16% and Se d 12%) | 0.0002, 0.0001, 0.0002 | 0.0002 | 0.0001 | 0.0001 | forbidden |
| 3.213 | V2 (Se p 96%) | C1 (Se p 40%, Si s 27%, Si p 15% and Se d 12%) | 0.0006, 0.0001, 0.0001 | 0.0005 | 0.0001 | 0.0001 | forbidden |
| 3.223 | V2 (Se p 96%) | C2 (Se p 39%, Si s 27%, Si p 16% and Se d 12%) | 0.1026, 0.0478, 0.0163 | 0.0868 | 0.0405 | 0.0138 | allowed |
| 3.274 | V3 (Se p 97%) | C1 (Se p 40%, Si s 27%, Si p 15% and Se d 12%) | 0.0025, 0.0001, 0.0001 | 0.0021 | 0.0001 | 0.0001 | weak |
| 3.284 | V3 (Se p 97%) | C2 (Se p 39%, Si s 27%, Si p 16% and Se d 12%) | 0.6554, 0.0174, 0.0326 | 0.5649 | 0.0150 | 0.0281 | allowed |
| 3.286 | V4 (Se p 96%) | C1 (Se p 40%, Si s 27%, Si p 15% and Se d 12%) | 0.6548, 0.0412, 0.0182 | 0.5647 | 0.0355 | 0.0157 | allowed |
| 3.296 | V4 (Se p 96%) | C2 (Se p 39%, Si s 27%, Si p 16% and Se d 12%) | 0.0024, 0.0002, 0.0001 | 0.0021 | 0.0001 | 0.0001 | weak |
| 3.545 | V1 (Se p 96%) | C3 (Se p 47% and Si s 32%) | 0.0002, 0.0000, 0.0000 | 0.0002 | 0.0000 | 0.0000 | forbidden |
| 3.554 | V2 (Se p 96%) | C3 (Se p 47% and Si s 32%) | 0.4532, 0.0190, 0.0235 | 0.4228 | 0.0177 | 0.0219 | allowed |
| 3.593 | V1 (Se p 96%) | C4 (Se p 46% and Si s 31%) | 0.3290, 0.0475, 0.0052 | 0.3102 | 0.0448 | 0.0049 | allowed |
| 3.602 | V2 (Se p 96%) | C4 (Se p 46% and Si s 31%) | 0.0001, 0.0000, 0.0000 | 0.0001 | 0.0000 | 0.0000 | forbidden |

At Γ:

| ΔE (eV) | From | To | r² along x, y, z (Å²) | f along x | f along y | f along z | Kind |
| --- | --- | --- | --- | --- | --- | --- | --- |
| 3.082 | V1 (Se p 95%) | C1 (Se p 47% and Si s 32%) | 0.0001, 0.0316, 0.0001 | 0.0001 | 0.0256 | 0.0001 | weak |
| 3.141 | V2 (Se p 98%) | C1 (Se p 47% and Si s 32%) | 0.0000, 0.0000, 0.0000 | 0.0000 | 0.0000 | 0.0000 | forbidden |
| 3.327 | V3 (Se p 98%) | C1 (Se p 47% and Si s 32%) | 0.0000, 0.0000, 0.0000 | 0.0000 | 0.0000 | 0.0000 | forbidden |
| 3.380 | V4 (Se p 97%) | C1 (Se p 47% and Si s 32%) | 0.3879, 0.0003, 0.0046 | 0.3441 | 0.0002 | 0.0041 | allowed |
| 3.415 | V1 (Se p 95%) | C2 (Se p 38%, Si p 34% and Se d 16%) | 0.0502, 0.0020, 0.0000 | 0.0450 | 0.0018 | 0.0000 | weak |
| 3.474 | V2 (Se p 98%) | C2 (Se p 38%, Si p 34% and Se d 16%) | 0.0000, 0.0000, 0.0000 | 0.0000 | 0.0000 | 0.0000 | forbidden |
| 3.538 | V1 (Se p 95%) | C3 (Se p 45% and Si s 34%) | 1.5162, 0.0003, 0.0005 | 1.4079 | 0.0002 | 0.0005 | allowed |
| 3.597 | V2 (Se p 98%) | C3 (Se p 45% and Si s 34%) | 0.0000, 0.0000, 0.0000 | 0.0000 | 0.0000 | 0.0000 | forbidden |
| 3.661 | V3 (Se p 98%) | C2 (Se p 38%, Si p 34% and Se d 16%) | 0.0000, 0.0000, 0.0000 | 0.0000 | 0.0000 | 0.0000 | forbidden |
| 3.706 | V1 (Se p 95%) | C4 (Se p 32%, Si s 29% and Se s 25%) | 0.0001, 0.0000, 0.0000 | 0.0001 | 0.0000 | 0.0000 | forbidden |
| 3.714 | V4 (Se p 97%) | C2 (Se p 38%, Si p 34% and Se d 16%) | 0.0050, 0.0364, 0.0075 | 0.0049 | 0.0355 | 0.0074 | weak |
| 3.765 | V2 (Se p 98%) | C4 (Se p 32%, Si s 29% and Se s 25%) | 2.7220, 0.0000, 0.0018 | 2.6899 | 0.0000 | 0.0018 | allowed |

The lowest transition, at (0, 0, 0.333), goes from Se p 95% to Se p 47% and Si s 32%. It is weak, with f = 0.023 along y. The lowest allowed one at the points listed lies 0.172 eV higher, at (0.5, 0, 0).

#### The spectrum

These are rows of VASP's imaginary part, every 0.1 eV and then every 0.5, on the 5×4×3 mesh, from just under the gap, before any shift.

```
  frequency dependent IMAGINARY DIELECTRIC FUNCTION (independent particle, no local field effects) density-density
     E(ev)      X         Y         Z        XY        YZ        ZX
    2.800000    0.000000    0.000000    0.000000    0.000000    0.000000    0.000000
    2.900000    0.000000    0.000000    0.000000    0.000000    0.000000    0.000000
    3.000000    0.000000    0.000000    0.000000    0.000000    0.000000    0.000000
    3.100000    0.004011    0.006035    0.001053   -0.000038   -0.000289    0.000637
    3.200000    0.050172    0.025472    0.007927   -0.008756   -0.001714    0.009620
    3.300000    0.690431    0.333677    0.063855   -0.005472   -0.037239    0.102337
    3.400000    1.010123    1.698311    0.079117   -0.175396   -0.044461    0.107347
    3.500000    1.740760    1.263732    0.243244   -0.009163   -0.016919    0.298288
    3.600000    2.341311    1.448690    0.231817   -0.106386    0.002893    0.209506
    3.700000    3.659792    2.313870    0.248494   -0.099952   -0.015342    0.199979
    3.800000    4.067948    2.258620    0.316560   -0.101529    0.200628    0.042323
    3.900000    3.932405    2.230866    0.227282    0.022944   -0.004921   -0.140035
    4.000000    4.395290    2.302840    0.290441    0.042394    0.007649   -0.315933
    4.100000    4.941700    2.771210    0.363667    0.148896   -0.005490   -0.397886
    4.200000    4.258247    3.025141    0.441953   -0.216772   -0.051748   -0.263069
    4.300000    3.694642    2.564010    0.609331    0.209512   -0.014556   -0.490249
    4.400000    3.266403    2.362476    0.615081   -0.016663   -0.019908   -0.347972
    4.500000    3.091165    2.060151    0.559233   -0.082755   -0.013623   -0.062305
    4.600000    4.232997    1.977506    0.760261    0.034590    0.088592   -0.196053
    4.700000    3.253766    2.541406    1.191375    0.174453    0.055915    0.143748
    4.800000    3.186541    3.089665    1.533654    0.290817    0.154982    0.435456
    4.900000    3.431981    3.316710    2.418927   -0.002172   -0.116238    0.463922
    5.000000    4.506261    4.729124    2.839898    0.266074    0.327341    0.540812
    5.100000    4.259004    4.127649    2.979086    0.128237    0.116546    0.035892
    5.200000    3.190235    3.464102    2.374555   -0.179474   -0.036577   -0.022785
    5.300000    3.954383    5.467871    3.273630    0.090255   -0.076027   -0.495433
    5.400000    4.246786    5.373982    3.915198   -0.065064   -0.017955   -1.068103
    5.500000    6.245430    6.145376    4.810829    0.127742   -0.020478   -2.225481
    5.600000    7.389979    7.784007    4.696292    0.058663    0.152672   -2.276982
    5.700000    6.236482    7.679962    4.098367    0.384015   -0.207605   -1.911143
    5.800000    4.943464    4.653623    3.621392   -0.314490    0.248509   -1.704921
    5.900000    4.577909    5.209656    4.518517   -0.286539    0.089956   -1.515377
    6.000000    3.889391    5.095336    4.408254    0.081341   -0.162043   -1.449515
    6.100000    3.879706    5.086486    4.836793    0.063366   -0.028328   -1.247028
    6.200000    3.730683    6.138158    4.809396    0.260934   -0.020820   -1.023681
    6.300000    3.847270    5.586147    4.680669    0.224602   -0.056492   -1.252953
    6.400000    4.124264    5.837483    4.998660    0.266563    0.073122   -1.189602
    6.500000    3.895065    5.619741    4.856004   -0.046562    0.183714   -0.755235
    6.600000    3.501886    5.192131    5.124833    0.049788    0.067037   -0.312465
    6.700000    3.668977    5.024391    5.946530    0.233098    0.224460    0.204720
    6.800000    4.210751    5.013502    6.054354   -0.226569    0.073749   -0.229281
    6.900000    4.809884    5.451058    7.482160   -0.213041    0.263623   -0.442426
    7.000000    4.266756    5.296766    5.488956   -0.113262    0.073146   -0.286789
    7.100000    4.337051    5.640291    5.353087   -0.081509    0.307480   -0.554014
    7.200000    4.762295    5.206848    6.657159    0.268020   -0.071364   -0.902064
    7.300000    4.664553    6.359658    6.289093    0.281717   -0.263450   -0.136765
    7.400000    4.221202    5.624106    6.748403    0.229213   -0.058738    0.000908
    7.500000    3.631269    5.140783    7.299782    0.017934    0.039610   -0.329824
    7.600000    3.747384    5.168565    8.071532    0.030409   -0.179946   -0.281820
    7.700000    4.149658    5.298629    9.212710    0.108864    0.111380   -0.207130
    7.800000    4.404036    5.344662    7.826670    0.024054   -0.380897   -0.485169
    7.900000    4.042867    5.604622    7.855458    0.013916   -0.310967   -0.257622
    8.000000    4.453565    6.580305    7.369361   -0.012068    0.052818   -0.651194
    8.100000    4.374439    7.202281    7.743847   -0.202892    0.166707   -0.386290
    8.200000    4.472617    6.240661    7.268679   -0.196942    0.007197    0.197607
    8.300000    4.252414    6.378890    7.440807   -0.271081   -0.347346    0.569310
    8.400000    4.546349    5.177398    6.597515   -0.188819    0.202401    0.790411
    8.500000    3.945795    4.156513    5.606271   -0.163325   -0.028533    0.629500
    8.600000    3.566458    3.595528    4.642558    0.014565   -0.014108    0.447580
    8.700000    3.476150    3.423335    4.433415   -0.076605    0.238679    0.218448
    8.800000    3.841688    3.771923    3.785038    0.135703   -0.214177    0.375328
    8.900000    3.448856    3.269842    3.411917    0.097807   -0.284602    0.132059
    9.000000    3.233765    3.144039    3.249252    0.093349    0.031926    0.266022
    9.100000    3.564373    3.021422    3.432050    0.184011    0.083439    0.197139
    9.200000    4.019921    3.310291    3.834267    0.056191    0.181930    0.351519
    9.300000    3.884636    3.427078    3.739061   -0.066563    0.314541    0.270915
    9.400000    3.576926    3.597873    3.850614    0.038640    0.358360    0.475110
    9.500000    3.604369    3.815462    3.600021   -0.104077   -0.085571    0.270857
    9.600000    3.316696    3.590152    3.672487    0.020480   -0.080131    0.196586
    9.700000    3.144113    3.300251    3.178150   -0.024947   -0.027316    0.449337
    9.800000    3.058690    3.201128    3.140966   -0.075610   -0.074991    0.383494
    9.900000    3.430924    3.659740    3.031983   -0.032390   -0.108927    0.297691
   10.000000    3.982290    4.128038    3.724561    0.144924    0.176446    0.279032
   10.100000    4.721521    4.830551    4.372713    0.080329    0.154093    0.336790
   10.200000    3.918384    4.750208    3.582242   -0.315711   -0.309924    0.378669
   10.300000    3.963178    3.933653    2.941290   -0.158647   -0.024857    0.294328
   10.400000    3.154593    2.679653    2.092539   -0.056739   -0.019916    0.257490
   10.500000    3.130985    2.496392    2.174760   -0.126270   -0.076239    0.230551
   10.600000    3.115206    2.608122    2.218037   -0.101845    0.015913    0.206314
   10.700000    3.309259    2.517602    2.107589    0.072287    0.031279    0.263746
   10.800000    3.873055    2.937613    2.308952    0.077496   -0.009178    0.378461
   10.900000    3.739622    2.825933    3.262486   -0.104339   -0.084437    0.179512
   11.000000    3.999462    3.310363    3.284994   -0.101863   -0.098849    0.124785
   11.100000    3.988948    3.400346    3.515154    0.024503   -0.005886    0.245825
   11.200000    4.070280    3.176547    3.506599    0.169586    0.058887    0.578166
   11.300000    3.937783    3.355923    3.186680    0.080453    0.115811    0.266169
   11.400000    3.962478    3.652752    3.668895    0.105842   -0.014453    0.178246
   11.500000    3.676293    3.290159    3.990416    0.175772    0.025212    0.170928
   11.600000    3.253214    3.333582    3.392193    0.053193    0.006169   -0.075177
   11.700000    3.422164    3.715764    3.234396   -0.107026   -0.060139   -0.033757
   11.800000    3.031490    3.289544    2.894546    0.014916   -0.057782    0.324034
   11.900000    2.829538    3.010964    2.692116    0.002960   -0.030788    0.223941
   12.000000    2.713715    2.674439    2.366949   -0.021068    0.005879    0.062051
   12.100000    2.443445    2.411913    2.216122    0.000981    0.081890    0.096542
   12.200000    2.592101    2.513118    2.186835    0.062279   -0.088625   -0.121316
   12.300000    2.381845    2.272809    2.135644   -0.079375   -0.084156    0.040243
   12.400000    2.485591    2.032017    2.082801    0.016874   -0.031405    0.020667
   12.500000    2.260405    1.968948    1.900708   -0.053591    0.026471    0.020098
   12.600000    2.137720    1.839741    1.868857   -0.033416    0.041002    0.011877
   12.700000    2.175189    1.566613    1.722975    0.040247    0.075102    0.030074
   12.800000    2.136481    1.580492    1.803525    0.058479    0.022860    0.044713
   12.900000    1.875377    1.499187    1.731942    0.027600    0.003709    0.024305
   13.000000    1.746109    1.427288    1.629763   -0.042502    0.008503    0.000220
   13.500000    1.730198    1.409350    1.448959   -0.035149    0.001717    0.081399
   14.000000    1.512916    1.460565    1.534293   -0.021641    0.023281    0.018303
   14.500000    1.399295    1.211547    1.423660   -0.032341    0.036804    0.001967
   15.000000    1.247415    1.147907    1.172992    0.024805   -0.039624    0.074776
   15.500000    1.018532    1.055552    0.997912   -0.046175    0.058033    0.028931
   16.000000    0.863018    0.950649    0.867815    0.039823   -0.011148    0.022350
   16.500000    0.748693    0.690167    0.792010    0.021979    0.001294    0.044120
   17.000000    0.724436    0.630600    0.638232   -0.021425    0.007471    0.013676
   17.500000    0.628262    0.625626    0.550299    0.002844    0.023780    0.030636
   18.000000    0.536896    0.545253    0.539936   -0.011879   -0.005225    0.018167
   18.500000    0.516121    0.511487    0.530563   -0.029068   -0.001656   -0.001568
   19.000000    0.441550    0.475934    0.484583    0.004831    0.004394    0.017594
   19.500000    0.407879    0.449050    0.414560    0.000471   -0.009362   -0.016752
   20.000000    0.374053    0.446349    0.397333    0.005653    0.001142    0.005037
   20.500000    0.346514    0.407550    0.364871   -0.003235    0.005982    0.001096
   21.000000    0.347928    0.350186    0.308070   -0.006216    0.003830    0.013962
   21.500000    0.305036    0.289829    0.293880   -0.010074    0.001493    0.000486
   22.000000    0.275203    0.255086    0.263240   -0.000925   -0.005472    0.008905
   22.500000    0.235845    0.213786    0.241359    0.004175   -0.009592    0.003216
   23.000000    0.206178    0.197686    0.211126   -0.003173   -0.006445   -0.000425
   23.500000    0.192252    0.184754    0.180689   -0.004135   -0.002612    0.004170
   24.000000    0.174526    0.163675    0.169050    0.003609   -0.001106   -0.002166
```

Every transition under 30 eV was moved up by the 0.621 eV that brings the gap to HSE06's, with its dipole kept, and ε₁ was found again. That takes the mean static permittivity from 4.44 to 4.16, with principal values from 3.86 to 4.34.

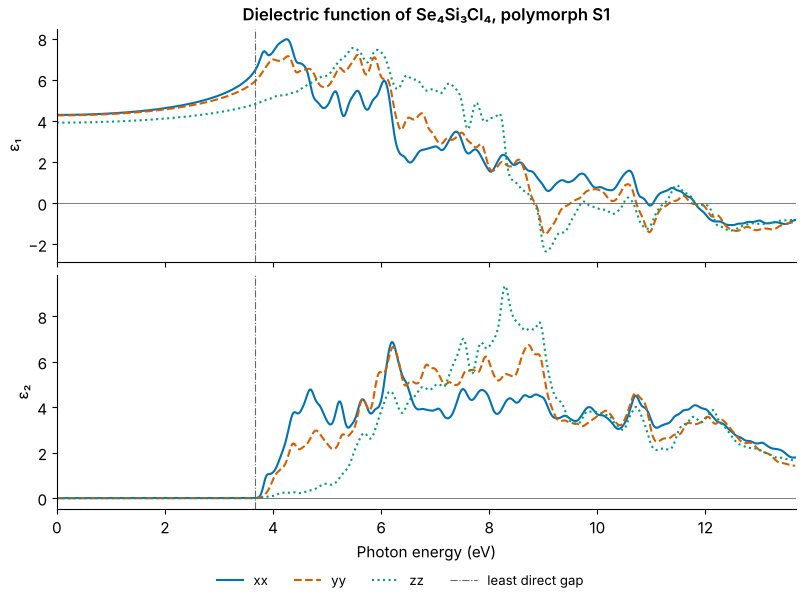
The real (top) and imaginary (bottom) diagonal parts of the dielectric tensor from independent transitions in r²SCAN+rVV10, moved up by 0.62 eV to HSE06's gap, smoothed by 0.05 eV.

The table gives the tensor that results, in the axes above, each value as a mean over 0.02 eV. The complex index is n + ik = √ε, the absorption coefficient is α = 4πk/λ, and the reflectance face on is |(√ε − 1)/(√ε + 1)|². In the table n, k and α are those of the mean of the tensor's diagonal, and R is the mean over its three principal polarisations.

| Energy (eV) | ε₁ xx | ε₁ yy | ε₁ zz | ε₁ xy | ε₁ xz | ε₁ yz | ε₂ xx | ε₂ yy | ε₂ zz | ε₂ xy | ε₂ xz | ε₂ yz | n | k | α (1/µm) | R (%) |
| --- | --- | --- | --- | --- | --- | --- | --- | --- | --- | --- | --- | --- | --- | --- | --- | --- |
| 0.0 | 4.29 | 4.27 | 3.91 | 0.01 | -0.14 | 0.00 | 0.00 | 0.00 | 0.00 | 0.00 | 0.00 | 0.00 | 2.038 | 0.000 | 0.00 | 11.7 |
| 0.5 | 4.31 | 4.28 | 3.92 | 0.01 | -0.14 | 0.00 | 0.00 | 0.00 | 0.00 | 0.00 | 0.00 | 0.00 | 2.042 | 0.000 | 0.00 | 11.7 |
| 1.0 | 4.36 | 4.33 | 3.96 | 0.01 | -0.15 | 0.00 | 0.00 | 0.00 | 0.00 | 0.00 | 0.00 | 0.00 | 2.054 | 0.000 | 0.00 | 11.9 |
| 1.5 | 4.46 | 4.42 | 4.02 | 0.01 | -0.15 | 0.00 | 0.00 | 0.00 | 0.00 | 0.00 | 0.00 | 0.00 | 2.074 | 0.000 | 0.00 | 12.2 |
| 2.0 | 4.62 | 4.56 | 4.11 | 0.01 | -0.16 | 0.00 | 0.00 | 0.00 | 0.00 | 0.00 | 0.00 | 0.00 | 2.104 | 0.000 | 0.00 | 12.6 |
| 2.5 | 4.85 | 4.76 | 4.24 | 0.01 | -0.17 | 0.01 | 0.00 | 0.00 | 0.00 | 0.00 | 0.00 | 0.00 | 2.149 | 0.000 | 0.00 | 13.3 |
| 2.7 | 4.98 | 4.86 | 4.30 | 0.01 | -0.18 | 0.01 | 0.00 | 0.00 | 0.00 | 0.00 | 0.00 | 0.00 | 2.172 | 0.000 | 0.00 | 13.6 |
| 2.8 | 5.06 | 4.93 | 4.34 | 0.01 | -0.18 | 0.01 | 0.00 | 0.00 | 0.00 | 0.00 | 0.00 | 0.00 | 2.185 | 0.000 | 0.00 | 13.8 |
| 2.9 | 5.14 | 4.99 | 4.38 | 0.01 | -0.19 | 0.01 | 0.00 | 0.00 | 0.00 | 0.00 | 0.00 | 0.00 | 2.199 | 0.000 | 0.00 | 14.0 |
| 3.0 | 5.23 | 5.07 | 4.42 | 0.01 | -0.19 | 0.01 | 0.00 | 0.00 | 0.00 | 0.00 | 0.00 | 0.00 | 2.215 | 0.000 | 0.00 | 14.3 |
| 3.1 | 5.34 | 5.15 | 4.46 | 0.01 | -0.19 | 0.01 | 0.00 | 0.00 | 0.00 | 0.00 | 0.00 | 0.00 | 2.232 | 0.000 | 0.00 | 14.5 |
| 3.2 | 5.46 | 5.24 | 4.51 | 0.01 | -0.20 | 0.01 | 0.00 | 0.00 | 0.00 | 0.00 | 0.00 | 0.00 | 2.252 | 0.000 | 0.00 | 14.8 |
| 3.3 | 5.59 | 5.35 | 4.56 | 0.01 | -0.20 | 0.01 | 0.00 | 0.00 | 0.00 | 0.00 | 0.00 | 0.00 | 2.273 | 0.000 | 0.00 | 15.1 |
| 3.4 | 5.76 | 5.47 | 4.62 | 0.01 | -0.20 | 0.01 | 0.00 | 0.00 | 0.00 | 0.00 | 0.00 | 0.00 | 2.298 | 0.000 | 0.00 | 15.4 |
| 3.5 | 5.95 | 5.61 | 4.69 | 0.01 | -0.20 | 0.00 | 0.00 | 0.00 | 0.00 | 0.00 | 0.00 | 0.00 | 2.327 | 0.000 | 0.00 | 15.8 |
| 3.6 | 6.20 | 5.78 | 4.76 | 0.01 | -0.20 | 0.00 | 0.00 | 0.00 | 0.00 | 0.00 | 0.00 | 0.00 | 2.362 | 0.000 | 0.00 | 16.3 |
| 3.7 | 6.56 | 6.00 | 4.84 | 0.01 | -0.20 | 0.00 | 0.00 | 0.00 | 0.00 | 0.00 | 0.00 | 0.00 | 2.408 | 0.000 | 0.01 | 17.0 |
| 3.8 | 7.26 | 6.32 | 4.94 | 0.02 | -0.19 | 0.00 | 0.04 | 0.02 | 0.01 | -0.01 | 0.01 | 0.00 | 2.485 | 0.004 | 0.17 | 18.0 |
| 3.9 | 6.68 | 6.71 | 5.02 | 0.03 | -0.08 | -0.03 | 0.87 | 0.29 | 0.07 | -0.05 | 0.07 | -0.03 | 2.478 | 0.082 | 3.26 | 18.0 |
| 4.0 | 7.13 | 7.23 | 5.11 | -0.08 | -0.26 | 0.01 | 1.06 | 0.81 | 0.08 | 0.04 | 0.14 | -0.05 | 2.550 | 0.128 | 5.17 | 19.0 |
| 4.1 | 7.72 | 6.93 | 5.25 | -0.08 | -0.24 | 0.03 | 1.55 | 1.23 | 0.22 | 0.10 | 0.25 | -0.01 | 2.583 | 0.194 | 8.06 | 19.6 |
| 4.2 | 7.92 | 7.01 | 5.22 | -0.05 | -0.44 | 0.03 | 2.18 | 1.35 | 0.23 | -0.08 | 0.23 | 0.00 | 2.603 | 0.241 | 10.28 | 20.0 |
| 4.3 | 8.16 | 7.36 | 5.33 | 0.05 | -0.47 | 0.02 | 3.19 | 2.00 | 0.23 | -0.09 | 0.16 | 0.00 | 2.658 | 0.340 | 14.82 | 21.1 |
| 4.4 | 6.95 | 6.09 | 5.37 | 0.06 | -0.71 | 0.15 | 4.14 | 2.52 | 0.29 | -0.10 | 0.13 | 0.05 | 2.520 | 0.460 | 20.50 | 20.2 |
| 4.5 | 6.96 | 6.53 | 5.53 | 0.16 | -0.73 | -0.01 | 3.79 | 2.12 | 0.20 | -0.01 | -0.10 | 0.01 | 2.550 | 0.400 | 18.22 | 20.2 |
| 4.6 | 6.69 | 6.46 | 5.69 | 0.11 | -0.67 | 0.01 | 4.18 | 2.28 | 0.27 | 0.04 | -0.27 | 0.00 | 2.544 | 0.441 | 20.56 | 20.5 |
| 4.7 | 5.53 | 6.58 | 5.83 | 0.09 | -0.49 | -0.02 | 5.11 | 2.65 | 0.36 | 0.17 | -0.41 | 0.01 | 2.504 | 0.540 | 25.73 | 21.2 |
| 4.8 | 5.15 | 5.98 | 6.01 | -0.16 | -0.39 | -0.02 | 4.18 | 3.09 | 0.41 | -0.17 | -0.26 | -0.04 | 2.447 | 0.523 | 25.45 | 20.3 |
| 4.9 | 4.47 | 5.58 | 6.15 | 0.20 | -0.41 | 0.05 | 3.98 | 2.65 | 0.58 | 0.09 | -0.47 | -0.02 | 2.379 | 0.505 | 25.07 | 19.4 |
| 5.0 | 4.66 | 5.62 | 6.16 | -0.05 | -0.12 | 0.08 | 3.38 | 2.45 | 0.63 | 0.00 | -0.39 | -0.04 | 2.384 | 0.452 | 22.92 | 18.9 |
| 5.1 | 5.23 | 5.98 | 6.43 | 0.02 | -0.11 | 0.09 | 3.14 | 2.08 | 0.57 | -0.08 | -0.12 | -0.03 | 2.457 | 0.393 | 20.31 | 19.3 |
| 5.2 | 5.32 | 6.38 | 6.79 | 0.31 | -0.08 | 0.05 | 4.22 | 2.10 | 0.74 | -0.08 | -0.29 | 0.12 | 2.526 | 0.466 | 24.55 | 20.9 |
| 5.3 | 3.83 | 6.01 | 7.06 | -0.02 | -0.13 | 0.01 | 3.65 | 3.21 | 1.15 | 0.35 | 0.18 | 0.08 | 2.436 | 0.548 | 29.46 | 20.5 |
| 5.4 | 5.01 | 6.81 | 7.40 | 0.00 | -0.21 | 0.05 | 2.92 | 2.82 | 1.35 | 0.29 | 0.34 | 0.10 | 2.572 | 0.459 | 25.10 | 21.0 |
| 5.5 | 5.28 | 7.11 | 7.78 | -0.16 | -0.50 | -0.03 | 3.30 | 3.19 | 2.36 | 0.14 | 0.59 | 0.02 | 2.652 | 0.556 | 31.00 | 22.5 |
| 5.6 | 5.66 | 7.69 | 7.54 | 0.06 | -0.89 | 0.24 | 4.74 | 4.68 | 2.63 | 0.14 | 0.58 | 0.20 | 2.739 | 0.733 | 41.62 | 25.0 |
| 5.7 | 4.54 | 6.09 | 6.89 | -0.12 | -1.20 | -0.10 | 4.39 | 4.29 | 2.97 | 0.07 | -0.01 | 0.13 | 2.535 | 0.766 | 44.28 | 22.9 |
| 5.8 | 4.62 | 6.51 | 6.93 | -0.31 | -1.30 | -0.11 | 3.38 | 3.44 | 2.37 | -0.11 | -0.16 | -0.03 | 2.527 | 0.607 | 35.68 | 21.2 |
| 5.9 | 5.04 | 7.31 | 7.51 | 0.21 | -1.48 | -0.13 | 4.19 | 5.22 | 3.21 | -0.05 | -0.61 | 0.01 | 2.690 | 0.782 | 46.76 | 24.3 |
| 6.0 | 5.76 | 5.75 | 7.32 | -0.09 | -1.97 | 0.11 | 4.15 | 5.71 | 3.98 | 0.07 | -0.69 | -0.08 | 2.652 | 0.870 | 52.88 | 24.7 |
| 6.1 | 5.95 | 6.34 | 7.05 | 0.10 | -1.73 | 0.01 | 6.04 | 5.76 | 4.59 | 0.12 | -2.07 | -0.01 | 2.729 | 1.001 | 61.88 | 26.2 |
| 6.2 | 4.24 | 5.90 | 6.04 | 0.09 | -0.72 | 0.01 | 7.32 | 7.41 | 4.71 | -0.07 | -2.29 | 0.14 | 2.629 | 1.232 | 77.44 | 28.1 |
| 6.3 | 2.69 | 4.73 | 5.52 | -0.03 | 0.01 | -0.11 | 5.97 | 6.09 | 3.92 | 0.16 | -1.75 | -0.08 | 2.362 | 1.127 | 71.99 | 25.2 |
| 6.4 | 2.26 | 3.53 | 6.01 | -0.31 | 0.06 | 0.16 | 5.19 | 4.89 | 3.53 | -0.07 | -1.72 | 0.07 | 2.230 | 1.017 | 65.99 | 23.2 |
| 6.5 | 1.73 | 4.30 | 6.27 | -0.07 | 0.50 | -0.13 | 4.73 | 5.09 | 4.26 | -0.31 | -1.53 | 0.18 | 2.273 | 1.032 | 68.00 | 23.9 |
| 6.6 | 2.00 | 4.01 | 5.94 | 0.29 | 0.55 | -0.14 | 4.06 | 5.11 | 4.30 | -0.10 | -1.47 | -0.10 | 2.235 | 1.004 | 67.18 | 22.8 |
| 6.7 | 2.55 | 4.31 | 5.96 | 0.20 | 0.56 | 0.01 | 3.80 | 4.97 | 4.72 | 0.02 | -1.18 | -0.05 | 2.289 | 0.982 | 66.71 | 22.6 |
| 6.8 | 2.53 | 4.66 | 5.49 | 0.18 | 0.68 | 0.02 | 3.91 | 5.60 | 4.91 | 0.21 | -1.18 | -0.06 | 2.305 | 1.043 | 71.87 | 23.4 |
| 6.9 | 2.67 | 3.57 | 5.53 | -0.17 | 0.57 | -0.07 | 3.98 | 5.43 | 4.62 | 0.35 | -1.30 | -0.05 | 2.238 | 1.044 | 73.02 | 23.0 |
| 7.0 | 2.89 | 3.17 | 5.48 | -0.20 | 0.87 | 0.19 | 3.83 | 5.82 | 4.99 | 0.15 | -1.25 | 0.04 | 2.243 | 1.088 | 77.21 | 23.8 |
| 7.1 | 2.43 | 2.89 | 5.13 | -0.11 | 1.38 | 0.18 | 4.07 | 5.31 | 5.10 | -0.26 | -0.97 | 0.00 | 2.172 | 1.111 | 79.96 | 24.0 |
| 7.2 | 2.80 | 3.39 | 5.81 | 0.06 | 1.24 | 0.03 | 3.49 | 4.87 | 4.89 | 0.00 | -0.41 | 0.09 | 2.232 | 0.989 | 72.20 | 22.4 |
| 7.3 | 3.27 | 2.96 | 5.80 | -0.02 | 1.04 | 0.06 | 3.55 | 5.05 | 5.69 | 0.11 | 0.03 | 0.20 | 2.263 | 1.053 | 77.89 | 23.1 |
| 7.4 | 3.47 | 3.21 | 5.35 | -0.24 | 0.20 | -0.05 | 4.26 | 5.18 | 6.35 | -0.19 | 0.00 | 0.11 | 2.305 | 1.142 | 85.62 | 24.5 |
| 7.5 | 2.83 | 3.66 | 5.03 | 0.17 | 0.53 | 0.04 | 4.92 | 5.21 | 7.04 | -0.37 | -0.55 | 0.21 | 2.317 | 1.236 | 93.94 | 25.9 |
| 7.6 | 2.22 | 2.87 | 2.98 | 0.15 | 0.50 | -0.11 | 4.50 | 5.46 | 6.26 | -0.11 | -0.34 | 0.13 | 2.089 | 1.294 | 99.68 | 25.4 |
| 7.7 | 2.63 | 2.79 | 4.61 | 0.25 | 0.20 | -0.16 | 4.28 | 5.83 | 5.25 | -0.13 | -0.44 | 0.23 | 2.174 | 1.177 | 91.84 | 24.3 |
| 7.8 | 2.55 | 2.67 | 4.75 | 0.21 | 0.69 | -0.51 | 4.83 | 5.32 | 7.23 | 0.21 | -1.23 | 0.23 | 2.237 | 1.295 | 102.41 | 26.3 |
| 7.9 | 1.92 | 2.69 | 3.49 | 0.12 | 1.10 | -0.11 | 4.83 | 6.30 | 6.77 | 0.22 | -0.34 | -0.38 | 2.150 | 1.388 | 111.10 | 27.6 |
| 8.0 | 1.41 | 1.44 | 4.18 | -0.12 | 0.75 | 0.12 | 4.60 | 6.02 | 6.73 | 0.33 | -0.01 | -0.15 | 2.072 | 1.397 | 113.26 | 27.8 |
| 8.1 | 1.74 | 1.53 | 4.24 | -0.29 | 0.43 | -0.16 | 3.65 | 5.33 | 7.16 | 0.08 | -0.17 | -0.02 | 2.054 | 1.310 | 107.55 | 25.6 |
| 8.2 | 2.26 | 1.98 | 4.70 | 0.05 | 0.67 | 0.00 | 3.68 | 5.10 | 7.63 | -0.02 | -0.22 | -0.22 | 2.146 | 1.275 | 105.95 | 25.2 |
| 8.3 | 2.24 | 1.69 | 1.92 | -0.13 | 0.31 | -0.02 | 4.34 | 5.86 | 10.38 | 0.21 | 0.02 | 0.15 | 2.131 | 1.610 | 135.43 | 30.0 |
| 8.4 | 1.93 | 1.70 | 0.97 | -0.13 | 0.39 | -0.27 | 4.55 | 5.55 | 8.19 | -0.01 | -0.38 | -0.30 | 1.977 | 1.542 | 131.26 | 29.1 |
| 8.5 | 1.81 | 2.16 | 1.01 | -0.14 | 0.75 | 0.25 | 4.15 | 5.35 | 7.90 | -0.01 | -0.36 | -0.43 | 1.962 | 1.478 | 127.36 | 27.9 |
| 8.6 | 2.01 | 2.14 | 0.61 | -0.19 | 0.69 | 0.32 | 4.51 | 6.53 | 7.76 | -0.02 | -0.66 | 0.02 | 2.006 | 1.561 | 136.10 | 29.8 |
| 8.7 | 1.48 | 1.50 | 0.88 | -0.27 | 1.35 | 0.09 | 4.67 | 6.82 | 7.36 | -0.12 | -0.64 | 0.17 | 1.963 | 1.601 | 141.17 | 30.7 |
| 8.8 | 1.58 | 0.08 | -0.03 | -0.22 | 1.24 | 0.03 | 4.54 | 6.32 | 7.39 | -0.06 | 0.21 | -0.03 | 1.824 | 1.668 | 148.79 | 32.2 |
| 8.9 | 1.00 | -0.02 | -0.17 | -0.12 | 1.33 | -0.18 | 4.56 | 6.14 | 7.14 | -0.19 | 0.40 | -0.11 | 1.765 | 1.686 | 152.08 | 32.7 |
| 9.0 | 0.92 | -1.67 | -2.53 | 0.09 | 0.61 | 0.28 | 4.53 | 5.52 | 6.95 | -0.29 | 0.83 | 0.17 | 1.529 | 1.853 | 169.01 | 37.4 |
| 9.1 | 0.60 | -1.35 | -2.09 | 0.12 | 0.44 | 0.00 | 3.90 | 4.27 | 5.77 | -0.14 | 0.56 | 0.05 | 1.378 | 1.686 | 155.53 | 34.9 |
| 9.2 | 0.93 | -1.08 | -1.73 | 0.18 | 0.40 | -0.10 | 3.42 | 3.65 | 4.45 | -0.01 | 0.35 | 0.09 | 1.278 | 1.503 | 140.19 | 31.9 |
| 9.3 | 1.09 | -0.35 | -1.20 | 0.08 | 0.31 | 0.00 | 3.51 | 3.41 | 4.33 | -0.06 | 0.19 | 0.20 | 1.342 | 1.398 | 131.73 | 28.4 |
| 9.4 | 1.16 | -0.02 | -1.38 | 0.15 | 0.39 | -0.24 | 3.81 | 3.57 | 4.04 | 0.05 | 0.35 | -0.12 | 1.365 | 1.394 | 132.82 | 28.7 |
| 9.5 | 1.10 | 0.05 | -0.81 | 0.05 | 0.26 | 0.03 | 3.47 | 3.28 | 3.41 | 0.08 | 0.19 | -0.31 | 1.323 | 1.280 | 123.26 | 25.7 |
| 9.6 | 1.18 | 0.14 | -0.42 | 0.03 | 0.37 | 0.30 | 3.26 | 3.22 | 3.28 | 0.05 | 0.31 | -0.04 | 1.335 | 1.218 | 118.52 | 24.0 |
| 9.7 | 1.41 | 0.19 | 0.07 | -0.01 | 0.45 | 0.18 | 3.57 | 3.05 | 3.32 | 0.16 | 0.15 | 0.05 | 1.398 | 1.183 | 116.35 | 22.7 |
| 9.8 | 1.24 | 0.60 | -0.08 | -0.16 | 0.39 | 0.16 | 4.06 | 3.29 | 3.95 | 0.07 | 0.37 | 0.14 | 1.483 | 1.270 | 126.18 | 24.2 |
| 9.9 | 0.81 | 0.64 | -0.16 | -0.08 | 0.22 | 0.10 | 4.10 | 3.43 | 3.78 | -0.06 | 0.32 | 0.22 | 1.453 | 1.296 | 130.05 | 24.7 |
| 10.0 | 0.75 | 0.67 | -0.21 | -0.05 | 0.40 | -0.12 | 3.58 | 3.58 | 3.78 | 0.01 | 0.32 | 0.34 | 1.427 | 1.278 | 129.49 | 24.4 |
| 10.1 | 0.71 | 0.56 | -0.35 | -0.06 | 0.17 | -0.38 | 3.67 | 3.63 | 3.65 | -0.10 | 0.28 | -0.01 | 1.408 | 1.296 | 132.62 | 25.1 |
| 10.2 | 0.58 | 0.11 | -0.34 | 0.12 | 0.37 | -0.04 | 3.43 | 3.90 | 3.73 | -0.04 | 0.13 | -0.10 | 1.379 | 1.336 | 138.16 | 26.2 |
| 10.3 | 0.58 | -0.04 | -0.63 | -0.06 | 0.18 | -0.03 | 3.15 | 3.60 | 3.23 | -0.02 | 0.48 | 0.02 | 1.284 | 1.296 | 135.33 | 25.8 |
| 10.4 | 1.08 | 0.39 | -0.31 | -0.02 | 0.19 | -0.02 | 3.02 | 3.19 | 3.20 | -0.14 | 0.34 | -0.09 | 1.332 | 1.178 | 124.19 | 22.4 |
| 10.5 | 1.47 | 1.00 | 0.19 | 0.09 | 0.12 | 0.04 | 3.21 | 3.31 | 2.75 | -0.07 | 0.32 | -0.09 | 1.432 | 1.078 | 114.77 | 19.6 |
| 10.6 | 1.72 | 0.97 | 0.26 | 0.11 | 0.19 | 0.20 | 3.71 | 3.91 | 3.67 | 0.13 | 0.27 | 0.09 | 1.561 | 1.206 | 129.53 | 22.5 |
| 10.7 | 1.01 | 0.18 | 0.02 | -0.19 | 0.22 | -0.02 | 4.80 | 4.80 | 4.01 | 0.14 | 0.24 | 0.12 | 1.574 | 1.441 | 156.24 | 27.9 |
| 10.8 | 0.28 | -0.27 | -0.98 | -0.21 | 0.10 | -0.21 | 3.90 | 4.24 | 3.60 | -0.13 | 0.27 | -0.13 | 1.342 | 1.458 | 159.60 | 30.0 |
| 10.9 | 0.12 | -1.09 | -1.30 | -0.05 | -0.11 | -0.09 | 4.07 | 4.43 | 3.19 | -0.07 | 0.46 | 0.15 | 1.268 | 1.536 | 169.74 | 32.9 |
| 11.0 | -0.26 | -1.34 | -1.08 | 0.10 | 0.06 | -0.04 | 3.28 | 2.77 | 2.21 | -0.13 | 0.25 | -0.03 | 1.000 | 1.377 | 153.48 | 33.2 |
| 11.1 | 0.37 | -0.52 | -0.36 | -0.06 | 0.02 | -0.04 | 3.05 | 2.37 | 2.10 | -0.08 | 0.24 | -0.06 | 1.082 | 1.159 | 130.36 | 24.7 |
| 11.2 | 0.47 | -0.21 | -0.06 | 0.27 | 0.02 | 0.03 | 3.25 | 2.58 | 2.21 | -0.24 | 0.24 | -0.01 | 1.172 | 1.144 | 129.81 | 22.5 |
| 11.3 | 0.59 | -0.16 | 0.12 | 0.13 | 0.07 | -0.02 | 3.25 | 2.55 | 2.11 | 0.07 | 0.25 | 0.04 | 1.189 | 1.110 | 127.07 | 21.5 |
| 11.4 | 0.93 | 0.19 | 0.71 | -0.03 | 0.13 | -0.07 | 3.59 | 2.88 | 2.21 | 0.11 | 0.28 | 0.02 | 1.335 | 1.083 | 125.17 | 19.5 |
| 11.5 | 0.64 | 0.17 | 0.96 | -0.07 | -0.10 | -0.07 | 3.62 | 2.75 | 3.16 | -0.05 | 0.25 | -0.06 | 1.382 | 1.149 | 133.94 | 21.2 |
| 11.6 | 0.48 | 0.54 | 0.51 | 0.01 | -0.01 | 0.00 | 3.92 | 3.03 | 3.27 | -0.07 | 0.18 | -0.10 | 1.407 | 1.212 | 142.47 | 22.4 |
| 11.7 | 0.38 | 0.04 | 0.51 | 0.11 | 0.20 | 0.14 | 3.77 | 3.29 | 3.41 | 0.05 | 0.16 | 0.00 | 1.381 | 1.263 | 149.81 | 24.1 |
| 11.8 | 0.02 | -0.09 | -0.05 | 0.15 | 0.02 | -0.03 | 4.24 | 3.30 | 3.67 | 0.13 | 0.64 | 0.14 | 1.360 | 1.374 | 164.35 | 27.0 |
| 11.9 | -0.34 | -0.06 | -0.23 | -0.06 | -0.21 | -0.03 | 3.97 | 3.32 | 3.17 | 0.10 | 0.29 | 0.11 | 1.281 | 1.360 | 164.07 | 27.2 |
| 12.0 | -0.47 | -0.16 | -0.03 | 0.01 | -0.22 | -0.04 | 4.03 | 3.59 | 3.60 | 0.03 | 0.25 | -0.09 | 1.328 | 1.409 | 171.33 | 28.2 |
| 12.1 | -0.79 | -0.78 | -0.10 | 0.05 | -0.29 | 0.04 | 3.72 | 3.56 | 3.84 | 0.20 | 0.24 | -0.03 | 1.263 | 1.467 | 179.91 | 30.6 |
| 12.2 | -0.94 | -0.47 | -1.24 | -0.10 | -0.13 | -0.06 | 3.39 | 3.12 | 3.70 | 0.04 | -0.09 | -0.05 | 1.147 | 1.484 | 183.45 | 32.5 |
| 12.3 | -0.87 | -0.75 | -1.11 | -0.20 | 0.06 | -0.05 | 3.19 | 3.47 | 3.33 | 0.03 | -0.08 | -0.06 | 1.128 | 1.477 | 184.08 | 32.8 |
| 12.4 | -1.08 | -1.09 | -1.34 | 0.03 | 0.07 | -0.02 | 3.04 | 3.28 | 3.04 | -0.04 | 0.34 | -0.07 | 1.040 | 1.500 | 188.58 | 35.3 |
| 12.5 | -1.10 | -1.22 | -1.31 | 0.03 | -0.21 | 0.08 | 2.93 | 3.00 | 2.67 | -0.02 | 0.25 | -0.09 | 0.975 | 1.471 | 186.35 | 35.6 |
| 12.6 | -0.98 | -1.31 | -1.21 | -0.06 | -0.17 | 0.07 | 2.67 | 2.58 | 2.35 | 0.06 | 0.04 | -0.03 | 0.901 | 1.406 | 179.60 | 35.6 |
| 12.7 | -1.10 | -1.22 | -1.16 | -0.02 | -0.12 | 0.00 | 2.69 | 2.39 | 2.38 | -0.02 | 0.15 | 0.09 | 0.889 | 1.397 | 179.87 | 35.6 |
| 12.8 | -0.87 | -1.12 | -1.01 | 0.02 | -0.21 | -0.07 | 2.58 | 2.49 | 2.19 | 0.02 | -0.02 | -0.05 | 0.899 | 1.345 | 174.54 | 33.7 |
| 12.9 | -0.93 | -1.33 | -1.00 | -0.02 | -0.01 | 0.02 | 2.38 | 2.32 | 2.15 | -0.07 | 0.02 | -0.10 | 0.849 | 1.346 | 175.93 | 35.1 |
| 13.0 | -0.75 | -1.29 | -1.02 | 0.03 | -0.05 | 0.09 | 2.36 | 2.06 | 2.09 | -0.02 | 0.00 | -0.05 | 0.829 | 1.307 | 172.26 | 34.6 |
| 13.1 | -1.05 | -1.21 | -1.05 | -0.03 | -0.06 | 0.07 | 2.37 | 1.98 | 2.00 | -0.06 | 0.00 | 0.04 | 0.801 | 1.321 | 175.43 | 36.0 |
| 13.2 | -1.01 | -1.30 | -1.00 | -0.01 | -0.03 | 0.07 | 2.21 | 1.93 | 1.91 | -0.02 | 0.02 | 0.02 | 0.773 | 1.303 | 174.36 | 36.3 |
| 13.3 | -0.90 | -1.28 | -0.93 | 0.05 | -0.01 | 0.03 | 2.17 | 1.65 | 1.74 | 0.02 | 0.03 | 0.06 | 0.737 | 1.257 | 169.40 | 36.3 |
| 13.4 | -0.96 | -1.05 | -0.87 | -0.07 | -0.01 | -0.03 | 2.09 | 1.55 | 1.81 | 0.08 | 0.04 | 0.03 | 0.740 | 1.227 | 166.67 | 35.0 |
| 13.5 | -1.03 | -1.00 | -0.78 | -0.04 | -0.05 | -0.01 | 1.91 | 1.49 | 1.67 | 0.02 | 0.03 | 0.01 | 0.705 | 1.198 | 163.95 | 35.2 |
| 13.6 | -0.88 | -0.92 | -0.84 | -0.04 | -0.02 | -0.03 | 1.76 | 1.43 | 1.67 | -0.06 | 0.01 | 0.00 | 0.695 | 1.167 | 160.83 | 34.5 |
| 14.0 | -0.58 | -0.40 | -0.59 | 0.01 | 0.03 | -0.01 | 1.75 | 1.28 | 1.42 | -0.06 | 0.04 | 0.00 | 0.724 | 1.024 | 145.33 | 28.1 |
| 14.5 | -0.55 | -0.37 | -0.34 | 0.03 | -0.06 | -0.02 | 1.54 | 1.54 | 1.47 | 0.04 | 0.03 | 0.07 | 0.761 | 0.999 | 146.78 | 25.7 |
| 15.0 | -0.61 | -0.59 | -0.54 | -0.04 | -0.01 | 0.02 | 1.30 | 1.28 | 1.44 | 0.03 | 0.01 | 0.00 | 0.662 | 1.009 | 153.43 | 30.0 |
| 15.5 | -0.55 | -0.48 | -0.54 | -0.02 | 0.05 | -0.02 | 1.23 | 1.21 | 1.27 | 0.05 | 0.10 | -0.01 | 0.640 | 0.964 | 151.48 | 29.4 |
| 16.0 | -0.52 | -0.36 | -0.54 | -0.02 | -0.03 | -0.01 | 1.04 | 1.00 | 1.05 | -0.03 | -0.01 | 0.00 | 0.574 | 0.897 | 145.48 | 30.0 |
| 16.5 | -0.47 | -0.39 | -0.46 | 0.06 | 0.00 | -0.02 | 0.85 | 0.96 | 0.85 | -0.01 | -0.01 | -0.04 | 0.523 | 0.846 | 141.49 | 31.2 |
| 17.0 | -0.37 | -0.42 | -0.38 | 0.03 | -0.01 | 0.00 | 0.75 | 0.74 | 0.73 | 0.03 | 0.04 | -0.01 | 0.472 | 0.784 | 135.03 | 32.1 |
| 17.5 | -0.21 | -0.19 | -0.24 | -0.01 | -0.03 | 0.01 | 0.70 | 0.62 | 0.61 | -0.01 | 0.00 | 0.01 | 0.482 | 0.667 | 118.38 | 27.1 |
| 18.0 | -0.18 | -0.13 | -0.18 | 0.02 | -0.01 | 0.01 | 0.63 | 0.59 | 0.57 | 0.00 | 0.00 | -0.01 | 0.476 | 0.625 | 113.99 | 25.9 |
| 18.5 | -0.09 | -0.06 | -0.09 | -0.01 | 0.00 | 0.01 | 0.58 | 0.58 | 0.57 | -0.01 | 0.02 | 0.00 | 0.501 | 0.576 | 108.01 | 22.5 |
| 19.0 | -0.08 | -0.05 | -0.04 | -0.01 | -0.01 | -0.01 | 0.55 | 0.55 | 0.58 | 0.00 | -0.01 | -0.02 | 0.502 | 0.557 | 107.20 | 21.8 |
| 19.5 | -0.06 | 0.00 | -0.03 | 0.00 | -0.01 | 0.00 | 0.48 | 0.49 | 0.50 | 0.00 | 0.01 | 0.01 | 0.479 | 0.510 | 100.74 | 21.8 |
| 20.0 | 0.01 | 0.08 | 0.00 | 0.00 | -0.02 | -0.01 | 0.42 | 0.44 | 0.43 | 0.01 | 0.00 | 0.00 | 0.482 | 0.448 | 90.76 | 19.7 |
| 20.5 | 0.05 | 0.07 | 0.06 | -0.01 | 0.00 | 0.01 | 0.41 | 0.44 | 0.38 | 0.00 | 0.00 | 0.00 | 0.489 | 0.421 | 87.39 | 18.3 |
| 21.0 | 0.13 | 0.10 | 0.11 | -0.01 | 0.00 | -0.01 | 0.36 | 0.40 | 0.38 | 0.00 | 0.01 | 0.00 | 0.506 | 0.379 | 80.70 | 16.1 |
| 21.5 | 0.14 | 0.10 | 0.13 | 0.00 | 0.00 | 0.00 | 0.34 | 0.34 | 0.32 | -0.01 | 0.01 | 0.00 | 0.491 | 0.339 | 73.87 | 16.0 |
| 22.0 | 0.17 | 0.14 | 0.18 | 0.00 | -0.01 | 0.00 | 0.32 | 0.31 | 0.31 | -0.01 | -0.01 | 0.00 | 0.510 | 0.308 | 68.71 | 14.1 |
| 22.5 | 0.19 | 0.17 | 0.19 | 0.00 | -0.01 | 0.00 | 0.28 | 0.27 | 0.26 | 0.00 | 0.00 | 0.00 | 0.504 | 0.267 | 60.94 | 13.6 |
| 23.0 | 0.23 | 0.21 | 0.22 | 0.00 | 0.00 | 0.00 | 0.25 | 0.24 | 0.26 | 0.00 | 0.00 | 0.00 | 0.527 | 0.235 | 54.88 | 11.7 |
| 23.5 | 0.25 | 0.25 | 0.26 | 0.00 | -0.01 | -0.01 | 0.22 | 0.21 | 0.22 | 0.00 | 0.00 | 0.01 | 0.544 | 0.201 | 47.95 | 10.3 |
| 24.0 | 0.29 | 0.28 | 0.28 | 0.00 | 0.00 | 0.00 | 0.19 | 0.18 | 0.19 | -0.01 | 0.00 | 0.00 | 0.559 | 0.169 | 41.13 | 9.1 |
| 24.5 | 0.32 | 0.31 | 0.32 | 0.00 | 0.00 | 0.00 | 0.17 | 0.16 | 0.18 | 0.00 | 0.00 | 0.00 | 0.579 | 0.146 | 36.29 | 7.9 |
| 25.0 | 0.34 | 0.34 | 0.34 | 0.00 | 0.00 | 0.00 | 0.16 | 0.15 | 0.16 | 0.01 | 0.00 | 0.00 | 0.597 | 0.129 | 32.72 | 7.0 |

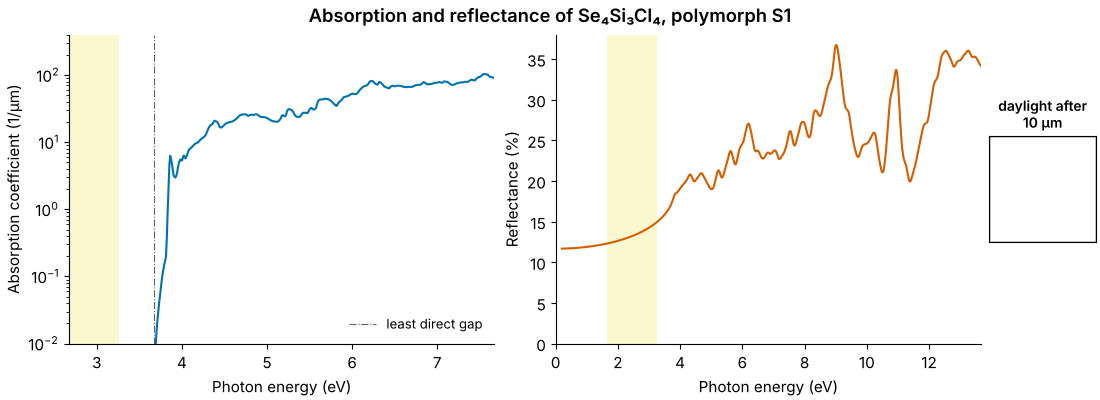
The absorption coefficient of the mean permittivity (left), and the reflectance face on as a mean over polarisations, smoothed by 0.05 eV (middle), moved up by 0.62 eV to HSE06's gap. Yellow marks the visible range. The square is the colour of daylight after 10 µm of the crystal, with no loss to reflection.

Daylight that has passed 10 µm of the crystal has the CIELAB coordinates L* 100, a* 0, b* 0, which is colourless. With no shift it has L* 100, a* 0, b* 0, which is colourless. Daylight and the eye are the CIE's standards, D65 and the observer of 1931. Excitons, which are left out, absorb below the gap, and so could colour it.

These are the most prominent peaks of the mean ε₂ between bands below 14 eV, after smoothing by 0.1 eV. The shares are those of the transitions within 0.25 eV of each, by the shells on which they start and end.

| Energy (eV) | ε₂ | Largest shares |
| --- | --- | --- |
| 6.22 | 5.66 | Se p → Se p 27%, Se p → Si p 21% and Se p → Si s 12% |
| 8.76 | 6.15 | Se p → Si p 16%, Se p → Se p 15% and Cl p → Si p 12% |
| 10.72 | 4.13 | Cl p → Si s 11%, Cl p → Cl p 10% and Se p → Se d 9% |
| 12.02 | 3.62 | Cl p → Si p 17%, Cl p → Se p 12% and Cl p → Se d 12% |

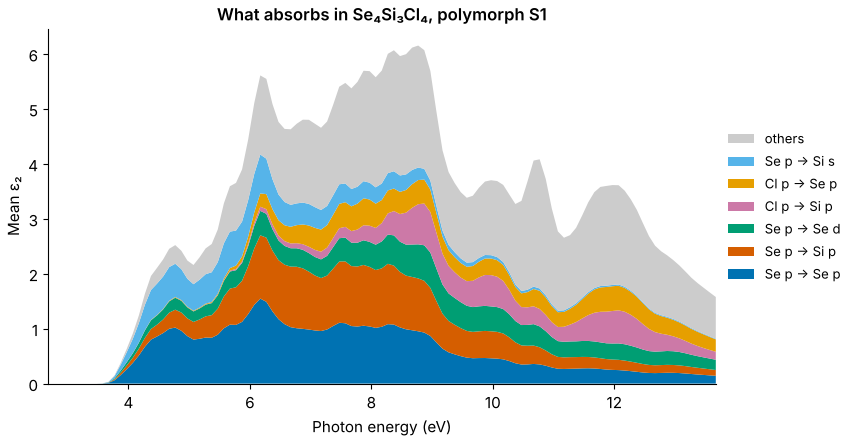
The mean ε₂, moved up by 0.62 eV to HSE06's gap, smoothed by 0.1 eV and split by the shells on which its transitions start and end. The shares are those at the coarser mesh's points, by the states' weights in the atoms' spheres.

#### Energy loss and films

A fast electron loses energy in proportion to −Im(1/ε), which peaks at a plasmon, where ε₁ passes through zero. A peak at which ε₁ stays far from zero comes from transitions between bands, and the main plasmon can lie above the range shown. Local fields, which are left out, move such peaks, and transitions above 30 eV count here only by their static part.

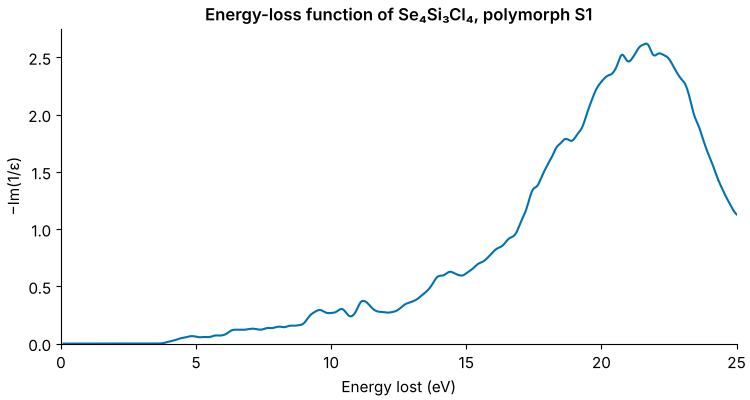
The loss function of the mean permittivity, as fast electrons would see it at small angles, moved up by 0.62 eV to HSE06's gap, smoothed by 0.1 eV.

| Peak (eV) | −Im(1/ε) | ε₁ there | ε₂ there |
| --- | --- | --- | --- |
| 21.66 | 2.62 | 0.14 | 0.32 |

A free-standing film of thickness d passes the share |(1 − r²) e^(iδ) / (1 − r² e^(2iδ))|² of the light, with r = (√ε − 1)/(√ε + 1) and δ = 2π √ε d/λ. The table gives it in %, for the mean permittivity.

| Wavelength (nm) | 50 nm | 200 nm | 1000 nm |
| --- | --- | --- | --- |
| 193 | 2.9 | 0.0 | 0.0 |
| 248 | 24.8 | 0.7 | 0.0 |
| 355 | 58.8 | 56.3 | 92.6 |
| 405 | 56.5 | 78.9 | 99.9 |
| 486 | 59.1 | 76.6 | 89.2 |
| 589 | 64.6 | 60.9 | 84.9 |
| 656 | 68.2 | 72.2 | 63.2 |
| 1064 | 83.2 | 79.2 | 91.2 |
| 1550 | 91.0 | 62.4 | 66.9 |
| 2500 | 96.3 | 69.4 | 66.6 |

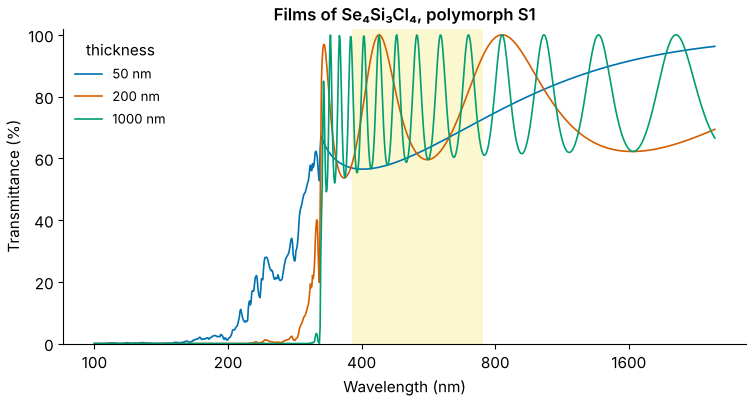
The transmittance of free-standing films of fine grains, with their interference fringes, moved up by 0.62 eV to HSE06's gap. Yellow marks the visible range.

#### Refractive index

Under the gap the principal indices are the roots of the tensor's eigenvalues, and the birefringence is the greatest less the least. The lattice's part, which lowers the index in the infrared, is left out.

| Wavelength (nm) | Least | Middle | Greatest | Mean | Birefringence |
| --- | --- | --- | --- | --- | --- |
| 355 | 2.156 | 2.365 | 2.443 | 2.321 | 0.287 |
| 405 | 2.099 | 2.262 | 2.310 | 2.224 | 0.211 |
| 486 | 2.052 | 2.187 | 2.220 | 2.153 | 0.169 |
| 589 | 2.022 | 2.143 | 2.169 | 2.111 | 0.148 |
| 656 | 2.010 | 2.126 | 2.150 | 2.095 | 0.140 |
| 1064 | 1.982 | 2.087 | 2.107 | 2.058 | 0.125 |
| 1550 | 1.973 | 2.075 | 2.094 | 2.047 | 0.120 |
| 2500 | 1.969 | 2.069 | 2.087 | 2.041 | 0.118 |
| 5000 | 1.967 | 2.066 | 2.084 | 2.039 | 0.117 |

The Abbe number is (n₅₈₉ − 1)/(n₄₈₆ − n₆₅₆) = 1.1111/0.05759 = 19. Infrared phonons and excitons, which are missing, would both lower it.

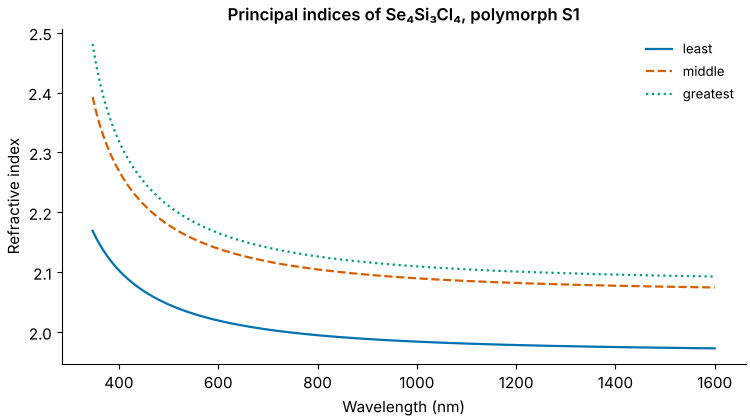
The three principal refractive indices where the crystal doesn't absorb by direct transitions, moved up by 0.62 eV to HSE06's gap. The lattice's part is left out.

Up to 2.75 eV the mean permittivity fits Sellmeier's form n² = 2.2685 + 1.8873 λ²/(λ² − 0.04831), with λ in µm, and misses by 3.1e-04 as a root mean square. From it come the group index, n − λ dn/dλ, and the dispersion of the group velocity, λ³/(2πc²) d²n/dλ². The lattice's part, which turns the dispersion negative in the infrared, is left out.

| Wavelength (nm) | Index | Group index | Dispersion (fs²/mm) |
| --- | --- | --- | --- |
| 486 | 2.154 | 2.438 | 950 |
| 589 | 2.112 | 2.280 | 625 |
| 656 | 2.096 | 2.225 | 513 |
| 1064 | 2.059 | 2.102 | 254 |
| 1550 | 2.048 | 2.067 | 163 |
| 2500 | 2.042 | 2.049 | 97 |

#### As a solar absorber

A film of thickness d with a mirror behind it absorbs the share 1 − exp(−2αd) of each energy in the standard spectrum AM1.5G (ASTM G173, 1000 W/m²), which gives its short-circuit current J. Its dark current is taken as the emission of a perfect absorber with its gap of 3.6236 eV, without spin–orbit coupling, at 300 K: J₀ = 2πq (kT)³ (x² + 2x + 2) exp(−x)/(h³c²) = 7.29e-55 mA/cm², with q the electron's charge and x the gap over kT. So a weak edge lowers the current, and isn't allowed to raise the open-circuit voltage, V = kT ln(J/J₀ + 1)/q. The efficiency is the greatest power on the diode's curve, J × V × the fill factor, over the sunlight's. All the sunlight above the gap would give 0.3 mA/cm² and 0.8%, which is Shockley and Queisser's limit. Defects, reflection and transport are left out.

| Thickness (nm) | J (mA/cm²) | Share of the light above the gap (%) | V (V) | Fill factor | Efficiency (%) |
| --- | --- | --- | --- | --- | --- |
| 50 | 0.02 | 8 | 3.123 | 0.952 | 0.1 |
| 100 | 0.04 | 13 | 3.136 | 0.953 | 0.1 |
| 200 | 0.05 | 19 | 3.146 | 0.953 | 0.2 |
| 500 | 0.07 | 26 | 3.154 | 0.953 | 0.2 |
| 1000 | 0.08 | 31 | 3.158 | 0.953 | 0.2 |
| 2000 | 0.10 | 37 | 3.163 | 0.953 | 0.3 |
| 5000 | 0.13 | 47 | 3.169 | 0.953 | 0.4 |

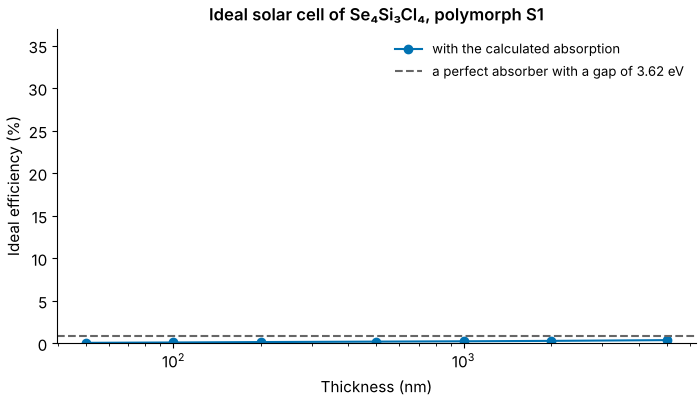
An ideal solar cell's efficiency against the film's thickness, with two passes of the light and a perfect absorber's dark current.

#### Error bars

Each value was found again from the coarser mesh's spectrum, and with the gap raised by its own error bar. Its error bar is the root of the sum of the two changes' squares. That covers the sampling of the Brillouin zone alone. The last column has each value with r²SCAN+rVV10's own gap, and so shows how much it hangs on the functional. Neither covers excitons, local fields or the lattice's motion.

|  | Finer mesh | Coarser mesh | Gap raised by its error bar | ± | With no shift |
| --- | --- | --- | --- | --- | --- |
| Mean electronic permittivity after the shift | 4.155 | 4.156 | 4.147 | 0.008 | 4.436 |
| Least principal permittivity | 3.865 | 3.865 | 3.858 | 0.007 | 4.097 |
| Greatest principal permittivity | 4.337 | 4.334 | 4.327 | 0.010 | 4.652 |
| Mean index at 589 nm | 2.1111 | 2.1110 | 2.1083 | 0.0028 | 2.2086 |
| Birefringence at 589 nm without local fields | 0.1475 | 0.1461 | 0.1466 | 0.0017 | 0.1850 |
| Abbe number | 19.3 | 19.4 | 19.5 | 0.2 | 13.5 |
| Energy at which absorption first reaches 1 per µm (eV) | 3.834 | 3.880 | 3.854 | 0.051 | 3.217 |
| Absorption 0.5 eV above the least direct gap (1/µm) | 9.68 | 12.75 | 9.73 | 3.07 | 8.18 |
| Absorption 1 eV above the least direct gap (1/µm) | 24.61 | 25.73 | 24.73 | 1.13 | 21.16 |
| Ideal solar efficiency of a 500 nm film (%) | 0.21 | 0.17 | 0.18 | 0.06 | 2.57 |
| Ideal solar efficiency of a 2 µm film (%) | 0.29 | 0.30 | 0.25 | 0.05 | 2.83 |
| Solar limit of a perfect absorber with the same gap (%) | 0.81 | 0.81 | 0.74 | 0.07 | 4.58 |
| Reflectance at 589 nm (%) | 12.75 | 12.75 | 12.71 | 0.04 | 14.18 |

The error bar of HSE06's gaps is the 0.0205 eV between its two meshes, and covers the mesh alone.

#### Limits

The shift rests on HSE06. Another hybrid can give another gap, which the error bars don't cover.

Local fields differ between the axes, so they can change the birefringence by far more than its error bar here. A self-consistent response to a field includes them, and this spectrum doesn't.



Further known sources of error: the limited number of empty bands; the mesh of k-points or wave vectors.

## The gap against temperature of Se4Si3Cl4 in polymorph S1

Structure: S1 (P1), 22 atoms

Atoms move even at 0 K, and that moves the band edges. The shift is found here by freezing the motion. In a supercell every phonon is given its root mean square amplitude at a temperature, with a random sign, and DFT gives the levels of that one arrangement. Each pattern of signs is calculated forward and reversed, which cancels every term that is odd in the displacements, and several patterns show how much is left of the cross terms between modes. The same signs serve at every temperature. Freezing the atoms is sound between levels that lie far more than a phonon's energy apart, and is rough for closer ones.

The levels are from VASP with r²SCAN+rVV10 at a cutoff of 500 eV. The density is summed at the one wave vector (¼, ¼, ¼) of the supercell, which can split degenerate levels a little, and the wave vectors of the band edges are added with no weight. The weighted point alone sets the Fermi level, so the occupations that VASP prints at the others mean nothing, and the edges are found by counting bands. Only differences from the same supercell at rest are used. A single edge's shift is measured from the cell's mean electrostatic potential, and only the gap's is free of that reference.

### The supercells and their phonons

A displaced supercell samples only the phonons whose waves fit it, so it should be wide in every direction. Among the multiples of the cell of its size, the roundest was taken, and a smaller one to show how much the size matters.

| Supercell | Atoms | Rows, in the cell's vectors | Lengths (Å) | Volume (Å³) |
| --- | --- | --- | --- | --- |
| Main | 44 | −1 −1 0; −1 1 0; 0 0 −1 | 10.12, 10.13, 12.42 | 1220 |
| Small | 22 | 1 0 0; 0 1 0; 0 0 1 | 6.20, 8.00, 12.42 | 610 |

The phonons come from PET-MAD, a potential learned from r²SCAN, which is the one meant here unless another is named, by displacements of 0.02 Å at DFT's lattice. Its atoms were first relaxed, and moved by at most 0.045 Å. The modes are then laid on DFT's own positions. The main supercell has 129 modes besides the translations, all real. Their frequencies in THz are:

```
0.62 0.84 0.91 1.10 1.13 1.20 1.34 1.38 1.39 1.40 1.46 1.47 1.48 1.50 1.54 1.56
1.57 1.59 1.63 1.67 1.69 1.71 1.72 1.76 1.76 1.80 1.89 1.90 1.93 2.00 2.02 2.09
2.10 2.11 2.22 2.23 2.30 2.39 2.68 2.81 2.83 2.86 2.95 3.02 3.05 3.09 3.11 3.19
3.21 3.71 4.01 4.13 4.15 4.16 4.19 4.32 4.32 4.43 4.48 4.51 4.54 4.56 4.58 4.63
4.75 4.78 4.82 5.00 5.38 6.05 6.22 6.25 6.28 6.28 6.30 6.32 6.36 6.36 6.38 6.40
6.41 6.41 6.43 6.43 6.48 7.05 7.12 7.14 7.20 10.38 10.64 10.69 10.76 11.07 11.21 11.22
11.28 11.48 12.13 12.13 12.14 12.14 12.33 12.38 12.85 13.07 13.12 13.13 13.15 13.96 14.00 14.29
14.35 14.49 14.56 14.57 14.60 17.38 17.39 17.47 17.48 17.49 17.56 17.66 17.67 17.75 18.07 18.10
18.13
```

A mode of angular frequency ω has the mean square amplitude σ² = (ħ/2ω) coth(ħω/2kT), in coordinates weighted by the square root of the mass. Summed over the modes, that gives each element's root mean square displacement along one axis, in pm:

| T (K) | Si | Cl | Se |
| --- | --- | --- | --- |
| 0 | 5.2 | 7.4 | 4.6 |
| 75 | 7.0 | 10.9 | 6.2 |
| 150 | 9.0 | 14.8 | 8.2 |
| 300 | 12.3 | 20.7 | 11.5 |
| 600 | 17.2 | 29.2 | 16.1 |

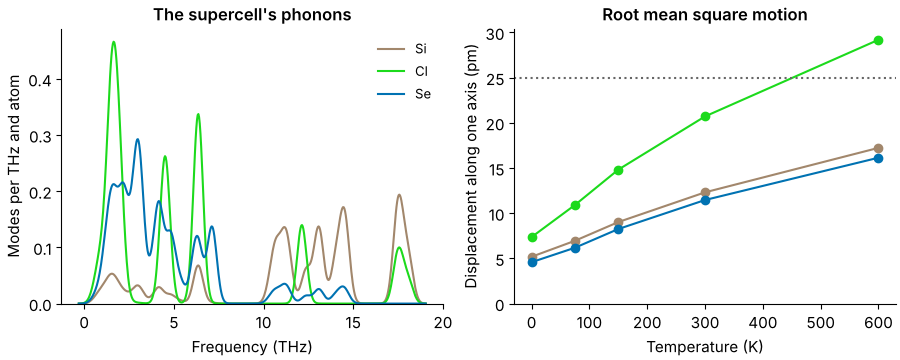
The phonons from which the supercell of 44 atoms is displaced, divided among the elements by their shares of each mode's kinetic energy (left), and each element's harmonic motion (right). Temperatures at which any element passes the dotted line aren't used.

Harmonic motion is taken as a guide only up to 25 pm, and the supercells are displaced as at 0, 150 and 300 K.

### The main supercell, of 44 atoms

At rest its 256 electrons fill 128 bands. VASP's settings, its cycles and its levels round the gap were:

```
ENCUT = 500
EDIFF = 1.3199999999999999e-05
NBANDS = 168
ISMEAR = 0
SIGMA = 0.02
METAGGA = R2SCAN
LUSE_VDW = True
BPARAM = 11.95
CPARAM = 0.0093
ISYM = -1
```

```
       N       E                     dE             d eps       ncg     rms          rms(c)
DAV:   1    -0.464480743193E+03   -0.46448E+03   -0.64468E+00  1170   0.708E+00    0.645E+00
DAV:   2    -0.464367167861E+03    0.11358E+00   -0.34234E-01  1260   0.133E+00    0.443E+00
DAV:   3    -0.464373873518E+03   -0.67057E-02   -0.20006E-01  1230   0.829E-01    0.458E-01
DAV:   4    -0.464365513332E+03    0.83602E-02   -0.35919E-02  1170   0.394E-01    0.239E-01
DAV:   5    -0.464365460618E+03    0.52714E-04   -0.39867E-03  1380   0.112E-01    0.146E-01
DAV:   6    -0.464365260468E+03    0.20015E-03   -0.25586E-04  1395   0.428E-02    0.680E-02
DAV:   7    -0.464365121288E+03    0.13918E-03   -0.14053E-04  1470   0.373E-02    0.131E-02
DAV:   8    -0.464365096525E+03    0.24763E-04   -0.14597E-04  1305   0.240E-02    0.125E-02
DAV:   9    -0.464365081328E+03    0.15196E-04   -0.14386E-05   990   0.146E-02    0.699E-03
DAV:  10    -0.464365080811E+03    0.51765E-06   -0.17957E-05   960   0.997E-03    0.370E-03
DAV:  11    -0.464365081448E+03   -0.63716E-06   -0.66990E-06   675   0.502E-03    0.291E-03
DAV:  12    -0.464365081413E+03    0.34785E-07   -0.12973E-06   675   0.272E-03
   1 F= -.46436508E+03 E0= -.46436508E+03  d E =-.306749E-23
```

```
 k-point     1 :       0.2500    0.2500    0.2500
  band No.  band energies     occupation
    123       0.8150      2.00000
    124       0.9380      2.00000
    125       0.9845      2.00000
    126       1.0175      2.00000
    127       1.2831      2.00000
    128       1.2963      2.00000
    129       4.3890      0.00000
    130       4.6267      0.00000
    131       4.7590      0.00000
    132       4.8220      0.00000
    133       4.8618      0.00000
    134       4.9852      0.00000
 k-point     3 :      -0.5000   -0.5000    0.0000
  band No.  band energies     occupation
    123       0.9287      2.00000
    124       0.9754      2.00000
    125       1.0329      2.00000
    126       1.0446      2.00000
    127       1.1059      2.00000
    128       1.1156      2.00000
    129       4.3206      0.00000
    130       4.3302      0.00000
    131       4.6619      0.00000
    132       4.7096      0.00000
    133       4.8411      0.00000
    134       4.8537      0.00000
```

In the supercell's zone the valence edge lies at (0.25, 0.25, 0.25), and the conduction edge at (−0.5, −0.5, 0). The gap at rest is 4.3206 − 1.2963 = 3.0243 eV, the energy is −464.3651 eV, and the root mean square force 0.022 eV/Å.

Vibrations mix levels that are closer than a phonon's energy, which here reaches 75 meV. So each edge is followed as the mean of a group of levels, cut off at the widest spacing that starts within 75 meV of the edge and ends beyond 35 meV. That is the mean of 2 levels within 0.013 eV for the valence edge, at 1.2897 eV, and the mean of 2 levels within 0.010 eV for the conduction edge, at 4.3254 eV. Their separation at rest is 3.0357 eV, and its change is taken as the gap's shift.

#### Main supercell at 0 K

Pattern 1, forward: 12 cycles, energy −463.3705 eV, root mean square force 0.620 eV/Å.

```
 k-point     1 :       0.2500    0.2500    0.2500
  band No.  band energies     occupation
    123       0.8279      2.00000
    124       0.9142      2.00000
    125       0.9925      2.00000
    126       1.0788      2.00000
    127       1.2560      2.00000
    128       1.3648      2.00000
    129       4.4081      0.00000
    130       4.5516      0.00000
    131       4.7061      0.00000
    132       4.8187      0.00000
    133       4.8989      0.00000
    134       4.9723      0.00000
 k-point     3 :      -0.5000   -0.5000    0.0000
  band No.  band energies     occupation
    123       0.8972      2.00000
    124       0.9500      2.00000
    125       1.0394      2.00000
    126       1.0987      2.00000
    127       1.1218      2.00000
    128       1.2067      2.00000
    129       4.2262      0.00000
    130       4.3405      0.00000
    131       4.6891      0.00000
    132       4.7090      0.00000
    133       4.9003      0.00000
    134       5.0132      0.00000
```

Pattern 1, reversed: 12 cycles, energy −463.4708 eV, root mean square force 0.523 eV/Å.

```
 k-point     1 :       0.2500    0.2500    0.2500
  band No.  band energies     occupation
    123       0.8426      2.00000
    124       0.9765      2.00000
    125       1.0428      2.00000
    126       1.0900      2.00000
    127       1.3006      2.00000
    128       1.3836      2.00000
    129       4.2651      0.00000
    130       4.5299      0.00000
    131       4.6789      0.00000
    132       4.7234      0.00000
    133       4.8203      0.00000
    134       4.8712      0.00000
 k-point     3 :      -0.5000   -0.5000    0.0000
  band No.  band energies     occupation
    123       0.9254      2.00000
    124       0.9701      2.00000
    125       1.0319      2.00000
    126       1.1393      2.00000
    127       1.1567      2.00000
    128       1.2320      2.00000
    129       4.2295      0.00000
    130       4.3460      0.00000
    131       4.4692      0.00000
    132       4.6055      0.00000
    133       4.7143      0.00000
    134       4.8259      0.00000
```

Pattern 2, forward: 12 cycles, energy −463.4520 eV, root mean square force 0.537 eV/Å.

```
 k-point     1 :       0.2500    0.2500    0.2500
  band No.  band energies     occupation
    123       0.8785      2.00000
    124       0.9786      2.00000
    125       1.0379      2.00000
    126       1.0912      2.00000
    127       1.3244      2.00000
    128       1.3812      2.00000
    129       4.2910      0.00000
    130       4.5539      0.00000
    131       4.6538      0.00000
    132       4.6787      0.00000
    133       4.8345      0.00000
    134       4.8722      0.00000
 k-point     3 :      -0.5000   -0.5000    0.0000
  band No.  band energies     occupation
    123       0.9232      2.00000
    124       0.9939      2.00000
    125       1.0651      2.00000
    126       1.1154      2.00000
    127       1.1821      2.00000
    128       1.2108      2.00000
    129       4.1930      0.00000
    130       4.3122      0.00000
    131       4.4948      0.00000
    132       4.6097      0.00000
    133       4.7490      0.00000
    134       4.8222      0.00000
```

Pattern 2, reversed: 12 cycles, energy −463.4073 eV, root mean square force 0.576 eV/Å.

```
 k-point     1 :       0.2500    0.2500    0.2500
  band No.  band energies     occupation
    123       0.8361      2.00000
    124       0.9721      2.00000
    125       0.9770      2.00000
    126       1.0475      2.00000
    127       1.2789      2.00000
    128       1.3482      2.00000
    129       4.4071      0.00000
    130       4.6121      0.00000
    131       4.7901      0.00000
    132       4.8158      0.00000
    133       4.8926      0.00000
    134       4.9423      0.00000
 k-point     3 :      -0.5000   -0.5000    0.0000
  band No.  band energies     occupation
    123       0.8992      2.00000
    124       0.9804      2.00000
    125       1.0543      2.00000
    126       1.1072      2.00000
    127       1.1396      2.00000
    128       1.1874      2.00000
    129       4.2934      0.00000
    130       4.4002      0.00000
    131       4.6747      0.00000
    132       4.7285      0.00000
    133       4.8606      0.00000
    134       4.9491      0.00000
```

Pattern 3, forward: 12 cycles, energy −463.4507 eV, root mean square force 0.542 eV/Å.

```
 k-point     1 :       0.2500    0.2500    0.2500
  band No.  band energies     occupation
    123       0.8641      2.00000
    124       0.9692      2.00000
    125       1.0307      2.00000
    126       1.0893      2.00000
    127       1.3076      2.00000
    128       1.3779      2.00000
    129       4.3026      0.00000
    130       4.5451      0.00000
    131       4.6780      0.00000
    132       4.7728      0.00000
    133       4.8444      0.00000
    134       4.9554      0.00000
 k-point     3 :      -0.5000   -0.5000    0.0000
  band No.  band energies     occupation
    123       0.8974      2.00000
    124       1.0250      2.00000
    125       1.0690      2.00000
    126       1.1075      2.00000
    127       1.1549      2.00000
    128       1.2409      2.00000
    129       4.2387      0.00000
    130       4.3429      0.00000
    131       4.5411      0.00000
    132       4.6672      0.00000
    133       4.7513      0.00000
    134       4.8435      0.00000
```

Pattern 3, reversed: 12 cycles, energy −463.4115 eV, root mean square force 0.581 eV/Å.

```
 k-point     1 :       0.2500    0.2500    0.2500
  band No.  band energies     occupation
    123       0.8451      2.00000
    124       0.9359      2.00000
    125       1.0076      2.00000
    126       1.0542      2.00000
    127       1.2902      2.00000
    128       1.3321      2.00000
    129       4.3783      0.00000
    130       4.5442      0.00000
    131       4.6292      0.00000
    132       4.8144      0.00000
    133       4.9101      0.00000
    134       4.9716      0.00000
 k-point     3 :      -0.5000   -0.5000    0.0000
  band No.  band energies     occupation
    123       0.9257      2.00000
    124       0.9843      2.00000
    125       1.0427      2.00000
    126       1.0837      2.00000
    127       1.1189      2.00000
    128       1.1637      2.00000
    129       4.2250      0.00000
    130       4.3033      0.00000
    131       4.6255      0.00000
    132       4.7289      0.00000
    133       4.8313      0.00000
    134       4.9496      0.00000
```

| Pattern | Separation, forward (eV) | Reversed (eV) | Their mean (eV) | Less that at rest (meV) | Valence edge's shift (meV) | Conduction edge's shift (meV) |
| --- | --- | --- | --- | --- | --- | --- |
| 1 | 2.9730 | 2.9457 | 2.9593 | −76.4 | +36.6 | −39.8 |
| 2 | 2.8998 | 3.0332 | 2.9665 | −69.2 | +43.5 | −25.7 |
| 3 | 2.9480 | 2.9530 | 2.9505 | −85.2 | +37.3 | −47.9 |

The mean shift of the gap is −76.9 meV, with a standard error of 4.6 meV over the 3 patterns.

#### Main supercell at 150 K

Pattern 1, forward: 12 cycles, energy −462.9930 eV, root mean square force 0.635 eV/Å.

```
 k-point     1 :       0.2500    0.2500    0.2500
  band No.  band energies     occupation
    123       0.8798      2.00000
    124       0.9166      2.00000
    125       0.9920      2.00000
    126       1.1057      2.00000
    127       1.2624      2.00000
    128       1.3825      2.00000
    129       4.4039      0.00000
    130       4.5191      0.00000
    131       4.6632      0.00000
    132       4.8121      0.00000
    133       4.9014      0.00000
    134       4.9603      0.00000
 k-point     3 :      -0.5000   -0.5000    0.0000
  band No.  band energies     occupation
    123       0.8921      2.00000
    124       0.9796      2.00000
    125       1.0584      2.00000
    126       1.1221      2.00000
    127       1.1283      2.00000
    128       1.2218      2.00000
    129       4.1835      0.00000
    130       4.3212      0.00000
    131       4.6666      0.00000
    132       4.7243      0.00000
    133       4.8889      0.00000
    134       5.0406      0.00000
```

Pattern 1, reversed: 12 cycles, energy −463.1167 eV, root mean square force 0.538 eV/Å.

```
 k-point     1 :       0.2500    0.2500    0.2500
  band No.  band energies     occupation
    123       0.8645      2.00000
    124       0.9987      2.00000
    125       1.0561      2.00000
    126       1.1101      2.00000
    127       1.3313      2.00000
    128       1.3928      2.00000
    129       4.2341      0.00000
    130       4.4608      0.00000
    131       4.6365      0.00000
    132       4.6858      0.00000
    133       4.7792      0.00000
    134       4.8614      0.00000
 k-point     3 :      -0.5000   -0.5000    0.0000
  band No.  band energies     occupation
    123       0.9366      2.00000
    124       0.9861      2.00000
    125       1.0647      2.00000
    126       1.1494      2.00000
    127       1.1900      2.00000
    128       1.2511      2.00000
    129       4.2104      0.00000
    130       4.3318      0.00000
    131       4.4197      0.00000
    132       4.5567      0.00000
    133       4.6884      0.00000
    134       4.7910      0.00000
```

Pattern 2, forward: 12 cycles, energy −463.0907 eV, root mean square force 0.549 eV/Å.

```
 k-point     1 :       0.2500    0.2500    0.2500
  band No.  band energies     occupation
    123       0.8989      2.00000
    124       0.9877      2.00000
    125       1.0671      2.00000
    126       1.1174      2.00000
    127       1.3496      2.00000
    128       1.4046      2.00000
    129       4.2598      0.00000
    130       4.5227      0.00000
    131       4.6264      0.00000
    132       4.6498      0.00000
    133       4.7867      0.00000
    134       4.8381      0.00000
 k-point     3 :      -0.5000   -0.5000    0.0000
  band No.  band energies     occupation
    123       0.9507      2.00000
    124       0.9964      2.00000
    125       1.1030      2.00000
    126       1.1342      2.00000
    127       1.2163      2.00000
    128       1.2310      2.00000
    129       4.1761      0.00000
    130       4.3150      0.00000
    131       4.4443      0.00000
    132       4.5706      0.00000
    133       4.7167      0.00000
    134       4.8074      0.00000
```

Pattern 2, reversed: 12 cycles, energy −463.0032 eV, root mean square force 0.600 eV/Å.

```
 k-point     1 :       0.2500    0.2500    0.2500
  band No.  band energies     occupation
    123       0.8684      2.00000
    124       0.9739      2.00000
    125       0.9925      2.00000
    126       1.0923      2.00000
    127       1.2983      2.00000
    128       1.3688      2.00000
    129       4.3887      0.00000
    130       4.6018      0.00000
    131       4.7675      0.00000
    132       4.8185      0.00000
    133       4.8916      0.00000
    134       4.9302      0.00000
 k-point     3 :      -0.5000   -0.5000    0.0000
  band No.  band energies     occupation
    123       0.9083      2.00000
    124       0.9937      2.00000
    125       1.0732      2.00000
    126       1.1187      2.00000
    127       1.1818      2.00000
    128       1.2304      2.00000
    129       4.2787      0.00000
    130       4.4173      0.00000
    131       4.6414      0.00000
    132       4.7094      0.00000
    133       4.8606      0.00000
    134       4.9606      0.00000
```

Pattern 3, forward: 12 cycles, energy −463.0551 eV, root mean square force 0.567 eV/Å.

```
 k-point     1 :       0.2500    0.2500    0.2500
  band No.  band energies     occupation
    123       0.8841      2.00000
    124       0.9958      2.00000
    125       1.0544      2.00000
    126       1.1121      2.00000
    127       1.3253      2.00000
    128       1.4015      2.00000
    129       4.2910      0.00000
    130       4.5125      0.00000
    131       4.6462      0.00000
    132       4.7559      0.00000
    133       4.8325      0.00000
    134       4.9228      0.00000
 k-point     3 :      -0.5000   -0.5000    0.0000
  band No.  band energies     occupation
    123       0.9085      2.00000
    124       1.0312      2.00000
    125       1.0980      2.00000
    126       1.1240      2.00000
    127       1.1720      2.00000
    128       1.2926      2.00000
    129       4.2220      0.00000
    130       4.3093      0.00000
    131       4.5032      0.00000
    132       4.6535      0.00000
    133       4.7452      0.00000
    134       4.8412      0.00000
```

Pattern 3, reversed: 12 cycles, energy −463.0626 eV, root mean square force 0.586 eV/Å.

```
 k-point     1 :       0.2500    0.2500    0.2500
  band No.  band energies     occupation
    123       0.8623      2.00000
    124       0.9504      2.00000
    125       1.0224      2.00000
    126       1.0967      2.00000
    127       1.3094      2.00000
    128       1.3452      2.00000
    129       4.3527      0.00000
    130       4.5292      0.00000
    131       4.5971      0.00000
    132       4.7999      0.00000
    133       4.9101      0.00000
    134       4.9531      0.00000
 k-point     3 :      -0.5000   -0.5000    0.0000
  band No.  band energies     occupation
    123       0.9303      2.00000
    124       0.9944      2.00000
    125       1.0726      2.00000
    126       1.0876      2.00000
    127       1.1351      2.00000
    128       1.1844      2.00000
    129       4.2163      0.00000
    130       4.3000      0.00000
    131       4.6046      0.00000
    132       4.7148      0.00000
    133       4.8136      0.00000
    134       4.9571      0.00000
```

| Pattern | Separation, forward (eV) | Reversed (eV) | Their mean (eV) | Less that at rest (meV) | Valence edge's shift (meV) | Conduction edge's shift (meV) |
| --- | --- | --- | --- | --- | --- | --- |
| 1 | 2.9299 | 2.9091 | 2.9195 | −116.2 | +52.6 | −63.7 |
| 2 | 2.8684 | 3.0145 | 2.9414 | −94.3 | +65.6 | −28.6 |
| 3 | 2.9023 | 2.9309 | 2.9166 | −119.1 | +55.6 | −63.5 |

The mean shift of the gap is −109.9 meV, with a standard error of 7.9 meV over the 3 patterns.

#### Main supercell at 300 K

Pattern 1, forward: 12 cycles, energy −462.1902 eV, root mean square force 0.729 eV/Å.

```
 k-point     1 :       0.2500    0.2500    0.2500
  band No.  band energies     occupation
    123       0.9198      2.00000
    124       0.9305      2.00000
    125       1.0227      2.00000
    126       1.1539      2.00000
    127       1.2812      2.00000
    128       1.4176      2.00000
    129       4.3808      0.00000
    130       4.4553      0.00000
    131       4.6017      0.00000
    132       4.7871      0.00000
    133       4.8978      0.00000
    134       4.9537      0.00000
 k-point     3 :      -0.5000   -0.5000    0.0000
  band No.  band energies     occupation
    123       0.9087      2.00000
    124       1.0000      2.00000
    125       1.0818      2.00000
    126       1.1380      2.00000
    127       1.1946      2.00000
    128       1.2604      2.00000
    129       4.1169      0.00000
    130       4.2950      0.00000
    131       4.6301      0.00000
    132       4.7149      0.00000
    133       4.8772      0.00000
    134       5.0683      0.00000
```

Pattern 1, reversed: 12 cycles, energy −462.4221 eV, root mean square force 0.602 eV/Å.

```
 k-point     1 :       0.2500    0.2500    0.2500
  band No.  band energies     occupation
    123       0.8919      2.00000
    124       1.0277      2.00000
    125       1.0780      2.00000
    126       1.1563      2.00000
    127       1.3717      2.00000
    128       1.4194      2.00000
    129       4.1640      0.00000
    130       4.3485      0.00000
    131       4.5504      0.00000
    132       4.6325      0.00000
    133       4.7451      0.00000
    134       4.8535      0.00000
 k-point     3 :      -0.5000   -0.5000    0.0000
  band No.  band energies     occupation
    123       0.9543      2.00000
    124       1.0077      2.00000
    125       1.0948      2.00000
    126       1.1829      2.00000
    127       1.2449      2.00000
    128       1.2948      2.00000
    129       4.1505      0.00000
    130       4.2854      0.00000
    131       4.3250      0.00000
    132       4.5047      0.00000
    133       4.6542      0.00000
    134       4.7555      0.00000
```

Pattern 2, forward: 12 cycles, energy −462.3447 eV, root mean square force 0.620 eV/Å.

```
 k-point     1 :       0.2500    0.2500    0.2500
  band No.  band energies     occupation
    123       0.9379      2.00000
    124       1.0117      2.00000
    125       1.1077      2.00000
    126       1.1556      2.00000
    127       1.3862      2.00000
    128       1.4523      2.00000
    129       4.2012      0.00000
    130       4.4626      0.00000
    131       4.5623      0.00000
    132       4.5957      0.00000
    133       4.7182      0.00000
    134       4.7791      0.00000
 k-point     3 :      -0.5000   -0.5000    0.0000
  band No.  band energies     occupation
    123       0.9876      2.00000
    124       1.0042      2.00000
    125       1.1478      2.00000
    126       1.1652      2.00000
    127       1.2719      2.00000
    128       1.2798      2.00000
    129       4.1334      0.00000
    130       4.2917      0.00000
    131       4.3782      0.00000
    132       4.4933      0.00000
    133       4.6611      0.00000
    134       4.7707      0.00000
```

Pattern 2, reversed: 12 cycles, energy −462.1418 eV, root mean square force 0.696 eV/Å.

```
 k-point     1 :       0.2500    0.2500    0.2500
  band No.  band energies     occupation
    123       0.9072      2.00000
    124       0.9830      2.00000
    125       1.0229      2.00000
    126       1.1571      2.00000
    127       1.3245      2.00000
    128       1.4057      2.00000
    129       4.3566      0.00000
    130       4.5708      0.00000
    131       4.7086      0.00000
    132       4.8177      0.00000
    133       4.8652      0.00000
    134       4.9304      0.00000
 k-point     3 :      -0.5000   -0.5000    0.0000
  band No.  band energies     occupation
    123       0.9163      2.00000
    124       1.0058      2.00000
    125       1.1031      2.00000
    126       1.1405      2.00000
    127       1.2495      2.00000
    128       1.2860      2.00000
    129       4.2559      0.00000
    130       4.4360      0.00000
    131       4.5823      0.00000
    132       4.6835      0.00000
    133       4.8438      0.00000
    134       4.9452      0.00000
```

Pattern 3, forward: 12 cycles, energy −462.2625 eV, root mean square force 0.645 eV/Å.

```
 k-point     1 :       0.2500    0.2500    0.2500
  band No.  band energies     occupation
    123       0.9065      2.00000
    124       1.0273      2.00000
    125       1.0995      2.00000
    126       1.1563      2.00000
    127       1.3557      2.00000
    128       1.4430      2.00000
    129       4.2547      0.00000
    130       4.4512      0.00000
    131       4.5898      0.00000
    132       4.7199      0.00000
    133       4.7896      0.00000
    134       4.8947      0.00000
 k-point     3 :      -0.5000   -0.5000    0.0000
  band No.  band energies     occupation
    123       0.9419      2.00000
    124       1.0423      2.00000
    125       1.1099      2.00000
    126       1.1763      2.00000
    127       1.2185      2.00000
    128       1.3633      2.00000
    129       4.1899      0.00000
    130       4.2684      0.00000
    131       4.4277      0.00000
    132       4.6311      0.00000
    133       4.7195      0.00000
    134       4.8188      0.00000
```

Pattern 3, reversed: 12 cycles, energy −462.3134 eV, root mean square force 0.658 eV/Å.

```
 k-point     1 :       0.2500    0.2500    0.2500
  band No.  band energies     occupation
    123       0.8931      2.00000
    124       0.9800      2.00000
    125       1.0520      2.00000
    126       1.1498      2.00000
    127       1.3353      2.00000
    128       1.3720      2.00000
    129       4.3082      0.00000
    130       4.4861      0.00000
    131       4.5481      0.00000
    132       4.7719      0.00000
    133       4.8962      0.00000
    134       4.9332      0.00000
 k-point     3 :      -0.5000   -0.5000    0.0000
  band No.  band energies     occupation
    123       0.9660      2.00000
    124       1.0050      2.00000
    125       1.0995      2.00000
    126       1.1231      2.00000
    127       1.1687      2.00000
    128       1.2205      2.00000
    129       4.1762      0.00000
    130       4.2765      0.00000
    131       4.5810      0.00000
    132       4.6904      0.00000
    133       4.7921      0.00000
    134       4.9665      0.00000
```

| Pattern | Separation, forward (eV) | Reversed (eV) | Their mean (eV) | Less that at rest (meV) | Valence edge's shift (meV) | Conduction edge's shift (meV) |
| --- | --- | --- | --- | --- | --- | --- |
| 1 | 2.8565 | 2.8224 | 2.8395 | −196.2 | +82.8 | −113.5 |
| 2 | 2.7933 | 2.9809 | 2.8871 | −148.6 | +102.5 | −46.1 |
| 3 | 2.8298 | 2.8727 | 2.8512 | −184.5 | +86.8 | −97.6 |

The mean shift of the gap is −176.4 meV, with a standard error of 14.3 meV over the 3 patterns.

### The small supercell, of 22 atoms

At rest its 128 electrons fill 64 bands. VASP's settings, its cycles and its levels round the gap were:

```
ENCUT = 500
EDIFF = 6.5999999999999995e-06
NBANDS = 84
ISMEAR = 0
SIGMA = 0.02
METAGGA = R2SCAN
LUSE_VDW = True
BPARAM = 11.95
CPARAM = 0.0093
ISYM = -1
```

```
       N       E                     dE             d eps       ncg     rms          rms(c)
DAV:   1    -0.232256398553E+03   -0.23226E+03   -0.34154E+00   544   0.759E+00    0.463E+00
DAV:   2    -0.232198625510E+03    0.57773E-01   -0.19363E-01   576   0.146E+00    0.311E+00
DAV:   3    -0.232201311991E+03   -0.26865E-02   -0.12409E-01   576   0.937E-01    0.344E-01
DAV:   4    -0.232196676471E+03    0.46355E-02   -0.23726E-02   584   0.450E-01    0.163E-01
DAV:   5    -0.232196607775E+03    0.68695E-04   -0.23543E-03   640   0.127E-01    0.964E-02
DAV:   6    -0.232196483388E+03    0.12439E-03   -0.15379E-04   648   0.482E-02    0.477E-02
DAV:   7    -0.232196389644E+03    0.93744E-04   -0.93840E-05   664   0.452E-02    0.101E-02
DAV:   8    -0.232196371826E+03    0.17818E-04   -0.99157E-05   600   0.307E-02    0.934E-03
DAV:   9    -0.232196365185E+03    0.66412E-05   -0.17206E-05   544   0.179E-02    0.530E-03
DAV:  10    -0.232196364484E+03    0.70065E-06   -0.86187E-06   448   0.999E-03    0.407E-03
DAV:  11    -0.232196364977E+03   -0.49249E-06   -0.18313E-06   336   0.460E-03    0.137E-03
DAV:  12    -0.232196364965E+03    0.12267E-07   -0.50656E-07   336   0.223E-03
   1 F= -.23219636E+03 E0= -.23219636E+03  d E =-.138800E-19
```

```
 k-point     2 :       0.2500    0.3333   -0.5000
  band No.  band energies     occupation
     59       0.4609      2.00000
     60       0.5936      2.00000
     61       0.7190      2.00000
     62       0.7743      2.00000
     63       1.2151      2.00000
     64       1.2934      2.00000
     65       4.6388      0.00000
     66       4.7941      0.00000
     67       4.9698      0.00000
     68       5.2720      0.00000
     69       5.4948      0.00000
     70       5.9335      0.00000
 k-point     3 :      -0.5000    0.0000    0.0000
  band No.  band energies     occupation
     59       0.5939      2.00000
     60       0.6015      2.00000
     61       1.0360      2.00000
     62       1.0380      2.00000
     63       1.1061      2.00000
     64       1.1178      2.00000
     65       4.3159      0.00000
     66       4.3336      0.00000
     67       4.6672      0.00000
     68       4.7040      0.00000
     69       5.5213      0.00000
     70       5.6186      0.00000
```

In the supercell's zone the valence edge lies at (0.25, 0.333, −0.5), and the conduction edge at (−0.5, 0, 0). The gap at rest is 4.3159 − 1.2934 = 3.0225 eV, the energy is −232.1964 eV, and the root mean square force 0.061 eV/Å.

Vibrations mix levels that are closer than a phonon's energy, which here reaches 75 meV. So each edge is followed as the mean of a group of levels, cut off at the widest spacing that starts within 75 meV of the edge and ends beyond 35 meV. That is one level for the valence edge, at 1.2934 eV, and the mean of 2 levels within 0.018 eV for the conduction edge, at 4.3247 eV. Their separation at rest is 3.0313 eV, and its change is taken as the gap's shift.

#### Small supercell at 300 K

Pattern 1, forward: 12 cycles, energy −231.2867 eV, root mean square force 0.627 eV/Å.

```
 k-point     2 :       0.2500    0.3333   -0.5000
  band No.  band energies     occupation
     59       0.3538      2.00000
     60       0.5572      2.00000
     61       0.6932      2.00000
     62       0.8121      2.00000
     63       1.1668      2.00000
     64       1.3720      2.00000
     65       4.4480      0.00000
     66       4.7259      0.00000
     67       4.9627      0.00000
     68       5.2356      0.00000
     69       5.4383      0.00000
     70       5.7687      0.00000
 k-point     3 :      -0.5000    0.0000    0.0000
  band No.  band energies     occupation
     59       0.5038      2.00000
     60       0.5830      2.00000
     61       0.8850      2.00000
     62       1.0337      2.00000
     63       1.1215      2.00000
     64       1.2855      2.00000
     65       4.2208      0.00000
     66       4.3523      0.00000
     67       4.6659      0.00000
     68       4.7677      0.00000
     69       5.3895      0.00000
     70       5.5995      0.00000
```

Pattern 1, reversed: 12 cycles, energy −231.1034 eV, root mean square force 0.660 eV/Å.

```
 k-point     2 :       0.2500    0.3333   -0.5000
  band No.  band energies     occupation
     59       0.6065      2.00000
     60       0.6681      2.00000
     61       0.8251      2.00000
     62       0.9051      2.00000
     63       1.2489      2.00000
     64       1.4100      2.00000
     65       4.5502      0.00000
     66       4.7757      0.00000
     67       4.8745      0.00000
     68       5.0788      0.00000
     69       5.3082      0.00000
     70       5.3374      0.00000
 k-point     3 :      -0.5000    0.0000    0.0000
  band No.  band energies     occupation
     59       0.6975      2.00000
     60       0.7325      2.00000
     61       0.9610      2.00000
     62       1.0763      2.00000
     63       1.1955      2.00000
     64       1.2914      2.00000
     65       4.0618      0.00000
     66       4.2959      0.00000
     67       4.6305      0.00000
     68       4.7104      0.00000
     69       5.0373      0.00000
     70       5.2508      0.00000
```

Pattern 2, forward: 12 cycles, energy −231.2021 eV, root mean square force 0.662 eV/Å.

```
 k-point     2 :       0.2500    0.3333   -0.5000
  band No.  band energies     occupation
     59       0.4607      2.00000
     60       0.6285      2.00000
     61       0.7944      2.00000
     62       0.8622      2.00000
     63       1.2501      2.00000
     64       1.3608      1.99890
     65       4.5042      0.00000
     66       4.8009      0.00000
     67       4.8425      0.00000
     68       5.1829      0.00000
     69       5.5548      0.00000
     70       5.6583      0.00000
 k-point     3 :      -0.5000    0.0000    0.0000
  band No.  band energies     occupation
     59       0.4904      2.00000
     60       0.6480      2.00000
     61       0.9816      2.00000
     62       1.0851      2.00000
     63       1.1502      2.00000
     64       1.2452      2.00000
     65       4.2596      0.00000
     66       4.3858      0.00000
     67       4.6329      0.00000
     68       4.8686      0.00000
     69       5.2772      0.00000
     70       5.5228      0.00000
```

Pattern 2, reversed: 12 cycles, energy −231.2136 eV, root mean square force 0.611 eV/Å.

```
 k-point     2 :       0.2500    0.3333   -0.5000
  band No.  band energies     occupation
     59       0.4655      2.00000
     60       0.6012      2.00000
     61       0.8190      2.00000
     62       0.8803      2.00000
     63       1.1938      2.00000
     64       1.3349      2.00000
     65       4.5074      0.00000
     66       4.7285      0.00000
     67       4.9458      0.00000
     68       5.1284      0.00000
     69       5.2870      0.00000
     70       5.4315      0.00000
 k-point     3 :      -0.5000    0.0000    0.0000
  band No.  band energies     occupation
     59       0.5638      2.00000
     60       0.7447      2.00000
     61       0.9768      2.00000
     62       1.0625      2.00000
     63       1.1361      2.00000
     64       1.2191      2.00000
     65       4.0859      0.00000
     66       4.2686      0.00000
     67       4.4631      0.00000
     68       4.7234      0.00000
     69       5.2543      0.00000
     70       5.3089      0.00000
```

| Pattern | Separation, forward (eV) | Reversed (eV) | Their mean (eV) | Less that at rest (meV) | Valence edge's shift (meV) | Conduction edge's shift (meV) |
| --- | --- | --- | --- | --- | --- | --- |
| 1 | 2.9146 | 2.7688 | 2.8417 | −189.6 | +97.6 | −92.1 |
| 2 | 2.9619 | 2.8423 | 2.9021 | −129.2 | +54.4 | −74.8 |

The mean shift of the gap is −159.4 meV, with a standard error of 30.2 meV over the 2 patterns.

### Wider groups of levels

Displacements also make the edge's levels repel those a little further out. That narrows the gap in the real crystal too, but a supercell holds only a few of those levels, and one that happens to lie close can push far too hard. In a flat band the outermost level is also just that of the site which the displacements favour most. The mean of a wider group, cut off at the widest spacing between 0.15 and 0.35 eV from the edge, has none of these effects among its own levels, real or not, though it keeps those with deeper ones, and may take in other bands that move differently. Its difference from the edge's own shift is counted as an error. In the main supercell the wide groups have 2 and 2 of the valence and conduction levels, whose means lie 3.0357 eV apart at rest. In the small supercell the wide groups have 2 and 2 of the valence and conduction levels, whose means lie 3.0705 eV apart at rest.

| Supercell | T (K) | Pattern | Separation, forward (eV) | Reversed (eV) | Their mean less that at rest (meV) |
| --- | --- | --- | --- | --- | --- |
| Main | 0 | 1 | 2.9730 | 2.9457 | −76.4 |
| Main | 0 | 2 | 2.8998 | 3.0332 | −69.2 |
| Main | 0 | 3 | 2.9480 | 2.9530 | −85.2 |
| Main | 150 | 1 | 2.9299 | 2.9091 | −116.2 |
| Main | 150 | 2 | 2.8684 | 3.0145 | −94.3 |
| Main | 150 | 3 | 2.9023 | 2.9309 | −119.1 |
| Main | 300 | 1 | 2.8565 | 2.8224 | −196.2 |
| Main | 300 | 2 | 2.7933 | 2.9809 | −148.6 |
| Main | 300 | 3 | 2.8298 | 2.8727 | −184.5 |
| Small | 300 | 1 | 3.0171 | 2.8494 | −137.2 |
| Small | 300 | 2 | 3.0172 | 2.9129 | −105.4 |

### The amplitudes against DFT's forces

The displaced supercells also test the amplitudes. DFT's forces F do the work W = −F·u against the displacements u, which for harmonic motion is twice the energy E above rest. So 2E − W/2 is the quadratic part of DFT's energy, which should equal the potential's harmonic energy, and W/2 − E is the quartic part.

| T (K) | Pattern | Potential's harmonic energy (eV) | E, mean of the pair (eV) | W, mean of the pair (eV) | Quadratic part (eV) | Quartic part (eV) |
| --- | --- | --- | --- | --- | --- | --- |
| 0 | 1 | 0.909 | 0.944 | 1.902 | 0.938 | 0.007 |
| 0 | 2 | 0.909 | 0.935 | 1.876 | 0.933 | 0.003 |
| 0 | 3 | 0.909 | 0.934 | 1.874 | 0.931 | 0.003 |
| 150 | 1 | 1.250 | 1.310 | 2.669 | 1.286 | 0.024 |
| 150 | 2 | 1.250 | 1.318 | 2.718 | 1.277 | 0.041 |
| 150 | 3 | 1.250 | 1.306 | 2.675 | 1.275 | 0.031 |
| 300 | 1 | 1.914 | 2.059 | 4.306 | 1.965 | 0.094 |
| 300 | 2 | 1.914 | 2.122 | 4.570 | 1.959 | 0.163 |
| 300 | 3 | 1.914 | 2.077 | 4.422 | 1.943 | 0.134 |

The mean work over twice the potential's mean harmonic energy is r = 1.037 at 0 K, r = 1.075 at 150 K and r = 1.158 at 300 K. A ratio above 1, from either part, means that DFT's own amplitudes would be smaller. Their squares, and with them the shift, go as 1/√r at 0 K and nearer to 1/r when warm.

### Polar waves longer than the supercell

A periodic supercell holds no wave longer than itself, and so misses the long-range field of those longitudinal optical phonons, which binds a free electron and a free hole. That part is added by Fröhlich's model, to lowest order, over a sphere of wave vectors with the volume of the supercell's zone. Its radius is q = (6π²/1220)^(1/3) = 0.3648 Å⁻¹. A phonon of energy ħω and strength s moves an edge of mass m into the gap by s (e²k/π) [(n + 1) arctan(q/k) + (n/2) ln|(q − k)/(q + k)|], where k = √(2mω/ħ), n is its Bose occupation and e² = 14.400 eV Å. The second term, for absorption, works against the first, so this part need not grow on warming. Its singularity at q = k is rounded off over a tenth of k.

The phonons and strengths are the poles of the inverse of the direction-averaged permittivity, from this structure's Born charges, modes at Γ and electronic permittivity, ε∞ = 3.782. Those three are taken from the calculation of the permittivity and Born charges, by perturbation theory and finite displacements. The strengths add up to 0.0487, which is 1/ε∞ less the inverse of the static permittivity. The bands' curvatures are second differences of VASP's r²SCAN levels in the relaxed structure, at each edge and 0.05 Å⁻¹ to either side of it:

| Inverse mass (1/mₑ) | Along x | Along y | Along z |
| --- | --- | --- | --- |
| Holes | 0.451 | 0.850 | 0.058 |
| Electrons | −2.908 | 1.984 | 0.021 |

The masses are the inverses of these, and are capped at 50 electron masses. An inverse mass under 0.1 means that the level moves by under 1 meV over that step, or the wrong way, so it shows little more than that the band is flat there. The formula is averaged over 400 directions d, along each of which the inverse mass is the sum of d²/m over x, y and z.

| Phonon (meV) | Strength s | Hole at 0 K (meV) | Electron at 0 K (meV) | Hole at 150 K (meV) | Electron at 150 K (meV) | Hole at 300 K (meV) | Electron at 300 K (meV) |
| --- | --- | --- | --- | --- | --- | --- | --- |
| 6.48 | 0.0002 | 0.1 | 0.1 | 0.2 | 0.2 | 0.3 | 0.3 |
| 9.28 | 0.0005 | 0.2 | 0.3 | 0.4 | 0.4 | 0.7 | 0.6 |
| 12.57 | 0.0013 | 0.7 | 0.8 | 1.1 | 1.0 | 1.6 | 1.3 |
| 13.53 | 0.0004 | 0.2 | 0.3 | 0.3 | 0.3 | 0.5 | 0.4 |
| 16.70 | 0.0014 | 0.9 | 0.9 | 1.1 | 1.0 | 1.5 | 1.3 |
| 26.47 | 0.0007 | 0.5 | 0.5 | 0.6 | 0.6 | 0.7 | 0.6 |
| 26.98 | 0.0004 | 0.3 | 0.3 | 0.3 | 0.3 | 0.4 | 0.3 |
| 27.18 | 0.0002 | 0.1 | 0.1 | 0.1 | 0.1 | 0.2 | 0.2 |
| 27.27 | 0.0014 | 1.1 | 1.1 | 1.2 | 1.2 | 1.4 | 1.3 |
| 46.62 | 0.0021 | 1.9 | 1.9 | 1.9 | 1.9 | 2.0 | 2.0 |
| 49.51 | 0.0201 | 18.6 | 18.8 | 18.7 | 18.9 | 19.7 | 19.4 |
| 53.74 | 0.0014 | 1.3 | 1.3 | 1.3 | 1.3 | 1.4 | 1.4 |
| 54.77 | 0.0012 | 1.1 | 1.1 | 1.1 | 1.1 | 1.2 | 1.2 |
| 58.08 | 0.0015 | 1.4 | 1.4 | 1.4 | 1.4 | 1.5 | 1.4 |
| 61.34 | 0.0028 | 2.7 | 2.7 | 2.7 | 2.7 | 2.8 | 2.8 |
| 73.36 | 0.0006 | 0.7 | 0.7 | 0.7 | 0.7 | 0.7 | 0.7 |
| 74.36 | 0.0034 | 3.5 | 3.5 | 3.5 | 3.5 | 3.6 | 3.5 |
| 77.18 | 0.0093 | 9.8 | 9.7 | 9.8 | 9.7 | 9.9 | 9.8 |
| Sum | 0.0487 | 45.1 | 45.6 | 46.4 | 46.4 | 49.8 | 48.2 |

Both edges move into the gap, so its shift is minus their sum. A band isn't parabolic over the whole sphere, so the sum is repeated with every mass halved and doubled, and the larger change is its error bar.

| T (K) | Shift of the gap (meV) | With the masses halved | Doubled | Error bar |
| --- | --- | --- | --- | --- |
| 0 | −90.7 | −73.7 | −108.0 | 17.3 |
| 150 | −92.8 | −75.8 | −109.7 | 17.0 |
| 300 | −98.1 | −82.0 | −112.5 | 16.1 |

Fröhlich's coupling constant, the sum of s e²k/2ħω averaged over directions, is 1.39 for holes and 1.77 for electrons with these masses. The carriers' calculation uses its own bands' thermally averaged masses and one effective phonon, so its constants differ.

### Thermal expansion

The supercells keep the static lattice. In the calculation of compression and biaxial strain, VASP's relaxations under pressure changed this polymorph's gap by dE/d ln V = 1.41 eV. The calculation of thermal expansion and heat capacity works to first order in the phonons' Grüneisen tensors, in the structure search's learned potential, which isn't PET-MAD. It gave the volume's expansion coefficient, in 10⁻⁶/K, as 120.5 at 100 K, 128.1 at 200 K and 130.3 at 300 K. That is joined by straight lines from zero at 0 K and integrated. This leaves out the expansion by zero-point motion, and takes the cell to swell in the shape in which it shrinks under pressure.

| T (K) | ΔV/V | Shift of the gap (meV) |
| --- | --- | --- |
| 150 | 0.01215 | 1.41 eV × 0.01215 = +17.1 |
| 300 | 0.03138 | 1.41 eV × 0.03138 = +44.1 |

### Error bars and the sum

The sampling error is the standard error over the patterns. The error from the choice of levels is the difference from the wide groups' mean shifts, of −76.9 meV at 0 K, −109.9 meV at 150 K and −176.4 meV at 300 K. The error from the size is the difference between the two supercells' wide groups at 300 K, |−176.4 − (−121.3)| = 55.1 meV, or that difference's standard error of 21.4 meV if it is more. It includes the smaller supercell's sampling noise and its coarser sum over the electrons' wave vectors, and tests no direction in which the two are equally long. At another temperature it is multiplied by the ratio of the wide groups' shifts, capped at 2. The error from the amplitudes is the shift times |1/√r − 1| at 0 K, and times |1/r − 1| above.

| T (K) | Sampling (meV) | Choice of levels (meV) | Supercell's size, by the wider groups (meV) | Amplitudes (meV) | In quadrature (meV) | DFT's restoring work over the harmonic one |
| --- | --- | --- | --- | --- | --- | --- |
| 0 | 4.6 | 0.0 | 24.0 | 1.4 | 24.5 | 1.04 |
| 150 | 7.9 | 0.0 | 34.3 | 7.6 | 36.0 | 1.07 |
| 300 | 14.3 | 0.0 | 55.1 | 24.0 | 61.8 | 1.16 |

The parts add up as follows, and their bars in quadrature.

| T (K) | In the supercell (meV) | By longer polar waves (meV) | By expansion (meV) | In all (meV) |
| --- | --- | --- | --- | --- |
| 0 | −77 ± 25 | −91 ± 17 | 0 | −168 ± 30 |
| 150 | −110 ± 36 | −93 ± 17 | +17 | −186 ± 40 |
| 300 | −176 ± 62 | −98 ± 16 | +44 | −230 ± 64 |

Between 150 and 300 K the slope is (−230 − (−186))/150 = −0.293 meV/K. The patterns' own slopes in the supercell are −0.533, −0.362 and −0.435 meV/K, with a standard error of 0.049. The errors from the levels, the size and the amplitudes change between those temperatures by 0.000, 0.139 and 0.109 meV/K, and all four in quadrature give ±0.183 meV/K.

If one phonon of energy E did it all, the supercell's shift would be A coth(E/2kT). A least-squares fit to the three temperatures gives A = −78.5 meV and E = 24.5 meV, and misses by at most 3.6 meV. Fitted one at a time, the patterns give 21.4, 26.4 and 26.4 meV, a standard error of 1.7. Fitted in the same way, the wider groups of levels give 24.5. The supercell's mean phonon has 28.2 meV.

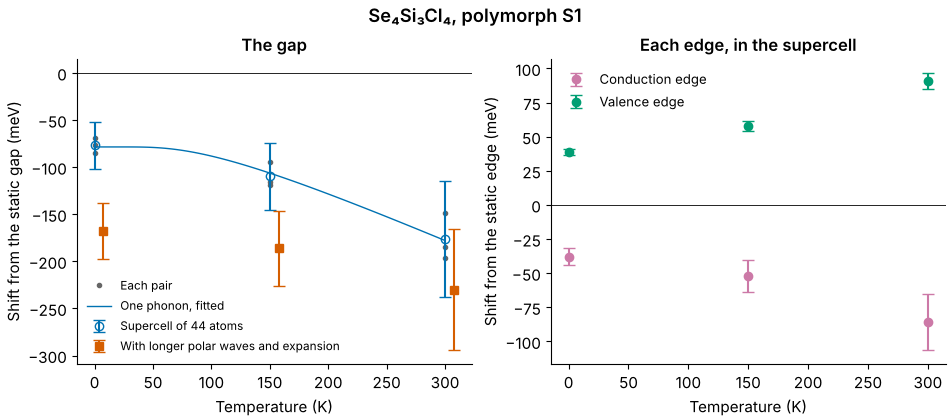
The gap's shift from its value with the atoms at rest, with its error bars (left), and each edge's shift in the main supercell, with its standard error (right). Points of one temperature are set a little apart.

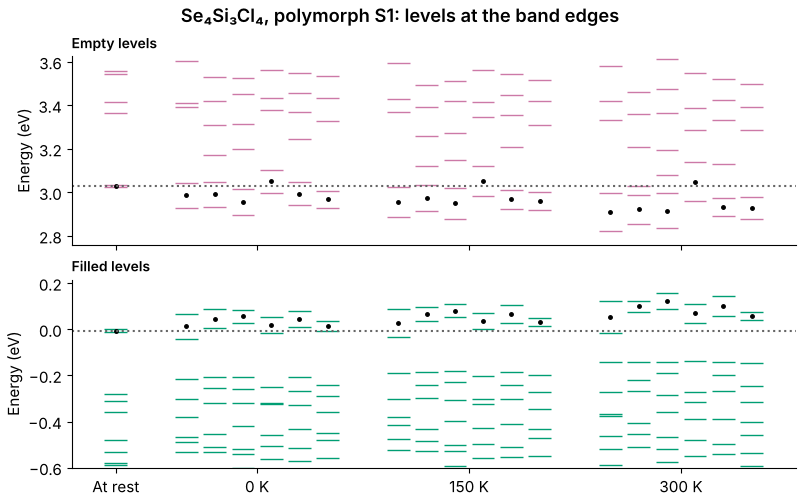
The levels at each band edge's wave vector in the main supercell, at rest and in each displaced arrangement that is used, measured from the highest filled level at rest. Black dots are the means that stand for the edges, and the dotted lines are those at rest.

### Limits

No bar covers the functional's error in the coupling, or the error of the expansion's part. Self-trapping and spin–orbit coupling are left out. Each edge is followed at one wave vector, and another may pass it.

The longer polar waves' part is for a free electron and a free hole, and would be smaller for a bound pair. Its bar is from halving and doubling the masses.

The expansion by zero-point motion is left out.

Harmonic motion would pass 25 pm at 600 K, so no harmonic displacements were made above 300 K.

### Wall time and hardware

Phonons by finite displacements in PET-MAD, supercells of 44 and 22 atoms: 38 s of wall time on 16 virtual x86-64 CPUs (Intel(R) Xeon(R) Processor), loading included

Further known sources of error: the mesh of k-points or wave vectors.

## NMR shieldings of Se4Si3Cl4, polymorph S1

A magnetic field drives currents in the electrons, whose own field at a nucleus is −σB. The shielding tensor σ has principal values σ₁₁ ≤ σ₂₂ ≤ σ₃₃. Their mean is the isotropic shielding, which places a line under fast spinning. The span σ₃₃ − σ₁₁ and the skew, 3(mean − σ₂₂)/span, give the shape of a powder's line at rest. A spectrum shows shifts and not shieldings, δ = σ(reference) − σ, so each reference here is calculated too.

VASP finds the currents by linear response with gauge-including projectors (GIPAW), at a cutoff of 600 eV and with scalar relativity. It has that response neither for hybrids nor with the kinetic-energy density, so the functional is r²SCAN-L, the form of r²SCAN that takes the density's Laplacian in its place, on the structures as r²SCAN+rVV10 relaxed them. Its gaps are too narrow, which tends to stretch the differences between sites. The k-meshes are moved off Γ, which makes them converge faster, and each crystal is run on two. Their difference is the error bar, which leaves out the functional's error, vibrations and spin–orbit coupling. That last omission matters at and beside Se.

VASP lists each atom's tensor without and with the field of the sample's own magnetisation. The first is used here, and that field is added for a sphere from the valence electrons' susceptibility, since spherical cores add nothing to another nucleus's isotropic shielding. VASP has two approximations to that susceptibility, and this is the one called vGv, whereas its own second column takes pGv. The tensors are then averaged over the crystal's symmetry, of which VASP may use only a part.

Polymorph S1 has the space group P1 and 22 atoms in its cell. Within 0.1 Å S1 has the symmetry P-1, so small splittings between sites which that makes alike may be left over from the relaxation.

For reference, SiSe2 and SiCl4 are relaxed in the same way and put through the same calculation. They made up the lowest mixture of competing phases at 0 K in the learned potential of the structure search. DFT may favour another mixture, so a sample that split could hold other phases, with other spectra.

### Se4Si3Cl4, polymorph S1

Within 0.02 Å its space group is P1, and its cell of 22 atoms has these vectors in Å, which fix x, y and z: a₁ = (-6.2016, 0.0000, 0.0000); a₂ = (0.0023, -8.0028, 0.0000); a₃ = (-0.2903, -1.7915, 12.2869). Each atom's number in VASP's tables for this cell (a supercell has its own), its site and its fractional coordinates are:

```
  1 Si1   0.31460 0.47071 0.43923
  2 Si2   0.81512 0.24153 0.43967
  3 Si3   0.55888 0.35106 0.94387
  4 Si4   0.90139 0.82913 0.06930
  5 Si5   0.14008 0.71126 0.57377
  6 Si6   0.63954 0.94081 0.57345
  7 Cl1   0.92429 0.86732 0.90491
  8 Cl2   0.41305 0.15841 0.88441
  9 Cl3   0.04646 0.60846 0.12576
 10 Cl4   0.87335 0.36120 0.89636
 11 Cl5   0.41409 0.57178 0.88728
 12 Cl6   0.58697 0.81879 0.11688
 13 Cl7   0.04710 0.02184 0.12876
 14 Cl8   0.53577 0.31314 0.10827
 15 Se1   0.18324 0.73695 0.38939
 16 Se2   0.67864 0.00018 0.38873
 17 Se3   0.27128 0.44500 0.62362
 18 Se4   0.77587 0.18220 0.62438
 19 Se5   0.29720 0.92469 0.64697
 20 Se6   0.79631 0.69383 0.64474
 21 Se7   0.65842 0.48846 0.36833
 22 Se8   0.15748 0.25717 0.36620
```

| Site | Atoms in the cell | Neighbours (within 1.2 times either atom's nearest, as they are or scaled by covalent radii, with no atom but hydrogen between; a cation among anions lists only those) |
| --- | --- | --- |
| Si1 | 1 | 4 Se at 2.28–2.29 Å |
| Si2 | 1 | 4 Se at 2.27–2.29 Å |
| Si3 | 1 | 4 Cl at 2.02 Å |
| Si4 | 1 | 4 Cl at 2.02 Å |
| Si5 | 1 | 4 Se at 2.28–2.29 Å |
| Si6 | 1 | 4 Se at 2.27–2.29 Å |
| Cl1 | 1 | 1 Si at 2.02 Å |
| Cl2 | 1 | 1 Si at 2.02 Å |
| Cl3 | 1 | 1 Si at 2.02 Å |
| Cl4 | 1 | 1 Si at 2.02 Å |
| Cl5 | 1 | 1 Si at 2.02 Å |
| Cl6 | 1 | 1 Si at 2.02 Å |
| Cl7 | 1 | 1 Si at 2.02 Å |
| Cl8 | 1 | 1 Si at 2.02 Å |
| Se1 | 1 | 2 Si at 2.28–2.29 Å |
| Se2 | 1 | 2 Si at 2.28 Å |
| Se3 | 1 | 2 Si at 2.28–2.29 Å |
| Se4 | 1 | 2 Si at 2.28 Å |
| Se5 | 1 | 2 Si at 2.28–2.29 Å |
| Se6 | 1 | 2 Si at 2.27–2.28 Å |
| Se7 | 1 | 2 Si at 2.27–2.28 Å |
| Se8 | 1 | 2 Si at 2.28–2.29 Å |

The main mesh makes the crystal repeat after at least 24 Å, with 24 k-points. On it r²SCAN-L's least direct gap is 2.96 eV. VASP's susceptibility, in 10⁻⁶ cm³ per mole of cells, and its tensors, in ppm, are:

```
Approximate magnetic susceptibility, vGv (10^-6 cm^3/mole)
     1       -293.521350          0.149332          1.669331
     2         -0.145663       -303.766951         -0.120510
     3          1.690163         -0.062716       -293.980214

CSA tensor (J. Mason, Solid State Nucl. Magn. Reson. 2, 285 (1993))
  for chemical shielding  (including the isotropic core contribution)
  BDIR labels direction of applied magnetic field (i.e. B0)
  For BDIR==1, B0 along x-axis, etc.
  Induced field listed along cartesian directions for each BDIR
 ------------------------------------------------------------------------------------------
                 EXCLUDING G=0 CONTRIBUTION              INCLUDING G=0 CONTRIBUTION
 ------------------------------------------------------------------------------------------
  ion  BDIR            X           Y           Z                X           Y           Z
          (   iso_shield        span        skew ) (   iso_shield        span        skew )
 ------------------------------------------------------------------------------------------
    1     1     319.5644     72.4747    -47.4452         328.6492     72.4664    -47.5009
          2      18.0752    221.6228     -8.5193          18.0769    230.9647     -8.5170
          3     -33.2358      4.7013    239.5068         -33.2780      4.7027    248.6337
          (     260.2313    152.1720      0.5632 ) (     269.4158    152.0679      0.5639 )
    2     1     320.6042    -77.1978    -45.9510         329.6890    -77.2060    -46.0068
          2     -20.0126    222.1430      9.3273         -20.0109    231.4849      9.3295
          3     -28.1648     -6.4942    239.2507         -28.2070     -6.4927    248.3776
          (     260.6660    154.1412      0.5344 ) (     269.8505    154.0379      0.5353 )
    3     1     306.8329      0.2163     -1.0846         315.9177      0.2081     -1.1404
          2      -0.0276    305.7748     -0.1870          -0.0259    315.1166     -0.1848
          3      -0.5268     -0.0658    304.7362          -0.5690     -0.0644    313.8631
          (     305.7813      2.6631      0.0147 ) (     314.9658      2.6920     -0.1571 )
    4     1     307.1080      0.2416     -1.1092         316.1927      0.2334     -1.1649
          2      -0.0394    305.8603     -0.2387          -0.0377    315.2022     -0.2365
          3      -0.5285     -0.0631    304.8282          -0.5707     -0.0617    313.9551
          (     305.9322      2.8302      0.0800 ) (     315.1167      2.8549     -0.0820 )
    5     1     319.1300     72.4799    -47.4277         328.2147     72.4717    -47.4834
          2      17.9964    221.7042     -8.3541          17.9980    231.0461     -8.3518
          3     -33.2409      4.9108    239.3188         -33.2831      4.9122    248.4457
          (     260.0510    151.9000      0.5601 ) (     269.2355    151.7976      0.5608 )
    6     1     320.4435    -77.1409    -45.9515         329.5283    -77.1491    -46.0073
          2     -19.8215    222.2044      9.1636         -19.8199    231.5463      9.1658
          3     -28.2898     -6.5422    239.1717         -28.3320     -6.5407    248.2986
          (     260.6065    153.9417      0.5339 ) (     269.7910    153.8392      0.5348 )
    7     1     606.2196     -3.5917     13.3303         615.3044     -3.6000     13.2745
          2      -3.3539    606.5628     -5.9880          -3.3523    615.9047     -5.9858
          3      12.0225      0.3675    892.0320          11.9803      0.3689    901.1589
          (     701.6048    289.9018      0.9535 ) (     710.7893    289.8313      0.9531 )
    8     1     666.3580     99.8548    -46.7619         675.4428     99.8466    -46.8176
          2     100.4587    782.0800    -78.9914         100.4603    791.4219    -78.9891
          3     -45.2221    -81.5121    645.6986         -45.2643    -81.5106    654.8255
          (     698.0455    268.5445      0.9959 ) (     707.2300    268.5916      0.9972 )
    9     1     664.1671    -97.3746    -44.4586         673.2518    -97.3828    -44.5143
          2     -97.5068    786.5204     74.0040         -97.5051    795.8623     74.0062
          3     -46.4070     76.2687    645.5937         -46.4492     76.2701    654.7206
          (     698.7604    266.2772      0.9508 ) (     707.9449    266.4949      0.9497 )
   10     1     861.5555      3.5218     74.0162         870.6403      3.5135     73.9604
          2       1.8670    609.9011     -2.1068           1.8687    619.2430     -2.1045
          3      72.5974     -2.4973    634.6638          72.5552     -2.4959    643.7907
          (     702.0401    275.0920      0.9511 ) (     711.2246    274.8611      0.9517 )
   11     1     663.5885    -97.1014    -44.2338         672.6733    -97.1096    -44.2895
          2     -97.0697    786.7269     74.1010         -97.0681    796.0688     74.1032
          3     -46.1101     76.2302    645.7509         -46.1523     76.2316    654.8778
          (     698.6888    265.9407      0.9507 ) (     707.8733    266.1578      0.9497 )
   12     1     861.2558      3.6695     74.0914         870.3405      3.6613     74.0357
          2       1.9460    609.7550     -1.9317           1.9476    619.0969     -1.9294
          3      72.6157     -2.3063    634.6885          72.5735     -2.3049    643.8154
          (     701.8998    274.8385      0.9524 ) (     711.0843    274.6044      0.9531 )
   13     1     666.4592     99.5380    -46.7165         675.5440     99.5298    -46.7722
          2     100.4139    782.4943    -78.7615         100.4156    791.8361    -78.7593
          3     -45.2442    -81.1279    645.8383         -45.2864    -81.1265    654.9652
          (     698.2639    268.0085      0.9988 ) (     707.4484    268.1233      0.9990 )
   14     1     606.0895     -3.5733     13.4438         615.1742     -3.5816     13.3881
          2      -3.3531    606.2918     -6.5844          -3.3515    615.6337     -6.5822
          3      12.0625     -0.1311    892.1849          12.0203     -0.1296    901.3118
          (     701.5221    290.2399      0.9541 ) (     710.7066    290.1669      0.9538 )
   15     1    1217.6585   -113.5908    -29.2571        1226.7432   -113.5990    -29.3128
          2    -129.9294   1643.7663    -48.4314        -129.9277   1653.1082    -48.4292
          3       2.0102    -32.9036   1468.5280           1.9680    -32.9022   1477.6549
          (    1443.3176    498.7912     -0.1272 ) (    1452.5021    499.0154     -0.1269 )
   16     1    1236.6986    127.0810    -30.0984        1245.7834    127.0728    -30.1541
          2     134.1297   1605.6559     43.0829         134.1314   1614.9978     43.0852
          3      13.7786     29.3509   1467.8376          13.7364     29.3523   1476.9645
          (    1436.7307    458.9305     -0.1754 ) (    1445.9152    459.1334     -0.1750 )
   17     1    1218.5751   -114.4292    -30.0711        1227.6598   -114.4375    -30.1268
          2    -129.7175   1643.6885    -48.9386        -129.7158   1653.0304    -48.9363
          3       1.8897    -32.7519   1470.0427           1.8475    -32.7505   1479.1696
          (    1444.1021    498.3720     -0.1319 ) (    1453.2866    498.5960     -0.1316 )
   18     1    1236.4265    128.0165    -30.4636        1245.5113    128.0083    -30.5193
          2     133.8501   1603.6633     42.6796         133.8518   1613.0051     42.6818
          3      14.1896     29.3803   1467.0718          14.1474     29.3817   1476.1987
          (    1435.7205    457.8623     -0.1776 ) (    1444.9050    458.0647     -0.1773 )
   19     1    1652.5426    -12.0498    -23.0210        1661.6273    -12.0580    -23.0767
          2      86.5418   1434.8640     67.6886          86.5435   1444.2059     67.6908
          3      51.0149     58.2543   1391.4386          50.9727     58.2557   1400.5655
          (    1492.9484    314.8444      0.2032 ) (    1502.1329    314.7315      0.2024 )
   20     1    1601.2617     10.1024    -29.9703        1610.3465     10.0942    -30.0261
          2     -93.7781   1428.8900    -63.0889         -93.7764   1438.2318    -63.0866
          3      39.2069    -57.0304   1384.2823          39.1647    -57.0290   1393.4092
          (    1471.4780    271.5054      0.1144 ) (    1480.6625    271.4039      0.1136 )
   21     1    1600.9540      9.5210    -30.9386        1610.0387      9.5127    -30.9944
          2     -94.1457   1428.7713    -63.0739         -94.1440   1438.1132    -63.0716
          3      38.5601    -56.9324   1385.0743          38.5179    -56.9310   1394.2012
          (    1471.5998    270.9435      0.1139 ) (    1480.7844    270.8420      0.1131 )
   22     1    1652.9308    -11.5181    -23.4983        1662.0155    -11.5263    -23.5540
          2      85.8625   1433.3394     68.0939          85.8642   1442.6813     68.0961
          3      51.1771     58.3023   1392.6097          51.1349     58.3037   1401.7366
          (    1492.9600    315.1233      0.2055 ) (    1502.1445    315.0083      0.2047 )
```

The susceptibility's mean is -297.1. For a cell of 609.8 Å³ that is -0.809×10⁻⁶ by volume, so the sample's own field adds −(8π/3) × (-0.809) = 6.78 ppm. Atom 1's tensor without that term has the diagonal 319.56, 221.62, 239.51, whose mean is 260.23. With the term, and averaged over like atoms, Si1 has 267.01 ppm. Like atoms differ by at most 0.00 ppm before they are averaged.

| Site | σ₁₁ | σ₂₂ | σ₃₃ | Isotropic |
| --- | --- | --- | --- | --- |
| Si1 | 205.3 | 238.4 | 357.3 | 267.0 |
| Si2 | 204.2 | 239.9 | 358.2 | 267.4 |
| Si3 | 311.1 | 312.7 | 313.8 | 312.6 |
| Si4 | 311.2 | 312.8 | 314.1 | 312.7 |
| Si5 | 205.1 | 238.4 | 356.9 | 266.8 |
| Si6 | 204.2 | 240.0 | 358.0 | 267.4 |
| Cl1 | 609.5 | 616.3 | 899.3 | 708.4 |
| Cl2 | 615.2 | 615.6 | 883.8 | 704.8 |
| Cl3 | 614.5 | 621.2 | 881.0 | 705.5 |
| Cl4 | 615.0 | 621.6 | 889.9 | 708.8 |
| Cl5 | 614.5 | 621.2 | 880.7 | 705.5 |
| Cl6 | 615.0 | 621.4 | 889.6 | 708.7 |
| Cl7 | 615.6 | 615.7 | 883.7 | 705.0 |
| Cl8 | 609.4 | 616.0 | 899.5 | 708.3 |
| Se1 | 1190.1 | 1471.2 | 1689.0 | 1450.1 |
| Se2 | 1200.6 | 1470.3 | 1659.7 | 1443.5 |
| Se3 | 1190.7 | 1472.7 | 1689.2 | 1450.9 |
| Se4 | 1199.9 | 1469.6 | 1658.0 | 1442.5 |
| Se5 | 1353.0 | 1478.5 | 1667.7 | 1499.7 |
| Se6 | 1347.7 | 1468.0 | 1619.1 | 1478.3 |
| Se7 | 1348.1 | 1468.2 | 1618.9 | 1478.4 |
| Se8 | 1353.0 | 1478.2 | 1668.0 | 1499.7 |

The coarser mesh makes the crystal repeat after at least 16 Å, with 12 k-points. On it r²SCAN-L's least direct gap is 3.03 eV. VASP's susceptibility, in 10⁻⁶ cm³ per mole of cells, and its tensors, in ppm, are:

```
Approximate magnetic susceptibility, vGv (10^-6 cm^3/mole)
     1       -286.459976         -0.098285         10.306862
     2         -0.052648       -304.025520          0.284251
     3         10.468487          0.307878       -333.447976

CSA tensor (J. Mason, Solid State Nucl. Magn. Reson. 2, 285 (1993))
  for chemical shielding  (including the isotropic core contribution)
  BDIR labels direction of applied magnetic field (i.e. B0)
  For BDIR==1, B0 along x-axis, etc.
  Induced field listed along cartesian directions for each BDIR
 ------------------------------------------------------------------------------------------
                 EXCLUDING G=0 CONTRIBUTION              INCLUDING G=0 CONTRIBUTION
 ------------------------------------------------------------------------------------------
  ion  BDIR            X           Y           Z                X           Y           Z
          (   iso_shield        span        skew ) (   iso_shield        span        skew )
 ------------------------------------------------------------------------------------------
    1     1     322.5848     71.1951    -45.2556         331.4837     71.1936    -45.5249
          2      18.3362    221.3068     -7.8169          18.3369    230.6494     -7.8275
          3     -28.8091      4.4082    243.0947         -29.0672      4.3986    253.2090
          (     262.3288    150.7004      0.5353 ) (     271.7807    150.6302      0.5275 )
    2     1     323.6019    -76.0599    -44.1642         332.5008    -76.0614    -44.4335
          2     -20.0182    221.5933      8.7338         -20.0176    230.9358      8.7233
          3     -23.0802     -6.2493    242.9917         -23.3383     -6.2589    253.1060
          (     262.7290    152.8597      0.5026 ) (     272.1809    152.7749      0.4938 )
    3     1     307.1820      0.3177     -0.1776         316.0809      0.3162     -0.4469
          2      -0.0326    305.7261     -0.2402          -0.0319    315.0687     -0.2507
          3      -0.3377      0.0037    305.1677          -0.5957     -0.0059    315.2819
          (     306.0253      2.1121      0.4244 ) (     315.4772      1.3833      0.8485 )
    4     1     307.4703      0.3421     -0.1719         316.3693      0.3406     -0.4412
          2      -0.0536    305.7922     -0.2735          -0.0529    315.1347     -0.2840
          3      -0.3280      0.0044    305.2473          -0.5860     -0.0052    315.3615
          (     306.1699      2.3169      0.4773 ) (     315.6218      1.5599      0.7974 )
    5     1     322.1415     71.1869    -45.2322         331.0404     71.1854    -45.5015
          2      18.2442    221.4052     -7.6338          18.2448    230.7477     -7.6443
          3     -28.8007      4.6609    242.9742         -29.0588      4.6513    253.0884
          (     262.1736    150.3596      0.5321 ) (     271.6255    150.2887      0.5242 )
    6     1     323.4515    -75.9957    -44.1590         332.3504    -75.9972    -44.4283
          2     -19.8151    221.6657      8.5672         -19.8144    231.0082      8.5567
          3     -23.2028     -6.3293    242.9454         -23.4608     -6.3390    253.0596
          (     262.6875    152.6256      0.5021 ) (     272.1394    152.5407      0.4933 )
    7     1     610.3880     -3.8988     15.0135         619.2869     -3.9004     14.7443
          2      -3.6603    606.8078     -5.9372          -3.6597    616.1503     -5.9478
          3      13.4815      0.3269    894.2179          13.2235      0.3173    904.3321
          (     703.8046    290.6492      0.9462 ) (     713.2565    291.5305      0.9473 )
    8     1     671.7514    101.7297    -45.8531         680.6503    101.7282    -46.1223
          2     100.2171    781.9385    -78.9289         100.2177    791.2810    -78.9394
          3     -43.1282    -80.9786    646.8831         -43.3863    -80.9882    656.9974
          (     700.1910    269.2414      0.9638 ) (     709.6429    268.8916      0.9688 )
    9     1     666.8883    -97.8726    -43.9712         675.7873    -97.8741    -44.2404
          2     -97.3207    786.5730     73.9913         -97.3200    795.9155     73.9808
          3     -45.3487     76.2476    646.5709         -45.6068     76.2380    656.6852
          (     700.0108    264.1625      0.9672 ) (     709.4627    264.5306      0.9612 )
   10     1     867.5675      3.5392     74.9251         876.4664      3.5377     74.6558
          2       1.8027    610.0226     -2.0800           1.8034    619.3651     -2.0906
          3      73.9358     -2.4927    636.1160          73.6777     -2.5023    646.2303
          (     704.5687    280.9508      0.9483 ) (     714.0206    280.3130      0.9445 )
   11     1     666.2388    -97.5740    -43.7017         675.1378    -97.5755    -43.9709
          2     -96.8751    786.7628     74.0935         -96.8745    796.1054     74.0829
          3     -45.0455     76.2017    646.7184         -45.3036     76.1921    656.8327
          (     699.9067    263.7863      0.9674 ) (     709.3586    264.1790      0.9610 )
   12     1     867.3172      3.7001     74.9828         876.2161      3.6985     74.7136
          2       1.8851    609.8203     -1.9115           1.8857    619.1628     -1.9220
          3      73.9430     -2.3040    636.0594          73.6850     -2.3136    646.1736
          (     704.3990    280.8080      0.9494 ) (     713.8509    280.1813      0.9454 )
   13     1     672.0158    101.4934    -45.8500         680.9147    101.4918    -46.1192
          2     100.1751    782.4104    -78.6973         100.1757    791.7529    -78.7079
          3     -43.1544    -80.5994    647.0609         -43.4124    -80.6090    657.1751
          (     700.4957    268.7458      0.9667 ) (     709.9476    268.3825      0.9719 )
   14     1     610.2248     -3.8737     15.0734         619.1237     -3.8753     14.8041
          2      -3.6506    606.5553     -6.5339          -3.6499    615.8978     -6.5444
          3      13.5136     -0.1735    894.3814          13.2555     -0.1832    904.4956
          (     703.7205    291.0213      0.9465 ) (     713.1724    291.8999      0.9477 )
   15     1    1244.4067   -127.5585    -23.2829        1253.3056   -127.5600    -23.5521
          2    -131.3401   1646.1654    -46.0300        -131.3395   1655.5079    -46.0406
          3      10.9583    -65.3040   1498.0199          10.7002    -65.3137   1508.1342
          (    1462.8640    493.0089     -0.1421 ) (    1472.3159    493.4356     -0.1460 )
   16     1    1258.2782    140.1538    -24.0385        1267.1772    140.1522    -24.3078
          2     135.9887   1608.6135     40.2560         135.9894   1617.9560     40.2454
          3      19.2427     60.4675   1490.2206          18.9847     60.4579   1500.3348
          (    1452.3708    459.6732     -0.1750 ) (    1461.8227    460.0570     -0.1792 )
   17     1    1245.4553   -128.3977    -24.2063        1254.3543   -128.3992    -24.4756
          2    -131.1530   1646.0965    -46.6456        -131.1523   1655.4390    -46.6561
          3      10.7674    -65.0089   1499.2476          10.5094    -65.0185   1509.3618
          (    1463.5998    492.5732     -0.1455 ) (    1473.0517    493.0002     -0.1494 )
   18     1    1257.9341    140.9987    -24.4390        1266.8331    140.9971    -24.7082
          2     135.7381   1606.6487     39.8934         135.7388   1615.9912     39.8829
          3      19.5559     60.2498   1489.1903          19.2978     60.2402   1499.3046
          (    1451.2577    458.6554     -0.1767 ) (    1460.7096    459.0380     -0.1810 )
   19     1    1684.3495    -10.2190      6.1250        1693.2485    -10.2205      5.8558
          2      90.9776   1434.0335     69.7106          90.9783   1443.3761     69.7000
          3      69.1660     35.2045   1459.7534          68.9080     35.1949   1469.8676
          (    1526.0455    306.9547      0.3917 ) (    1535.4974    306.1939      0.3885 )
   20     1    1622.5855      8.4868     -5.8325        1631.4845      8.4853     -6.1017
          2     -98.9110   1431.7001    -63.7703         -98.9104   1441.0426    -63.7808
          3      52.1850    -35.5907   1450.1385          51.9270    -35.6004   1460.2527
          (    1501.4747    250.4636      0.2941 ) (    1510.9266    249.7622      0.2896 )
   21     1    1622.1949      7.8963     -6.8152        1631.0938      7.8947     -7.0844
          2     -99.2145   1431.5904    -63.6389         -99.2139   1440.9329    -63.6494
          3      51.5241    -35.6133   1450.4556          51.2660    -35.6230   1460.5698
          (    1501.4136    250.1080      0.2901 ) (    1510.8655    249.4118      0.2855 )
   22     1    1684.5477     -9.6903      5.4268        1693.4466     -9.6919      5.1575
          2      90.2379   1432.4935     69.9619          90.2386   1441.8361     69.9514
          3      69.1410     35.2423   1460.4638          68.8830     35.2326   1470.5781
          (    1525.8350    307.8284      0.3861 ) (    1535.2869    307.0759      0.3829 )
```

The susceptibility's mean is -308.0. For a cell of 609.8 Å³ that is -0.839×10⁻⁶ by volume, so the sample's own field adds −(8π/3) × (-0.839) = 7.03 ppm. Atom 1's tensor without that term has the diagonal 322.58, 221.31, 243.09, whose mean is 262.33. With the term, and averaged over like atoms, Si1 has 269.35 ppm. Like atoms differ by at most 0.00 ppm before they are averaged.

| Site | σ₁₁ | σ₂₂ | σ₃₃ | Isotropic |
| --- | --- | --- | --- | --- |
| Si1 | 207.3 | 242.8 | 357.9 | 269.4 |
| Si2 | 206.0 | 244.5 | 358.7 | 269.8 |
| Si3 | 312.5 | 312.7 | 314.0 | 313.1 |
| Si4 | 312.6 | 312.8 | 314.2 | 313.2 |
| Si5 | 207.2 | 242.9 | 357.5 | 269.2 |
| Si6 | 206.0 | 244.6 | 358.6 | 269.7 |
| Cl1 | 611.1 | 618.8 | 902.5 | 710.8 |
| Cl2 | 616.2 | 620.4 | 885.1 | 707.2 |
| Cl3 | 617.2 | 622.2 | 881.7 | 707.0 |
| Cl4 | 615.6 | 623.3 | 895.9 | 711.6 |
| Cl5 | 617.2 | 622.3 | 881.3 | 706.9 |
| Cl6 | 615.5 | 623.1 | 895.7 | 711.4 |
| Cl7 | 616.8 | 620.6 | 885.2 | 707.5 |
| Cl8 | 610.9 | 618.6 | 902.7 | 710.7 |
| Se1 | 1211.2 | 1493.8 | 1704.6 | 1469.9 |
| Se2 | 1215.7 | 1486.8 | 1675.7 | 1459.4 |
| Se3 | 1211.9 | 1495.1 | 1704.9 | 1470.6 |
| Se4 | 1215.0 | 1485.9 | 1674.0 | 1458.3 |
| Se5 | 1399.8 | 1493.4 | 1706.1 | 1533.1 |
| Se6 | 1395.7 | 1484.3 | 1645.5 | 1508.5 |
| Se7 | 1395.6 | 1484.7 | 1645.1 | 1508.4 |
| Se8 | 1398.9 | 1493.6 | 1706.1 | 1532.9 |

| Site | Atoms | Isotropic shielding (ppm) | Span (ppm) | Skew |
| --- | --- | --- | --- | --- |
| Si1 | 1 | 267.0 ± 2.3 | 152.1 ± 1.4 | +0.56 |
| Si2 | 1 | 267.4 ± 2.3 | 154.0 ± 1.3 | +0.54 |
| Si3 | 1 | 312.6 ± 0.5 | 2.7 ± 1.3 | -0.15 |
| Si4 | 1 | 312.7 ± 0.5 | 2.9 ± 1.3 | -0.08 |
| Si5 | 1 | 266.8 ± 2.4 | 151.8 ± 1.5 | +0.56 |
| Si6 | 1 | 267.4 ± 2.3 | 153.8 ± 1.3 | +0.53 |
| Cl1 | 1 | 708.4 ± 2.4 | 289.8 ± 1.6 | +0.95 |
| Cl2 | 1 | 704.8 ± 2.4 | 268.6 ± 0.3 | +1.00 |
| Cl3 | 1 | 705.5 ± 1.5 | 266.5 ± 2.0 | +0.95 |
| Cl4 | 1 | 708.8 ± 2.8 | 274.9 ± 5.5 | +0.95 |
| Cl5 | 1 | 705.5 ± 1.5 | 266.1 ± 2.0 | +0.95 |
| Cl6 | 1 | 708.7 ± 2.7 | 274.6 ± 5.6 | +0.95 |
| Cl7 | 1 | 705.0 ± 2.5 | 268.1 ± 0.3 | +1.00 |
| Cl8 | 1 | 708.3 ± 2.4 | 290.1 ± 1.6 | +0.95 |
| Se1 | 1 | 1450.1 ± 19.8 | 499.0 ± 5.6 | -0.13 |
| Se2 | 1 | 1443.5 ± 15.9 | 459.1 ± 0.9 | -0.17 |
| Se3 | 1 | 1450.9 ± 19.7 | 498.6 ± 5.6 | -0.13 |
| Se4 | 1 | 1442.5 ± 15.8 | 458.0 ± 1.0 | -0.18 |
| Se5 | 1 | 1499.7 ± 33.3 | 314.8 ± 8.5 | +0.20 |
| Se6 | 1 | 1478.3 ± 30.2 | 271.4 ± 21.6 | +0.11 |
| Se7 | 1 | 1478.4 ± 30.1 | 270.9 ± 21.4 | +0.11 |
| Se8 | 1 | 1499.7 ± 33.1 | 315.0 ± 7.9 | +0.20 |

### SiSe2, a competing phase

Within 0.02 Å its space group is P21/c, and its cell of 12 atoms has these vectors in Å, which fix x, y and z: a₁ = (-1.4003, 0.0000, 5.9937); a₂ = (6.4623, 0.0000, 0.0000); a₃ = (0.0000, 8.2627, 0.0000). Each atom's number in VASP's tables for this cell (a supercell has its own), its site and its fractional coordinates are:

```
  1 Si1   0.61836 0.62289 0.36507
  2 Si1   0.88164 0.37711 0.86507
  3 Si1   0.38164 0.37711 0.63493
  4 Si1   0.11836 0.62289 0.13493
  5 Se1   0.51129 0.73608 0.60880
  6 Se1   0.98871 0.26392 0.10880
  7 Se1   0.48871 0.26392 0.39120
  8 Se1   0.01129 0.73608 0.89120
  9 Se2   0.49580 0.75611 0.13620
 10 Se2   0.00420 0.24389 0.63620
 11 Se2   0.50420 0.24389 0.86380
 12 Se2   0.99580 0.75611 0.36380
```

| Site | Atoms in the cell | Neighbours (within 1.2 times either atom's nearest, as they are or scaled by covalent radii, with no atom but hydrogen between; a cation among anions lists only those) |
| --- | --- | --- |
| Si1 | 4 | 4 Se at 2.28–2.29 Å |
| Se1 | 4 | 2 Si at 2.29 Å |
| Se2 | 4 | 2 Si at 2.28–2.29 Å |

The main mesh makes the crystal repeat after at least 32.3 Å, with 120 k-points. On it r²SCAN-L's least direct gap is 2.60 eV. VASP's susceptibility, in 10⁻⁶ cm³ per mole of cells, and its tensors, in ppm, are:

```
Approximate magnetic susceptibility, vGv (10^-6 cm^3/mole)
     1       -147.281208          0.000000         -2.410491
     2          0.000000       -149.377478          0.000000
     3         -2.280812          0.000000       -139.716550

CSA tensor (J. Mason, Solid State Nucl. Magn. Reson. 2, 285 (1993))
  for chemical shielding  (including the isotropic core contribution)
  BDIR labels direction of applied magnetic field (i.e. B0)
  For BDIR==1, B0 along x-axis, etc.
  Induced field listed along cartesian directions for each BDIR
 ------------------------------------------------------------------------------------------
                 EXCLUDING G=0 CONTRIBUTION              INCLUDING G=0 CONTRIBUTION
 ------------------------------------------------------------------------------------------
  ion  BDIR            X           Y           Z                X           Y           Z
          (   iso_shield        span        skew ) (   iso_shield        span        skew )
 ------------------------------------------------------------------------------------------
    1     1     261.8673    -14.7686    -52.0752         271.2957    -14.7686    -51.9566
          2     -14.1345    221.1598     15.1615         -14.1345    230.6452     15.1615
          3     -64.6867     75.8418    297.9375         -64.6084     75.8418    306.9512
          (     260.3215    159.8690      0.6027 ) (     269.6307    159.5872      0.6011 )
    2     1     261.8673     14.7686    -52.0752         271.2957     14.7686    -51.9566
          2      14.1345    221.1598    -15.1615          14.1345    230.6452    -15.1615
          3     -64.6867    -75.8418    297.9375         -64.6084    -75.8418    306.9512
          (     260.3215    159.8690      0.6027 ) (     269.6307    159.5872      0.6011 )
    3     1     261.8673    -14.7686    -52.0752         271.2957    -14.7686    -51.9566
          2     -14.1345    221.1598     15.1615         -14.1345    230.6452     15.1615
          3     -64.6867     75.8418    297.9375         -64.6084     75.8418    306.9512
          (     260.3215    159.8690      0.6027 ) (     269.6307    159.5872      0.6011 )
    4     1     261.8673     14.7686    -52.0752         271.2957     14.7686    -51.9566
          2      14.1345    221.1598    -15.1615          14.1345    230.6452    -15.1615
          3     -64.6867    -75.8418    297.9375         -64.6084    -75.8418    306.9512
          (     260.3215    159.8690      0.6027 ) (     269.6307    159.5872      0.6011 )
    5     1    1425.5845     28.4431     68.0580        1435.0130     28.4431     68.1766
          2      16.3661   1561.3612   -147.8020          16.3661   1570.8466   -147.8020
          3      63.7519   -125.7768   1185.3467          63.8301   -125.7768   1194.3603
          (    1390.7641    481.1165     -0.3175 ) (    1400.0733    481.5202     -0.3181 )
    6     1    1425.5845    -28.4431     68.0580        1435.0130    -28.4431     68.1766
          2     -16.3661   1561.3612    147.8020         -16.3661   1570.8466    147.8020
          3      63.7519    125.7768   1185.3467          63.8301    125.7768   1194.3603
          (    1390.7641    481.1165     -0.3175 ) (    1400.0733    481.5202     -0.3181 )
    7     1    1425.5845     28.4431     68.0580        1435.0130     28.4431     68.1766
          2      16.3661   1561.3612   -147.8020          16.3661   1570.8466   -147.8020
          3      63.7519   -125.7768   1185.3467          63.8301   -125.7768   1194.3603
          (    1390.7641    481.1165     -0.3175 ) (    1400.0733    481.5202     -0.3181 )
    8     1    1425.5845    -28.4431     68.0580        1435.0130    -28.4431     68.1766
          2     -16.3661   1561.3612    147.8020         -16.3661   1570.8466    147.8020
          3      63.7519    125.7768   1185.3467          63.8301    125.7768   1194.3603
          (    1390.7641    481.1165     -0.3175 ) (    1400.0733    481.5202     -0.3181 )
    9     1    1400.0726     36.1261    -13.3435        1409.5011     36.1261    -13.2249
          2      18.7994   1413.6232    123.6226          18.7994   1423.1087    123.6226
          3     -93.8869      8.1458   1572.2141         -93.8087      8.1458   1581.2277
          (    1461.9700    257.1776      0.3287 ) (    1471.2791    256.7634      0.3277 )
   10     1    1400.0726    -36.1261    -13.3435        1409.5011    -36.1261    -13.2249
          2     -18.7994   1413.6232   -123.6226         -18.7994   1423.1087   -123.6226
          3     -93.8869     -8.1458   1572.2141         -93.8087     -8.1458   1581.2277
          (    1461.9700    257.1776      0.3287 ) (    1471.2791    256.7634      0.3277 )
   11     1    1400.0726     36.1261    -13.3435        1409.5011     36.1261    -13.2249
          2      18.7994   1413.6232    123.6226          18.7994   1423.1087    123.6226
          3     -93.8869      8.1458   1572.2141         -93.8087      8.1458   1581.2277
          (    1461.9700    257.1776      0.3287 ) (    1471.2791    256.7634      0.3277 )
   12     1    1400.0726    -36.1261    -13.3435        1409.5011    -36.1261    -13.2249
          2     -18.7994   1413.6232   -123.6226         -18.7994   1423.1087   -123.6226
          3     -93.8869     -8.1458   1572.2141         -93.8087     -8.1458   1581.2277
          (    1461.9700    257.1776      0.3287 ) (    1471.2791    256.7634      0.3277 )
```

The susceptibility's mean is -145.5. For a cell of 320.0 Å³ that is -0.755×10⁻⁶ by volume, so the sample's own field adds −(8π/3) × (-0.755) = 6.32 ppm. Atom 1's tensor without that term has the diagonal 261.87, 221.16, 297.94, whose mean is 260.32. With the term, and averaged over like atoms, Si1 has 266.64 ppm. Like atoms differ by at most 0.00 ppm before they are averaged.

| Site | σ₁₁ | σ₂₂ | σ₃₃ | Isotropic |
| --- | --- | --- | --- | --- |
| Si1 | 202.8 | 234.6 | 362.4 | 266.6 |
| Se1 | 1130.8 | 1448.1 | 1612.3 | 1397.1 |
| Se2 | 1353.9 | 1440.2 | 1610.7 | 1468.3 |

The coarser mesh makes the crystal repeat after at least 24.6 Å, with 48 k-points. On it r²SCAN-L's least direct gap is 2.67 eV. VASP's susceptibility, in 10⁻⁶ cm³ per mole of cells, and its tensors, in ppm, are:

```
Approximate magnetic susceptibility, vGv (10^-6 cm^3/mole)
     1       -148.427167          0.000000         -3.116261
     2          0.000000       -154.195480          0.000000
     3         -2.772341          0.000000       -139.402874

CSA tensor (J. Mason, Solid State Nucl. Magn. Reson. 2, 285 (1993))
  for chemical shielding  (including the isotropic core contribution)
  BDIR labels direction of applied magnetic field (i.e. B0)
  For BDIR==1, B0 along x-axis, etc.
  Induced field listed along cartesian directions for each BDIR
 ------------------------------------------------------------------------------------------
                 EXCLUDING G=0 CONTRIBUTION              INCLUDING G=0 CONTRIBUTION
 ------------------------------------------------------------------------------------------
  ion  BDIR            X           Y           Z                X           Y           Z
          (   iso_shield        span        skew ) (   iso_shield        span        skew )
 ------------------------------------------------------------------------------------------
    1     1     262.8271    -14.9796    -52.2862         272.2580    -14.9796    -52.1306
          2     -14.2382    221.4213     15.1774         -14.2382    231.1055     15.1774
          3     -64.4472     75.8749    298.3057         -64.3366     75.8749    307.2636
          (     260.8514    160.0426      0.6006 ) (     270.2090    159.5968      0.5994 )
    2     1     262.8271     14.9796    -52.2862         272.2580     14.9796    -52.1306
          2      14.2382    221.4213    -15.1774          14.2382    231.1055    -15.1774
          3     -64.4472    -75.8749    298.3057         -64.3366    -75.8749    307.2636
          (     260.8514    160.0426      0.6006 ) (     270.2090    159.5968      0.5994 )
    3     1     262.8271    -14.9796    -52.2862         272.2580    -14.9796    -52.1306
          2     -14.2382    221.4213     15.1774         -14.2382    231.1055     15.1774
          3     -64.4472     75.8749    298.3057         -64.3366     75.8749    307.2636
          (     260.8514    160.0426      0.6006 ) (     270.2090    159.5968      0.5994 )
    4     1     262.8271     14.9796    -52.2862         272.2580     14.9796    -52.1306
          2      14.2382    221.4213    -15.1774          14.2382    231.1055    -15.1774
          3     -64.4472    -75.8749    298.3057         -64.3366    -75.8749    307.2636
          (     260.8514    160.0426      0.6006 ) (     270.2090    159.5968      0.5994 )
    5     1    1437.7416     27.7932     71.5691        1447.1725     27.7932     71.7247
          2      18.2184   1563.4458   -148.0828          18.2184   1573.1299   -148.0828
          3      67.0497   -128.3417   1192.3994          67.1603   -128.3417   1201.3573
          (    1397.8623    479.9837     -0.3573 ) (    1407.2199    480.6017     -0.3575 )
    6     1    1437.7416    -27.7932     71.5691        1447.1725    -27.7932     71.7247
          2     -18.2184   1563.4458    148.0828         -18.2184   1573.1299    148.0828
          3      67.0497    128.3417   1192.3994          67.1603    128.3417   1201.3573
          (    1397.8623    479.9837     -0.3573 ) (    1407.2199    480.6017     -0.3575 )
    7     1    1437.7416     27.7932     71.5691        1447.1725     27.7932     71.7247
          2      18.2184   1563.4458   -148.0828          18.2184   1573.1299   -148.0828
          3      67.0497   -128.3417   1192.3994          67.1603   -128.3417   1201.3573
          (    1397.8623    479.9837     -0.3573 ) (    1407.2199    480.6017     -0.3575 )
    8     1    1437.7416    -27.7932     71.5691        1447.1725    -27.7932     71.7247
          2     -18.2184   1563.4458    148.0828         -18.2184   1573.1299    148.0828
          3      67.0497    128.3417   1192.3994          67.1603    128.3417   1201.3573
          (    1397.8623    479.9837     -0.3573 ) (    1407.2199    480.6017     -0.3575 )
    9     1    1417.1895     30.6923     -9.0912        1426.6204     30.6923     -8.9356
          2      19.2771   1414.9637    123.7059          19.2771   1424.6479    123.7059
          3     -87.6332      7.6573   1579.8929         -87.5225      7.6573   1588.8508
          (    1470.6820    249.3894      0.3609 ) (    1480.0397    248.8203      0.3596 )
   10     1    1417.1895    -30.6923     -9.0912        1426.6204    -30.6923     -8.9356
          2     -19.2771   1414.9637   -123.7059         -19.2771   1424.6479   -123.7059
          3     -87.6332     -7.6573   1579.8929         -87.5225     -7.6573   1588.8508
          (    1470.6820    249.3894      0.3609 ) (    1480.0397    248.8203      0.3596 )
   11     1    1417.1895     30.6923     -9.0912        1426.6204     30.6923     -8.9356
          2      19.2771   1414.9637    123.7059          19.2771   1424.6479    123.7059
          3     -87.6332      7.6573   1579.8929         -87.5225      7.6573   1588.8508
          (    1470.6820    249.3894      0.3609 ) (    1480.0397    248.8203      0.3596 )
   12     1    1417.1895    -30.6923     -9.0912        1426.6204    -30.6923     -8.9356
          2     -19.2771   1414.9637   -123.7059         -19.2771   1424.6479   -123.7059
          3     -87.6332     -7.6573   1579.8929         -87.5225     -7.6573   1588.8508
          (    1470.6820    249.3894      0.3609 ) (    1480.0397    248.8203      0.3596 )
```

The susceptibility's mean is -147.3. For a cell of 320.0 Å³ that is -0.764×10⁻⁶ by volume, so the sample's own field adds −(8π/3) × (-0.764) = 6.40 ppm. Atom 1's tensor without that term has the diagonal 262.83, 221.42, 298.31, whose mean is 260.85. With the term, and averaged over like atoms, Si1 has 267.26 ppm. Like atoms differ by at most 0.00 ppm before they are averaged.

| Site | σ₁₁ | σ₂₂ | σ₃₃ | Isotropic |
| --- | --- | --- | --- | --- |
| Si1 | 203.4 | 235.3 | 363.0 | 267.3 |
| Se1 | 1135.4 | 1461.5 | 1615.9 | 1404.3 |
| Se2 | 1367.6 | 1447.2 | 1616.5 | 1477.1 |

| Site | Atoms | Isotropic shielding (ppm) | Span (ppm) | Skew |
| --- | --- | --- | --- | --- |
| Si1 | 4 | 266.6 ± 0.6 | 159.6 ± <0.1 | +0.60 |
| Se1 | 4 | 1397.1 ± 7.2 | 481.5 ± 0.9 | -0.32 |
| Se2 | 4 | 1468.3 ± 8.8 | 256.8 ± 7.9 | +0.33 |

### SiCl4, a competing phase

Within 0.02 Å its space group is Pa-3, and its cell of 40 atoms has these vectors in Å, which fix x, y and z: a₁ = (10.2911, 0.0000, 0.0000); a₂ = (0.0000, 10.2911, 0.0000); a₃ = (0.0000, 0.0000, 10.2911). Each atom's number in VASP's tables for this cell (a supercell has its own), its site and its fractional coordinates are:

```
  1 Si1   0.86942 0.13058 0.63058
  2 Si1   0.63058 0.63058 0.63058
  3 Si1   0.36942 0.36942 0.36942
  4 Si1   0.63058 0.86942 0.13058
  5 Si1   0.13058 0.63058 0.86942
  6 Si1   0.36942 0.13058 0.86942
  7 Si1   0.86942 0.36942 0.13058
  8 Si1   0.13058 0.86942 0.36942
  9 Cl1   0.75612 0.25612 0.24388
 10 Cl2   0.24413 0.97795 0.48753
 11 Cl2   0.01247 0.74413 0.97795
 12 Cl2   0.25587 0.47795 0.48753
 13 Cl2   0.52205 0.51247 0.74413
 14 Cl1   0.24388 0.74388 0.75612
 15 Cl1   0.24388 0.75612 0.25612
 16 Cl2   0.01247 0.75587 0.47795
 17 Cl2   0.52205 0.98753 0.24413
 18 Cl2   0.97795 0.01247 0.74413
 19 Cl2   0.02205 0.98753 0.25587
 20 Cl2   0.47795 0.01247 0.75587
 21 Cl2   0.48753 0.24413 0.97795
 22 Cl2   0.75587 0.47795 0.01247
 23 Cl2   0.02205 0.51247 0.75587
 24 Cl2   0.74413 0.97795 0.01247
 25 Cl1   0.74388 0.74388 0.74388
 26 Cl1   0.74388 0.75612 0.24388
 27 Cl2   0.51247 0.75587 0.02205
 28 Cl2   0.25587 0.02205 0.98753
 29 Cl2   0.47795 0.48753 0.25587
 30 Cl2   0.51247 0.74413 0.52205
 31 Cl2   0.24413 0.52205 0.98753
 32 Cl2   0.74413 0.52205 0.51247
 33 Cl2   0.97795 0.48753 0.24413
 34 Cl1   0.25612 0.24388 0.75612
 35 Cl2   0.98753 0.25587 0.02205
 36 Cl1   0.75612 0.24388 0.74388
 37 Cl1   0.25612 0.25612 0.25612
 38 Cl2   0.48753 0.25587 0.47795
 39 Cl2   0.75587 0.02205 0.51247
 40 Cl2   0.98753 0.24413 0.52205
```

| Site | Atoms in the cell | Neighbours (within 1.2 times either atom's nearest, as they are or scaled by covalent radii, with no atom but hydrogen between; a cation among anions lists only those) |
| --- | --- | --- |
| Si1 | 8 | 4 Cl at 2.02 Å |
| Cl1 | 8 | 1 Si at 2.02 Å |
| Cl2 | 24 | 1 Si at 2.02 Å |

The main mesh makes the crystal repeat after at least 30.9 Å, with 27 k-points. On it r²SCAN-L's least direct gap is 6.08 eV. VASP's susceptibility, in 10⁻⁶ cm³ per mole of cells, and its tensors, in ppm, are:

```
Approximate magnetic susceptibility, vGv (10^-6 cm^3/mole)
     1       -588.646572          0.000000          0.000000
     2          0.000000       -588.646572          0.000000
     3         -0.000000         -0.000000       -588.646572

CSA tensor (J. Mason, Solid State Nucl. Magn. Reson. 2, 285 (1993))
  for chemical shielding  (including the isotropic core contribution)
  BDIR labels direction of applied magnetic field (i.e. B0)
  For BDIR==1, B0 along x-axis, etc.
  Induced field listed along cartesian directions for each BDIR
 ------------------------------------------------------------------------------------------
                 EXCLUDING G=0 CONTRIBUTION              INCLUDING G=0 CONTRIBUTION
 ------------------------------------------------------------------------------------------
  ion  BDIR            X           Y           Z                X           Y           Z
          (   iso_shield        span        skew ) (   iso_shield        span        skew )
 ------------------------------------------------------------------------------------------
    1     1     303.8417     -0.4666     -0.6896         313.2537     -0.4666     -0.6896
          2      -0.6896    303.8417      0.4666          -0.6896    313.2537      0.4666
          3      -0.4666      0.6896    303.8417          -0.4666      0.6896    313.2537
          (     303.8417      1.7344      1.0000 ) (     313.2537      1.7344      1.0000 )
    2     1     303.8417      0.4666      0.6896         313.2537      0.4666      0.6896
          2       0.6896    303.8417      0.4666           0.6896    313.2537      0.4666
          3       0.4666      0.6896    303.8417           0.4666      0.6896    313.2537
          (     303.8417      1.7344      1.0000 ) (     313.2537      1.7344      1.0000 )
    3     1     303.8417      0.4666      0.6896         313.2537      0.4666      0.6896
          2       0.6896    303.8417      0.4666           0.6896    313.2537      0.4666
          3       0.4666      0.6896    303.8417           0.4666      0.6896    313.2537
          (     303.8417      1.7344      1.0000 ) (     313.2537      1.7344      1.0000 )
    4     1     303.8417     -0.4666      0.6896         313.2537     -0.4666      0.6896
          2      -0.6896    303.8417     -0.4666          -0.6896    313.2537     -0.4666
          3       0.4666     -0.6896    303.8417           0.4666     -0.6896    313.2537
          (     303.8417      1.7344      1.0000 ) (     313.2537      1.7344      1.0000 )
    5     1     303.8417      0.4666     -0.6896         313.2537      0.4666     -0.6896
          2       0.6896    303.8417     -0.4666           0.6896    313.2537     -0.4666
          3      -0.4666     -0.6896    303.8417          -0.4666     -0.6896    313.2537
          (     303.8417      1.7344      1.0000 ) (     313.2537      1.7344      1.0000 )
    6     1     303.8417     -0.4666      0.6896         313.2537     -0.4666      0.6896
          2      -0.6896    303.8417     -0.4666          -0.6896    313.2537     -0.4666
          3       0.4666     -0.6896    303.8417           0.4666     -0.6896    313.2537
          (     303.8417      1.7344      1.0000 ) (     313.2537      1.7344      1.0000 )
    7     1     303.8417      0.4666     -0.6896         313.2537      0.4666     -0.6896
          2       0.6896    303.8417     -0.4666           0.6896    313.2537     -0.4666
          3      -0.4666     -0.6896    303.8417          -0.4666     -0.6896    313.2537
          (     303.8417      1.7344      1.0000 ) (     313.2537      1.7344      1.0000 )
    8     1     303.8417     -0.4666     -0.6896         313.2537     -0.4666     -0.6896
          2      -0.6896    303.8417      0.4666          -0.6896    313.2537      0.4666
          3      -0.4666      0.6896    303.8417          -0.4666      0.6896    313.2537
          (     303.8417      1.7344      1.0000 ) (     313.2537      1.7344      1.0000 )
    9     1     700.9032     88.9739    -89.9530         710.3152     88.9739    -89.9530
          2      89.9530    700.9032    -88.9739          89.9530    710.3152    -88.9739
          3     -88.9739    -89.9530    700.9032         -88.9739    -89.9530    710.3152
          (     700.9032    268.3904      1.0000 ) (     710.3152    268.3904      1.0000 )
   10     1     704.6383     82.3170     93.5570         714.0502     82.3170     93.5570
          2      81.8837    694.7025     89.5990          81.8837    704.1145     89.5990
          3      94.3327     88.6348    710.9111          94.3327     88.6348    720.3231
          (     703.4173    268.5654      0.9603 ) (     712.8293    268.5654      0.9603 )
   11     1     710.9111    -94.3327    -88.6348         720.3231    -94.3327    -88.6348
          2     -93.5570    704.6383     82.3170         -93.5570    714.0502     82.3170
          3     -89.5990     81.8837    694.7025         -89.5990     81.8837    704.1145
          (     703.4173    268.5654      0.9603 ) (     712.8293    268.5654      0.9603 )
   12     1     704.6383    -82.3170    -93.5570         714.0502    -82.3170    -93.5570
          2     -81.8837    694.7025     89.5990         -81.8837    704.1145     89.5990
          3     -94.3327     88.6348    710.9111         -94.3327     88.6348    720.3231
          (     703.4173    268.5654      0.9603 ) (     712.8293    268.5654      0.9603 )
   13     1     694.7025     89.5990    -81.8837         704.1145     89.5990    -81.8837
          2      88.6348    710.9111    -94.3327          88.6348    720.3231    -94.3327
          3     -82.3170    -93.5570    704.6383         -82.3170    -93.5570    714.0502
          (     703.4173    268.5654      0.9603 ) (     712.8293    268.5654      0.9603 )
   14     1     700.9032     88.9739    -89.9530         710.3152     88.9739    -89.9530
          2      89.9530    700.9032    -88.9739          89.9530    710.3152    -88.9739
          3     -88.9739    -89.9530    700.9032         -88.9739    -89.9530    710.3152
          (     700.9032    268.3904      1.0000 ) (     710.3152    268.3904      1.0000 )
   15     1     700.9032    -88.9739    -89.9530         710.3152    -88.9739    -89.9530
          2     -89.9530    700.9032     88.9739         -89.9530    710.3152     88.9739
          3     -88.9739     89.9530    700.9032         -88.9739     89.9530    710.3152
          (     700.9032    268.3904      1.0000 ) (     710.3152    268.3904      1.0000 )
   16     1     710.9111     94.3327    -88.6348         720.3231     94.3327    -88.6348
          2      93.5570    704.6383    -82.3170          93.5570    714.0502    -82.3170
          3     -89.5990    -81.8837    694.7025         -89.5990    -81.8837    704.1145
          (     703.4173    268.5654      0.9603 ) (     712.8293    268.5654      0.9603 )
   17     1     694.7025    -89.5990    -81.8837         704.1145    -89.5990    -81.8837
          2     -88.6348    710.9111     94.3327         -88.6348    720.3231     94.3327
          3     -82.3170     93.5570    704.6383         -82.3170     93.5570    714.0502
          (     703.4173    268.5654      0.9603 ) (     712.8293    268.5654      0.9603 )
   18     1     694.7025    -89.5990     81.8837         704.1145    -89.5990     81.8837
          2     -88.6348    710.9111    -94.3327         -88.6348    720.3231    -94.3327
          3      82.3170    -93.5570    704.6383          82.3170    -93.5570    714.0502
          (     703.4173    268.5654      0.9603 ) (     712.8293    268.5654      0.9603 )
   19     1     694.7025    -89.5990     81.8837         704.1145    -89.5990     81.8837
          2     -88.6348    710.9111    -94.3327         -88.6348    720.3231    -94.3327
          3      82.3170    -93.5570    704.6383          82.3170    -93.5570    714.0502
          (     703.4173    268.5654      0.9603 ) (     712.8293    268.5654      0.9603 )
   20     1     694.7025    -89.5990    -81.8837         704.1145    -89.5990    -81.8837
          2     -88.6348    710.9111     94.3327         -88.6348    720.3231     94.3327
          3     -82.3170     93.5570    704.6383         -82.3170     93.5570    714.0502
          (     703.4173    268.5654      0.9603 ) (     712.8293    268.5654      0.9603 )
   21     1     710.9111     94.3327     88.6348         720.3231     94.3327     88.6348
          2      93.5570    704.6383     82.3170          93.5570    714.0502     82.3170
          3      89.5990     81.8837    694.7025          89.5990     81.8837    704.1145
          (     703.4173    268.5654      0.9603 ) (     712.8293    268.5654      0.9603 )
   22     1     704.6383    -82.3170     93.5570         714.0502    -82.3170     93.5570
          2     -81.8837    694.7025    -89.5990         -81.8837    704.1145    -89.5990
          3      94.3327    -88.6348    710.9111          94.3327    -88.6348    720.3231
          (     703.4173    268.5654      0.9603 ) (     712.8293    268.5654      0.9603 )
   23     1     694.7025     89.5990     81.8837         704.1145     89.5990     81.8837
          2      88.6348    710.9111     94.3327          88.6348    720.3231     94.3327
          3      82.3170     93.5570    704.6383          82.3170     93.5570    714.0502
          (     703.4173    268.5654      0.9603 ) (     712.8293    268.5654      0.9603 )
   24     1     704.6383     82.3170    -93.5570         714.0502     82.3170    -93.5570
          2      81.8837    694.7025    -89.5990          81.8837    704.1145    -89.5990
          3     -94.3327    -88.6348    710.9111         -94.3327    -88.6348    720.3231
          (     703.4173    268.5654      0.9603 ) (     712.8293    268.5654      0.9603 )
   25     1     700.9032     88.9739     89.9530         710.3152     88.9739     89.9530
          2      89.9530    700.9032     88.9739          89.9530    710.3152     88.9739
          3      88.9739     89.9530    700.9032          88.9739     89.9530    710.3152
          (     700.9032    268.3904      1.0000 ) (     710.3152    268.3904      1.0000 )
   26     1     700.9032    -88.9739     89.9530         710.3152    -88.9739     89.9530
          2     -89.9530    700.9032    -88.9739         -89.9530    710.3152    -88.9739
          3      88.9739    -89.9530    700.9032          88.9739    -89.9530    710.3152
          (     700.9032    268.3904      1.0000 ) (     710.3152    268.3904      1.0000 )
   27     1     710.9111     94.3327     88.6348         720.3231     94.3327     88.6348
          2      93.5570    704.6383     82.3170          93.5570    714.0502     82.3170
          3      89.5990     81.8837    694.7025          89.5990     81.8837    704.1145
          (     703.4173    268.5654      0.9603 ) (     712.8293    268.5654      0.9603 )
   28     1     704.6383     82.3170    -93.5570         714.0502     82.3170    -93.5570
          2      81.8837    694.7025    -89.5990          81.8837    704.1145    -89.5990
          3     -94.3327    -88.6348    710.9111         -94.3327    -88.6348    720.3231
          (     703.4173    268.5654      0.9603 ) (     712.8293    268.5654      0.9603 )
   29     1     694.7025     89.5990    -81.8837         704.1145     89.5990    -81.8837
          2      88.6348    710.9111    -94.3327          88.6348    720.3231    -94.3327
          3     -82.3170    -93.5570    704.6383         -82.3170    -93.5570    714.0502
          (     703.4173    268.5654      0.9603 ) (     712.8293    268.5654      0.9603 )
   30     1     710.9111    -94.3327     88.6348         720.3231    -94.3327     88.6348
          2     -93.5570    704.6383    -82.3170         -93.5570    714.0502    -82.3170
          3      89.5990    -81.8837    694.7025          89.5990    -81.8837    704.1145
          (     703.4173    268.5654      0.9603 ) (     712.8293    268.5654      0.9603 )
   31     1     704.6383    -82.3170     93.5570         714.0502    -82.3170     93.5570
          2     -81.8837    694.7025    -89.5990         -81.8837    704.1145    -89.5990
          3      94.3327    -88.6348    710.9111          94.3327    -88.6348    720.3231
          (     703.4173    268.5654      0.9603 ) (     712.8293    268.5654      0.9603 )
   32     1     704.6383    -82.3170    -93.5570         714.0502    -82.3170    -93.5570
          2     -81.8837    694.7025     89.5990         -81.8837    704.1145     89.5990
          3     -94.3327     88.6348    710.9111         -94.3327     88.6348    720.3231
          (     703.4173    268.5654      0.9603 ) (     712.8293    268.5654      0.9603 )
   33     1     694.7025     89.5990     81.8837         704.1145     89.5990     81.8837
          2      88.6348    710.9111     94.3327          88.6348    720.3231     94.3327
          3      82.3170     93.5570    704.6383          82.3170     93.5570    714.0502
          (     703.4173    268.5654      0.9603 ) (     712.8293    268.5654      0.9603 )
   34     1     700.9032    -88.9739     89.9530         710.3152    -88.9739     89.9530
          2     -89.9530    700.9032    -88.9739         -89.9530    710.3152    -88.9739
          3      88.9739    -89.9530    700.9032          88.9739    -89.9530    710.3152
          (     700.9032    268.3904      1.0000 ) (     710.3152    268.3904      1.0000 )
   35     1     710.9111    -94.3327    -88.6348         720.3231    -94.3327    -88.6348
          2     -93.5570    704.6383     82.3170         -93.5570    714.0502     82.3170
          3     -89.5990     81.8837    694.7025         -89.5990     81.8837    704.1145
          (     703.4173    268.5654      0.9603 ) (     712.8293    268.5654      0.9603 )
   36     1     700.9032    -88.9739    -89.9530         710.3152    -88.9739    -89.9530
          2     -89.9530    700.9032     88.9739         -89.9530    710.3152     88.9739
          3     -88.9739     89.9530    700.9032         -88.9739     89.9530    710.3152
          (     700.9032    268.3904      1.0000 ) (     710.3152    268.3904      1.0000 )
   37     1     700.9032     88.9739     89.9530         710.3152     88.9739     89.9530
          2      89.9530    700.9032     88.9739          89.9530    710.3152     88.9739
          3      88.9739     89.9530    700.9032          88.9739     89.9530    710.3152
          (     700.9032    268.3904      1.0000 ) (     710.3152    268.3904      1.0000 )
   38     1     710.9111    -94.3327     88.6348         720.3231    -94.3327     88.6348
          2     -93.5570    704.6383    -82.3170         -93.5570    714.0502    -82.3170
          3      89.5990    -81.8837    694.7025          89.5990    -81.8837    704.1145
          (     703.4173    268.5654      0.9603 ) (     712.8293    268.5654      0.9603 )
   39     1     704.6383     82.3170     93.5570         714.0502     82.3170     93.5570
          2      81.8837    694.7025     89.5990          81.8837    704.1145     89.5990
          3      94.3327     88.6348    710.9111          94.3327     88.6348    720.3231
          (     703.4173    268.5654      0.9603 ) (     712.8293    268.5654      0.9603 )
   40     1     710.9111     94.3327    -88.6348         720.3231     94.3327    -88.6348
          2      93.5570    704.6383    -82.3170          93.5570    714.0502    -82.3170
          3     -89.5990    -81.8837    694.7025         -89.5990    -81.8837    704.1145
          (     703.4173    268.5654      0.9603 ) (     712.8293    268.5654      0.9603 )
```

The susceptibility's mean is -588.6. For a cell of 1089.9 Å³ that is -0.897×10⁻⁶ by volume, so the sample's own field adds −(8π/3) × (-0.897) = 7.51 ppm. Atom 1's tensor without that term has the diagonal 303.84, 303.84, 303.84, whose mean is 303.84. With the term, and averaged over like atoms, Si1 has 311.36 ppm. Like atoms differ by at most 0.00 ppm before they are averaged.

| Site | σ₁₁ | σ₂₂ | σ₃₃ | Isotropic |
| --- | --- | --- | --- | --- |
| Si1 | 310.8 | 310.8 | 312.5 | 311.4 |
| Cl1 | 619.0 | 619.0 | 887.3 | 708.4 |
| Cl2 | 619.6 | 625.0 | 888.2 | 710.9 |

The coarser mesh makes the crystal repeat after at least 20.6 Å, with 8 k-points. On it r²SCAN-L's least direct gap is 6.22 eV. VASP's susceptibility, in 10⁻⁶ cm³ per mole of cells, and its tensors, in ppm, are:

```
Approximate magnetic susceptibility, vGv (10^-6 cm^3/mole)
     1       -588.058156         -0.000000          0.000000
     2          0.000000       -588.058156         -0.000000
     3          0.000000          0.000000       -588.058156

CSA tensor (J. Mason, Solid State Nucl. Magn. Reson. 2, 285 (1993))
  for chemical shielding  (including the isotropic core contribution)
  BDIR labels direction of applied magnetic field (i.e. B0)
  For BDIR==1, B0 along x-axis, etc.
  Induced field listed along cartesian directions for each BDIR
 ------------------------------------------------------------------------------------------
                 EXCLUDING G=0 CONTRIBUTION              INCLUDING G=0 CONTRIBUTION
 ------------------------------------------------------------------------------------------
  ion  BDIR            X           Y           Z                X           Y           Z
          (   iso_shield        span        skew ) (   iso_shield        span        skew )
 ------------------------------------------------------------------------------------------
    1     1     303.9133     -0.5108     -0.7336         313.3112     -0.5108     -0.7336
          2      -0.7336    303.9133      0.5108          -0.7336    313.3112      0.5108
          3      -0.5108      0.7336    303.9133          -0.5108      0.7336    313.3112
          (     303.9133      1.8666      1.0000 ) (     313.3112      1.8666      1.0000 )
    2     1     303.9133      0.5108      0.7336         313.3112      0.5108      0.7336
          2       0.7336    303.9133      0.5108           0.7336    313.3112      0.5108
          3       0.5108      0.7336    303.9133           0.5108      0.7336    313.3112
          (     303.9133      1.8666      1.0000 ) (     313.3112      1.8666      1.0000 )
    3     1     303.9133      0.5108      0.7336         313.3112      0.5108      0.7336
          2       0.7336    303.9133      0.5108           0.7336    313.3112      0.5108
          3       0.5108      0.7336    303.9133           0.5108      0.7336    313.3112
          (     303.9133      1.8666      1.0000 ) (     313.3112      1.8666      1.0000 )
    4     1     303.9133     -0.5108      0.7336         313.3112     -0.5108      0.7336
          2      -0.7336    303.9133     -0.5108          -0.7336    313.3112     -0.5108
          3       0.5108     -0.7336    303.9133           0.5108     -0.7336    313.3112
          (     303.9133      1.8666      1.0000 ) (     313.3112      1.8666      1.0000 )
    5     1     303.9133      0.5108     -0.7336         313.3112      0.5108     -0.7336
          2       0.7336    303.9133     -0.5108           0.7336    313.3112     -0.5108
          3      -0.5108     -0.7336    303.9133          -0.5108     -0.7336    313.3112
          (     303.9133      1.8666      1.0000 ) (     313.3112      1.8666      1.0000 )
    6     1     303.9133     -0.5108      0.7336         313.3112     -0.5108      0.7336
          2      -0.7336    303.9133     -0.5108          -0.7336    313.3112     -0.5108
          3       0.5108     -0.7336    303.9133           0.5108     -0.7336    313.3112
          (     303.9133      1.8666      1.0000 ) (     313.3112      1.8666      1.0000 )
    7     1     303.9133      0.5108     -0.7336         313.3112      0.5108     -0.7336
          2       0.7336    303.9133     -0.5108           0.7336    313.3112     -0.5108
          3      -0.5108     -0.7336    303.9133          -0.5108     -0.7336    313.3112
          (     303.9133      1.8666      1.0000 ) (     313.3112      1.8666      1.0000 )
    8     1     303.9133     -0.5108     -0.7336         313.3112     -0.5108     -0.7336
          2      -0.7336    303.9133      0.5108          -0.7336    313.3112      0.5108
          3      -0.5108      0.7336    303.9133          -0.5108      0.7336    313.3112
          (     303.9133      1.8666      1.0000 ) (     313.3112      1.8666      1.0000 )
    9     1     700.9636     88.9840    -89.9620         710.3614     88.9840    -89.9620
          2      89.9620    700.9636    -88.9840          89.9620    710.3614    -88.9840
          3     -88.9840    -89.9620    700.9636         -88.9840    -89.9620    710.3614
          (     700.9636    268.4191      1.0000 ) (     710.3614    268.4191      1.0000 )
   10     1     704.7148     82.3206     93.5583         714.1127     82.3206     93.5583
          2      81.8832    694.7934     89.6202          81.8832    704.1912     89.6202
          3      94.3505     88.6390    711.0004          94.3505     88.6390    720.3983
          (     703.5029    268.5940      0.9602 ) (     712.9008    268.5940      0.9602 )
   11     1     711.0004    -94.3505    -88.6390         720.3983    -94.3505    -88.6390
          2     -93.5583    704.7148     82.3206         -93.5583    714.1127     82.3206
          3     -89.6202     81.8832    694.7934         -89.6202     81.8832    704.1912
          (     703.5029    268.5940      0.9602 ) (     712.9008    268.5940      0.9602 )
   12     1     704.7148    -82.3206    -93.5583         714.1127    -82.3206    -93.5583
          2     -81.8832    694.7934     89.6202         -81.8832    704.1912     89.6202
          3     -94.3505     88.6390    711.0004         -94.3505     88.6390    720.3983
          (     703.5029    268.5940      0.9602 ) (     712.9008    268.5940      0.9602 )
   13     1     694.7934     89.6202    -81.8832         704.1912     89.6202    -81.8832
          2      88.6390    711.0004    -94.3505          88.6390    720.3983    -94.3505
          3     -82.3206    -93.5583    704.7148         -82.3206    -93.5583    714.1127
          (     703.5029    268.5940      0.9602 ) (     712.9008    268.5940      0.9602 )
   14     1     700.9636     88.9840    -89.9620         710.3614     88.9840    -89.9620
          2      89.9620    700.9636    -88.9840          89.9620    710.3614    -88.9840
          3     -88.9840    -89.9620    700.9636         -88.9840    -89.9620    710.3614
          (     700.9636    268.4191      1.0000 ) (     710.3614    268.4191      1.0000 )
   15     1     700.9636    -88.9840    -89.9620         710.3614    -88.9840    -89.9620
          2     -89.9620    700.9636     88.9840         -89.9620    710.3614     88.9840
          3     -88.9840     89.9620    700.9636         -88.9840     89.9620    710.3614
          (     700.9636    268.4191      1.0000 ) (     710.3614    268.4191      1.0000 )
   16     1     711.0004     94.3505    -88.6390         720.3983     94.3505    -88.6390
          2      93.5583    704.7148    -82.3206          93.5583    714.1127    -82.3206
          3     -89.6202    -81.8832    694.7934         -89.6202    -81.8832    704.1912
          (     703.5029    268.5940      0.9602 ) (     712.9008    268.5940      0.9602 )
   17     1     694.7934    -89.6202    -81.8832         704.1912    -89.6202    -81.8832
          2     -88.6390    711.0004     94.3505         -88.6390    720.3983     94.3505
          3     -82.3206     93.5583    704.7148         -82.3206     93.5583    714.1127
          (     703.5029    268.5940      0.9602 ) (     712.9008    268.5940      0.9602 )
   18     1     694.7934    -89.6202     81.8832         704.1912    -89.6202     81.8832
          2     -88.6390    711.0004    -94.3505         -88.6390    720.3983    -94.3505
          3      82.3206    -93.5583    704.7148          82.3206    -93.5583    714.1127
          (     703.5029    268.5940      0.9602 ) (     712.9008    268.5940      0.9602 )
   19     1     694.7934    -89.6202     81.8832         704.1912    -89.6202     81.8832
          2     -88.6390    711.0004    -94.3505         -88.6390    720.3983    -94.3505
          3      82.3206    -93.5583    704.7148          82.3206    -93.5583    714.1127
          (     703.5029    268.5940      0.9602 ) (     712.9008    268.5940      0.9602 )
   20     1     694.7934    -89.6202    -81.8832         704.1912    -89.6202    -81.8832
          2     -88.6390    711.0004     94.3505         -88.6390    720.3983     94.3505
          3     -82.3206     93.5583    704.7148         -82.3206     93.5583    714.1127
          (     703.5029    268.5940      0.9602 ) (     712.9008    268.5940      0.9602 )
   21     1     711.0004     94.3505     88.6390         720.3983     94.3505     88.6390
          2      93.5583    704.7148     82.3206          93.5583    714.1127     82.3206
          3      89.6202     81.8832    694.7934          89.6202     81.8832    704.1912
          (     703.5029    268.5940      0.9602 ) (     712.9008    268.5940      0.9602 )
   22     1     704.7148    -82.3206     93.5583         714.1127    -82.3206     93.5583
          2     -81.8832    694.7934    -89.6202         -81.8832    704.1912    -89.6202
          3      94.3505    -88.6390    711.0004          94.3505    -88.6390    720.3983
          (     703.5029    268.5940      0.9602 ) (     712.9008    268.5940      0.9602 )
   23     1     694.7934     89.6202     81.8832         704.1912     89.6202     81.8832
          2      88.6390    711.0004     94.3505          88.6390    720.3983     94.3505
          3      82.3206     93.5583    704.7148          82.3206     93.5583    714.1127
          (     703.5029    268.5940      0.9602 ) (     712.9008    268.5940      0.9602 )
   24     1     704.7148     82.3206    -93.5583         714.1127     82.3206    -93.5583
          2      81.8832    694.7934    -89.6202          81.8832    704.1912    -89.6202
          3     -94.3505    -88.6390    711.0004         -94.3505    -88.6390    720.3983
          (     703.5029    268.5940      0.9602 ) (     712.9008    268.5940      0.9602 )
   25     1     700.9636     88.9840     89.9620         710.3614     88.9840     89.9620
          2      89.9620    700.9636     88.9840          89.9620    710.3614     88.9840
          3      88.9840     89.9620    700.9636          88.9840     89.9620    710.3614
          (     700.9636    268.4191      1.0000 ) (     710.3614    268.4191      1.0000 )
   26     1     700.9636    -88.9840     89.9620         710.3614    -88.9840     89.9620
          2     -89.9620    700.9636    -88.9840         -89.9620    710.3614    -88.9840
          3      88.9840    -89.9620    700.9636          88.9840    -89.9620    710.3614
          (     700.9636    268.4191      1.0000 ) (     710.3614    268.4191      1.0000 )
   27     1     711.0004     94.3505     88.6390         720.3983     94.3505     88.6390
          2      93.5583    704.7148     82.3206          93.5583    714.1127     82.3206
          3      89.6202     81.8832    694.7934          89.6202     81.8832    704.1912
          (     703.5029    268.5940      0.9602 ) (     712.9008    268.5940      0.9602 )
   28     1     704.7148     82.3206    -93.5583         714.1127     82.3206    -93.5583
          2      81.8832    694.7934    -89.6202          81.8832    704.1912    -89.6202
          3     -94.3505    -88.6390    711.0004         -94.3505    -88.6390    720.3983
          (     703.5029    268.5940      0.9602 ) (     712.9008    268.5940      0.9602 )
   29     1     694.7934     89.6202    -81.8832         704.1912     89.6202    -81.8832
          2      88.6390    711.0004    -94.3505          88.6390    720.3983    -94.3505
          3     -82.3206    -93.5583    704.7148         -82.3206    -93.5583    714.1127
          (     703.5029    268.5940      0.9602 ) (     712.9008    268.5940      0.9602 )
   30     1     711.0004    -94.3505     88.6390         720.3983    -94.3505     88.6390
          2     -93.5583    704.7148    -82.3206         -93.5583    714.1127    -82.3206
          3      89.6202    -81.8832    694.7934          89.6202    -81.8832    704.1912
          (     703.5029    268.5940      0.9602 ) (     712.9008    268.5940      0.9602 )
   31     1     704.7148    -82.3206     93.5583         714.1127    -82.3206     93.5583
          2     -81.8832    694.7934    -89.6202         -81.8832    704.1912    -89.6202
          3      94.3505    -88.6390    711.0004          94.3505    -88.6390    720.3983
          (     703.5029    268.5940      0.9602 ) (     712.9008    268.5940      0.9602 )
   32     1     704.7148    -82.3206    -93.5583         714.1127    -82.3206    -93.5583
          2     -81.8832    694.7934     89.6202         -81.8832    704.1912     89.6202
          3     -94.3505     88.6390    711.0004         -94.3505     88.6390    720.3983
          (     703.5029    268.5940      0.9602 ) (     712.9008    268.5940      0.9602 )
   33     1     694.7934     89.6202     81.8832         704.1912     89.6202     81.8832
          2      88.6390    711.0004     94.3505          88.6390    720.3983     94.3505
          3      82.3206     93.5583    704.7148          82.3206     93.5583    714.1127
          (     703.5029    268.5940      0.9602 ) (     712.9008    268.5940      0.9602 )
   34     1     700.9636    -88.9840     89.9620         710.3614    -88.9840     89.9620
          2     -89.9620    700.9636    -88.9840         -89.9620    710.3614    -88.9840
          3      88.9840    -89.9620    700.9636          88.9840    -89.9620    710.3614
          (     700.9636    268.4191      1.0000 ) (     710.3614    268.4191      1.0000 )
   35     1     711.0004    -94.3505    -88.6390         720.3983    -94.3505    -88.6390
          2     -93.5583    704.7148     82.3206         -93.5583    714.1127     82.3206
          3     -89.6202     81.8832    694.7934         -89.6202     81.8832    704.1912
          (     703.5029    268.5940      0.9602 ) (     712.9008    268.5940      0.9602 )
   36     1     700.9636    -88.9840    -89.9620         710.3614    -88.9840    -89.9620
          2     -89.9620    700.9636     88.9840         -89.9620    710.3614     88.9840
          3     -88.9840     89.9620    700.9636         -88.9840     89.9620    710.3614
          (     700.9636    268.4191      1.0000 ) (     710.3614    268.4191      1.0000 )
   37     1     700.9636     88.9840     89.9620         710.3614     88.9840     89.9620
          2      89.9620    700.9636     88.9840          89.9620    710.3614     88.9840
          3      88.9840     89.9620    700.9636          88.9840     89.9620    710.3614
          (     700.9636    268.4191      1.0000 ) (     710.3614    268.4191      1.0000 )
   38     1     711.0004    -94.3505     88.6390         720.3983    -94.3505     88.6390
          2     -93.5583    704.7148    -82.3206         -93.5583    714.1127    -82.3206
          3      89.6202    -81.8832    694.7934          89.6202    -81.8832    704.1912
          (     703.5029    268.5940      0.9602 ) (     712.9008    268.5940      0.9602 )
   39     1     704.7148     82.3206     93.5583         714.1127     82.3206     93.5583
          2      81.8832    694.7934     89.6202          81.8832    704.1912     89.6202
          3      94.3505     88.6390    711.0004          94.3505     88.6390    720.3983
          (     703.5029    268.5940      0.9602 ) (     712.9008    268.5940      0.9602 )
   40     1     711.0004     94.3505    -88.6390         720.3983     94.3505    -88.6390
          2      93.5583    704.7148    -82.3206          93.5583    714.1127    -82.3206
          3     -89.6202    -81.8832    694.7934         -89.6202    -81.8832    704.1912
          (     703.5029    268.5940      0.9602 ) (     712.9008    268.5940      0.9602 )
```

The susceptibility's mean is -588.1. For a cell of 1089.9 Å³ that is -0.896×10⁻⁶ by volume, so the sample's own field adds −(8π/3) × (-0.896) = 7.51 ppm. Atom 1's tensor without that term has the diagonal 303.91, 303.91, 303.91, whose mean is 303.91. With the term, and averaged over like atoms, Si1 has 311.42 ppm. Like atoms differ by at most 0.00 ppm before they are averaged.

| Site | σ₁₁ | σ₂₂ | σ₃₃ | Isotropic |
| --- | --- | --- | --- | --- |
| Si1 | 310.8 | 310.8 | 312.7 | 311.4 |
| Cl1 | 619.0 | 619.0 | 887.4 | 708.5 |
| Cl2 | 619.7 | 625.0 | 888.3 | 711.0 |

| Site | Atoms | Isotropic shielding (ppm) | Span (ppm) | Skew |
| --- | --- | --- | --- | --- |
| Si1 | 8 | 311.4 ± 0.1 | 1.7 ± 0.1 | +1.00 |
| Cl1 | 8 | 708.4 ± 0.1 | 268.4 ± <0.1 | +1.00 |
| Cl2 | 24 | 710.9 ± 0.1 | 268.6 ± <0.1 | +0.96 |

### Shifts

Si's mean shielding in SiSe2 is 266.6 ppm, so Si1 has a shift of 266.6 − (267.0) = -0.4 ppm. The others follow in the same way.

| Element | Reference | Its mean shielding (ppm) |
| --- | --- | --- |
| Si | SiSe2 | 266.6 |
| Cl | SiCl4 | 710.3 |
| Se | SiSe2 | 1432.7 |

| Phase | Site | Reference | Shift (ppm) |
| --- | --- | --- | --- |
| S1 | Si1 | SiSe2 | -0.4 ± 1.7 |
| S1 | Si2 | SiSe2 | -0.8 ± 1.7 |
| S1 | Si3 | SiSe2 | -45.9 ± 0.1 |
| S1 | Si4 | SiSe2 | -46.1 ± 0.1 |
| S1 | Si5 | SiSe2 | -0.2 ± 1.8 |
| S1 | Si6 | SiSe2 | -0.7 ± 1.7 |
| SiCl4 | Si1 | SiSe2 | -44.7 ± 0.5 |
| S1 | Cl1 | SiCl4 | +1.9 ± 2.4 |
| S1 | Cl2 | SiCl4 | +5.5 ± 2.3 |
| S1 | Cl3 | SiCl4 | +4.8 ± 1.4 |
| S1 | Cl4 | SiCl4 | +1.5 ± 2.7 |
| S1 | Cl5 | SiCl4 | +4.8 ± 1.4 |
| S1 | Cl6 | SiCl4 | +1.6 ± 2.7 |
| S1 | Cl7 | SiCl4 | +5.3 ± 2.4 |
| S1 | Cl8 | SiCl4 | +2.0 ± 2.4 |
| SiCl4 | Cl1 | SiCl4 | +1.9 ± <0.1 |
| SiCl4 | Cl2 | SiCl4 | -0.6 ± <0.1 |
| S1 | Se1 | SiSe2 | -17.4 ± 11.8 |
| S1 | Se2 | SiSe2 | -10.8 ± 7.9 |
| S1 | Se3 | SiSe2 | -18.2 ± 11.8 |
| S1 | Se4 | SiSe2 | -9.8 ± 7.8 |
| S1 | Se5 | SiSe2 | -67.0 ± 25.4 |
| S1 | Se6 | SiSe2 | -45.6 ± 22.3 |
| S1 | Se7 | SiSe2 | -45.7 ± 22.1 |
| S1 | Se8 | SiSe2 | -67.0 ± 25.1 |
| SiSe2 | Se1 | SiSe2 | +35.6 ± 0.8 |
| SiSe2 | Se2 | SiSe2 | -35.6 ± 0.8 |

### Pictures

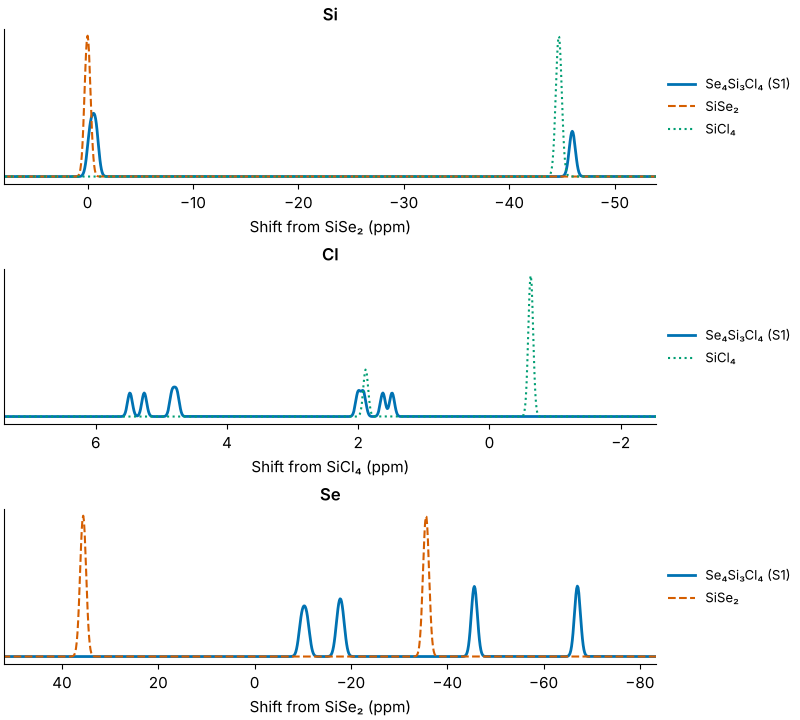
The isotropic NMR lines of Se4Si3Cl4 (S1) and of its competing phases, as fast spinning would leave them, in r²SCAN-L. Areas follow the numbers of atoms. The widths are only for drawing, and quadrupolar shifts and broadening are left out.

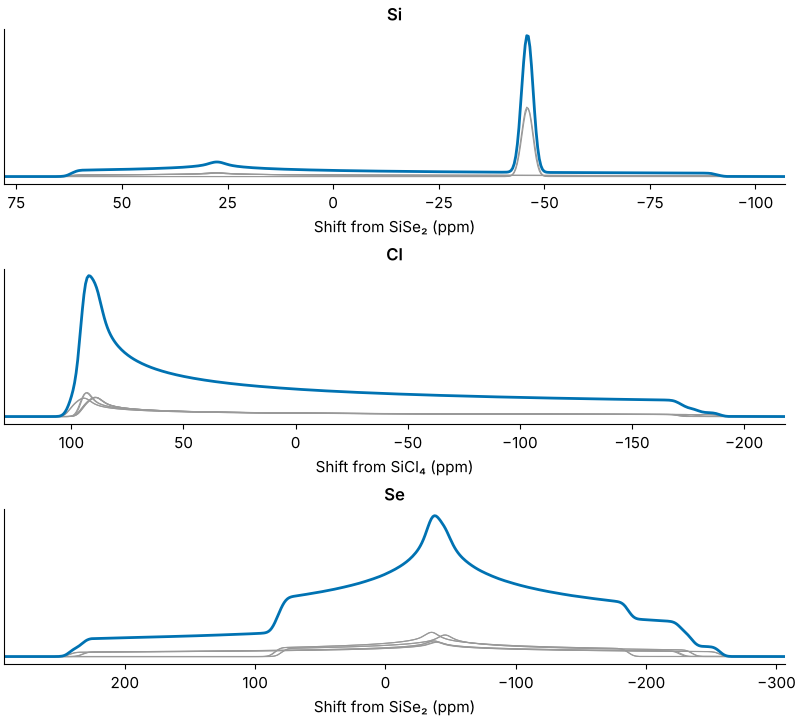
The lines of a powder of Se4Si3Cl4 (S1) at rest, from the shieldings' anisotropy alone. Thick lines are the sums, and thin ones single sites. Quadrupolar and dipolar broadening are left out.


Each is the whole time from the start to the converged result. Like runs can differ several times over from one machine to another.

```
```

## X-ray absorption at the K edges of Se4Si3Cl4, polymorph S1

At a K edge an X-ray lifts a 1s electron into the empty states that have p character at the same atom. The edge's place follows the atom's charge, and its shape the neighbours' arrangement, so it is a fingerprint of the site that needs no long-range order. An electron-loss spectrum at small angles has the same shape.

The hole pulls those states down, so it is put in. For each absorbing site a supercell is converged in r²SCAN at a cutoff of 450 eV, with the atoms held and one electron taken from that atom's 1s shell. With that density held, many more bands are found on a mesh at least as fine, and VASP sums the dipole transitions into the imaginary permittivity ε₂. It prints that multiplied by the factor CH_AMPLIFICATION, and the cross-section is σ = ωε₂V/c, with V the supercell's volume.

A transition's energy is the cost of making the hole, plus the empty level's own energy, which in a metal is counted from the Fermi level. That holds a constant of the absorber's PAW file, so only differences between crystals have meaning. The absorbing atom can have a fuller PAW file than the others, with its hole or without, so one supercell's energy and count of electrons can differ from one absorbing element to the next. The holes are made on sites that are picked to differ in the ground state's core levels and in neighbours, and each stands for the sites that are most like it in both. Quadrupole transitions, spin–orbit coupling, vibrations, multiplets and the hole's lifetime are left out.

Polymorph S1 has the space group P1 and 22 atoms in its cell. Within 0.1 Å S1 has the symmetry P-1, so small splittings between sites which that makes alike may be left over from the relaxation.

For reference, SiSe2 and SiCl4 are relaxed in the same way and put through the same calculation. They made up the lowest mixture of competing phases at 0 K in the learned potential of the structure search. DFT may favour another mixture, so a sample that split could hold other phases, with other spectra.

### Se4Si3Cl4, polymorph S1

Within 0.02 Å its space group is P1, and its cell of 22 atoms has these vectors in Å, which fix x, y and z: a₁ = (6.2016, -0.0029, -0.0177); a₂ = (0.0014, 8.0028, 0.0108); a₃ = (0.3261, 1.7747, 12.2885). Each atom's number in VASP's tables for this cell (a supercell has its own), its site and its fractional coordinates are:

```
  1 Si1   0.31460 0.47071 0.43923
  2 Si2   0.81513 0.24153 0.43967
  3 Si3   0.55888 0.35106 0.94387
  4 Si4   0.90139 0.82913 0.06930
  5 Si5   0.14008 0.71127 0.57377
  6 Si6   0.63954 0.94081 0.57345
  7 Cl1   0.92429 0.86732 0.90491
  8 Cl2   0.41305 0.15841 0.88441
  9 Cl3   0.04646 0.60846 0.12576
 10 Cl4   0.87335 0.36120 0.89636
 11 Cl5   0.41409 0.57178 0.88728
 12 Cl6   0.58697 0.81879 0.11688
 13 Cl7   0.04710 0.02184 0.12876
 14 Cl8   0.53577 0.31314 0.10827
 15 Se1   0.18324 0.73696 0.38939
 16 Se2   0.67864 0.00017 0.38873
 17 Se3   0.27128 0.44500 0.62362
 18 Se4   0.77587 0.18220 0.62438
 19 Se5   0.29720 0.92469 0.64697
 20 Se6   0.79631 0.69383 0.64474
 21 Se7   0.65842 0.48846 0.36833
 22 Se8   0.15748 0.25717 0.36620
```

(This table is printed above, under “NMR shieldings of Se4Si3Cl4, polymorph S1”.)

Its holes are made in a supercell of 44 atoms, in which a hole's images lie at least 10.1 Å away. The electron leaves the cell, whose charge a uniform background cancels.

With this electronic permittivity, from r²SCAN for independent particles, the images' energy is 0.426 eV.

```
  frequency dependent      REAL DIELECTRIC FUNCTION (independent particle, no local field effects) density-density
     E(ev)        X           Y           Z
  ------------------------------------------------
    0.000000    4.574420    4.541704    4.119982
```

Only the diagonal is shown and used.

A hole in Si3's 1s shell, on a 2×2×2 mesh. The settings with the hole are below, and then the last cycles without it and with it.

```
ENCUT = 450
LREAL = Auto
NBANDS = 140
ISMEAR = 0
SIGMA = 0.03
NELECT = 264.0
METAGGA = R2SCAN
ICORELEVEL = 2
CLNT = 1
CLN = 1
CLL = 0
CLZ = 1

       N       E                     dE             d eps       ncg     rms          rms(c)
DAV:   8    -0.471045997020E+03    0.89492E-04   -0.10455E-04  1592   0.403E-02    0.133E-02
DAV:   9    -0.471045969480E+03    0.27540E-04   -0.15496E-04  1916   0.346E-02
   1 F= -.47104597E+03 E0= -.47104597E+03  d E =-.139016E-84
the core state eigenenergies are
   1-  1s  -1808.1391

       N       E                     dE             d eps       ncg     rms          rms(c)
DAV:  10    -0.913450606897E+03    0.13255E-03   -0.72022E-04  2476   0.108E-01    0.109E-01
DAV:  11    -0.913450569627E+03    0.37270E-04   -0.27986E-04  2336   0.685E-02
   1 F= -.91345057E+03 E0= -.91345057E+03  d E =-.330510E-82
```

The transitions use 816 bands on a 3×3×2 mesh, and are amplified 100000 times. These are VASP's rows round the strongest, with the energy in eV on its own scale and ε₂ along xx, yy and zz, cut of the off-diagonal columns, which aren't used:

```
   1790.123060149377      0.000002505207      0.000000023783      0.000000515889
   1790.161375078010      0.000426269418      0.000004545334      0.000097935048
   1790.199690006644      0.024709838703      0.000348829471      0.006623914507
   1790.238004935277      0.500756433718      0.014156374239      0.164785457129
   1790.276319863910      3.642726251686      0.329279481217      1.569033847037
   1790.314634792544     10.024256606041      3.337951484161      6.273636319518
   1790.352949721177     12.182487538121     12.186077040882     12.339276445068
   1790.391264649810      8.272795240869     15.241545842461     12.275977249934
   1790.429579578444      2.967977778536      6.490228289408      5.140995201454
   1790.467894507077      0.425347460036      0.936708384039      0.769834689615
   1790.506209435710      0.020839025958      0.045248608842      0.038316541149
   1790.544524364343      0.000331483910      0.000718664133      0.000615644458
   1790.582839292977      0.000001681871      0.000003687674      0.000003149192
```

In the strongest row the mean of xx, yy and zz is 12.2, so before any further broadening σ = 1790.4 eV × (12.2/100000) × 1220 Å³/(ħc = 1973.3 eV Å) = 13.5 Mb, as 1 Å² is 100 Mb. The table's scale differs from the bands' by a constant, and on theirs that row is at 3.67 eV.

With the PAW file's arbitrary constant, the hole changes the energy by (-913.451) − (-471.046) = -442.405 eV, and the lowest empty level is at 2.175 eV. So on the scale with that constant, which isn't the photon's energy, the transitions begin at -440.230 eV. This site stands for Si3, Si4.

A hole in Si5's 1s shell, on a 2×2×2 mesh. The settings with the hole are below, and then the last cycles without it and with it.

```
ENCUT = 450
LREAL = Auto
NBANDS = 140
ISMEAR = 0
SIGMA = 0.03
NELECT = 264.0
METAGGA = R2SCAN
ICORELEVEL = 2
CLNT = 1
CLN = 1
CLL = 0
CLZ = 1

       N       E                     dE             d eps       ncg     rms          rms(c)
DAV:   8    -0.471055600719E+03    0.92542E-04   -0.12676E-04  1672   0.450E-02    0.147E-02
DAV:   9    -0.471055572134E+03    0.28585E-04   -0.17360E-04  1976   0.373E-02
   1 F= -.47105557E+03 E0= -.47105557E+03  d E =-.693302E-90
the core state eigenenergies are
   1-  1s  -1806.8910

       N       E                     dE             d eps       ncg     rms          rms(c)
DAV:  14    -0.915646948565E+03    0.78426E-04   -0.37475E-04  2240   0.762E-02    0.420E-02
DAV:  15    -0.915646978999E+03   -0.30435E-04   -0.25705E-04  2296   0.565E-02
   1 F= -.91564698E+03 E0= -.91564698E+03  d E =-.599360-168
```

The transitions use 816 bands on a 3×3×2 mesh, and are amplified 100000 times. These are VASP's rows round the strongest, with the energy in eV on its own scale and ε₂ along xx, yy and zz, cut of the off-diagonal columns, which aren't used:

```
   1790.011541784588      0.000000133253      0.000000227821      0.000000085448
   1790.049577173811      0.000031972803      0.000053695422      0.000020341212
   1790.087612563033      0.002426583689      0.003999131501      0.001534244782
   1790.125647952256      0.058562348704      0.094545942512      0.037072477198
   1790.163683341478      0.458589276696      0.721897324826      0.299176757887
   1790.201718730701      1.254088917995      1.899195527697      0.921551459929
   1790.239754119923      1.480685715850      2.108990186434      1.390692689687
   1790.277789509145      1.130694722940      1.566759346311      1.190055407168
   1790.315824898368      0.904543274526      1.353634245688      0.787214205545
   1790.353860287590      0.600078297093      0.943939801857      1.126913723561
   1790.391895676813      0.316524902718      0.530692895196      2.358788425086
   1790.429931066035      0.265680982898      0.490422886252      2.910032743157
   1790.467966455258      0.154798402799      0.295762533228      1.567555322266
```

In the strongest row the mean of xx, yy and zz is 1.66, so before any further broadening σ = 1790.2 eV × (1.66/100000) × 1220 Å³/(ħc = 1973.3 eV Å) = 1.84 Mb, as 1 Å² is 100 Mb. The table's scale differs from the bands' by a constant, and on theirs that row is at 3.56 eV.

With the PAW file's arbitrary constant, the hole changes the energy by (-915.647) − (-471.056) = -444.591 eV, and the lowest empty level is at 2.764 eV. So on the scale with that constant, which isn't the photon's energy, the transitions begin at -441.827 eV. This site stands for Si1, Si5.

A hole in Si6's 1s shell, on a 2×2×2 mesh. The settings with the hole are below, and then the last cycles without it and with it.

```
ENCUT = 450
LREAL = Auto
NBANDS = 140
ISMEAR = 0
SIGMA = 0.03
NELECT = 264.0
METAGGA = R2SCAN
ICORELEVEL = 2
CLNT = 1
CLN = 1
CLL = 0
CLZ = 1

       N       E                     dE             d eps       ncg     rms          rms(c)
DAV:   8    -0.471057666763E+03    0.97295E-04   -0.12961E-04  1664   0.452E-02    0.146E-02
DAV:   9    -0.471057635934E+03    0.30829E-04   -0.16947E-04  2008   0.367E-02
   1 F= -.47105764E+03 E0= -.47105764E+03  d E =-.122834E-91
the core state eigenenergies are
   1-  1s  -1806.9037

       N       E                     dE             d eps       ncg     rms          rms(c)
DAV:  14    -0.915638837474E+03    0.73484E-04   -0.45251E-04  2480   0.732E-02    0.393E-02
DAV:  15    -0.915638860282E+03   -0.22808E-04   -0.20282E-04  2128   0.602E-02
   1 F= -.91563886E+03 E0= -.91563886E+03  d E =-.361534-158
```

The transitions use 816 bands on a 3×3×2 mesh, and are amplified 100000 times. These are VASP's rows round the strongest, with the energy in eV on its own scale and ε₂ along xx, yy and zz, cut of the off-diagonal columns, which aren't used:

```
   1790.593121993781      0.304273238641      0.167929237465      0.558569907280
   1790.631159684956      0.045770087605      0.024686154220      0.083358074946
   1790.669197376131      0.002352393703      0.001246533294      0.003961069886
   1790.707235067305      0.010438319716      0.005882946027      0.001819243422
   1790.745272758480      0.201073137560      0.115356740647      0.031751887669
   1790.783310449655      1.346857418420      0.780600535566      0.188478227770
   1790.821348140830      3.317973300758      1.912300910866      0.381116057331
   1790.859385832004      3.170528906864      1.798714325155      0.281043872129
   1790.897423523179      1.291431720812      0.686634677833      0.119486427678
   1790.935461214354      0.813532107035      0.198613385366      0.190994642355
   1790.973498905528      1.221709997607      0.222122535007      0.306642371472
   1791.011536596703      0.992339563761      0.227214369811      0.233280395713
   1791.049574287878      0.728702561433      0.178481827829      0.111772129475
```

In the strongest row the mean of xx, yy and zz is 1.87, so before any further broadening σ = 1790.8 eV × (1.87/100000) × 1220 Å³/(ħc = 1973.3 eV Å) = 2.07 Mb, as 1 Å² is 100 Mb. The table's scale differs from the bands' by a constant, and on theirs that row is at 4.14 eV.

With the PAW file's arbitrary constant, the hole changes the energy by (-915.639) − (-471.058) = -444.581 eV, and the lowest empty level is at 2.749 eV. So on the scale with that constant, which isn't the photon's energy, the transitions begin at -441.832 eV. This site stands for Si2, Si6.

A hole in Cl4's 1s shell, on a 2×2×2 mesh. The settings with the hole are below, and then the last cycles without it and with it.

```
ENCUT = 450
LREAL = Auto
NBANDS = 136
ISMEAR = 0
SIGMA = 0.03
METAGGA = R2SCAN
ICORELEVEL = 2
CLNT = 2
CLN = 1
CLL = 0
CLZ = 1
NELECT = 256.0

       N       E                     dE             d eps       ncg     rms          rms(c)
DAV:   8    -0.471801343322E+03    0.89545E-04   -0.11529E-04  1496   0.396E-02    0.144E-02
DAV:   9    -0.471801311554E+03    0.31768E-04   -0.15774E-04  1792   0.346E-02
   1 F= -.47180131E+03 E0= -.47180131E+03  d E =-.109685E-11
the core state eigenenergies are
  13-  1s  -2777.1411  2s   -255.1871  2p   -194.0754

       N       E                     dE             d eps       ncg     rms          rms(c)
DAV:  13    -0.444984014827E+03   -0.74795E-04   -0.15725E-03  3072   0.109E-01    0.120E-01
DAV:  14    -0.444983991373E+03    0.23455E-04   -0.22741E-04  2008   0.376E-02
   1 F= -.44498399E+03 E0= -.44498399E+03  d E =-.540045E-26
```

The transitions use 816 bands on a 3×3×2 mesh, and are amplified 300000 times. These are VASP's rows round the strongest, with the energy in eV on its own scale and ε₂ along xx, yy and zz, cut of the off-diagonal columns, which aren't used:

```
   2754.217875304424      0.013508854388      0.000000551921      0.001214414832
   2754.240996294455      0.128140218053      0.000005330652      0.011527634587
   2754.264117284486      0.795589896626      0.000033635598      0.071621278816
   2754.287238274517      3.232398535393      0.000138633057      0.291183802653
   2754.310359264548      8.591934154953      0.000373184089      0.774486697564
   2754.333480254579     14.937935786299      0.000656014842      1.347365732612
   2754.356601244610     16.983706343532      0.000752990138      1.532817901492
   2754.379722234641     12.624991792600      0.000564294319      1.140102543889
   2754.402843224672      6.134894762480      0.000276072359      0.554327617921
   2754.425964214703      1.948441182529      0.000088166805      0.176151181959
   2754.449085204734      0.404393800745      0.000018378915      0.036579210915
   2754.472206194765      0.054839986922      0.000002500565      0.004963087850
   2754.495327184796      0.004858587612      0.000000222041      0.000439929532
```

In the strongest row the mean of xx, yy and zz is 6.17, so before any further broadening σ = 2754.4 eV × (6.17/300000) × 1220 Å³/(ħc = 1973.3 eV Å) = 3.5 Mb, as 1 Å² is 100 Mb. The table's scale differs from the bands' by a constant, and on theirs that row is at 3.14 eV.

With the PAW file's arbitrary constant, the hole changes the energy by (-444.984) − (-471.801) = 26.817 eV, and the lowest empty level is at 3.126 eV. So on the scale with that constant, which isn't the photon's energy, the transitions begin at 29.944 eV. This site stands for Cl1, Cl2, Cl3, Cl4, Cl5, Cl6, Cl7, Cl8.

A hole in Se8's 1s shell, on a 2×2×2 mesh. The settings with the hole are below, and then the last cycles without it and with it.

```
ENCUT = 450
LREAL = Auto
NBANDS = 136
ISMEAR = 0
SIGMA = 0.03
METAGGA = R2SCAN
ICORELEVEL = 2
CLNT = 3
CLN = 1
CLL = 0
CLZ = 1
NELECT = 256.0

       N       E                     dE             d eps       ncg     rms          rms(c)
DAV:   8    -0.471822993279E+03    0.89710E-04   -0.11982E-04  1504   0.400E-02    0.146E-02
DAV:   9    -0.471822960946E+03    0.32333E-04   -0.15763E-04  1784   0.349E-02
   1 F= -.47182296E+03 E0= -.47182296E+03  d E =-.106329E-11
the core state eigenenergies are
  29-  1s -12570.4557  2s  -1624.4960  2p  -1432.3920  3s   -216.5451  3p   -155.2357
       3d    -53.4949

       N       E                     dE             d eps       ncg     rms          rms(c)
DAV:  15    -0.166488361304E+03    0.16898E-03   -0.56224E-04  2520   0.763E-02    0.792E-02
DAV:  16    -0.166488339779E+03    0.21524E-04   -0.33688E-04  2168   0.502E-02
   1 F= -.16648834E+03 E0= -.16648834E+03  d E =-.131213E-11
```

The transitions use 816 bands on a 3×3×2 mesh, and are amplified 6e+06 times. These are VASP's rows round the strongest, with the energy in eV on its own scale and ε₂ along xx, yy and zz, cut of the off-diagonal columns, which aren't used:

```
  12507.051491044011      4.633333758834      1.273518202514      0.275066882737
  12507.075757815330      4.724175724063      1.389316792670      0.407947784658
  12507.100024586649      4.236102565076      1.526810615778      0.600807445408
  12507.124291357970      3.051851498655      1.745463256789      0.862278213593
  12507.148558129289      1.916994544731      2.293898761937      1.298542927763
  12507.172824900608      1.290472815275      3.131587892122      1.956666428971
  12507.197091671927      1.071376129248      3.596285250719      2.487969905439
  12507.221358443248      0.898337495582      3.056181168549      2.323094287070
  12507.245625214568      0.578640529878      1.811431134914      1.482894738211
  12507.269891985887      0.252534166258      0.724206984998      0.625553363033
  12507.294158757206      0.071654604499      0.190988376896      0.171432422584
  12507.318425528527      0.013032093526      0.032736706533      0.030235615688
  12507.342692299846      0.001509973707      0.003613170813      0.003412781978
```

In the strongest row the mean of xx, yy and zz is 2.39, so before any further broadening σ = 12507.2 eV × (2.39/6e+06) × 1220 Å³/(ħc = 1973.3 eV Å) = 0.307 Mb, as 1 Å² is 100 Mb. The table's scale differs from the bands' by a constant, and on theirs that row is at 3.66 eV.

With the PAW file's arbitrary constant, the hole changes the energy by (-166.488) − (-471.823) = 305.335 eV, and the lowest empty level is at 3.459 eV. So on the scale with that constant, which isn't the photon's energy, the transitions begin at 308.794 eV. This site stands for Se1, Se2, Se3, Se4, Se5, Se6, Se7, Se8.

### SiSe2, a competing phase

Within 0.02 Å its space group is P21/c, and its cell of 12 atoms has these vectors in Å, which fix x, y and z: a₁ = (-1.4478, 0.0000, 5.9824); a₂ = (6.4621, 0.0000, 0.0512); a₃ = (0.0000, 8.2627, 0.0000). Each atom's number in VASP's tables for this cell (a supercell has its own), its site and its fractional coordinates are:

(This output is printed above, under “NMR shieldings of Se4Si3Cl4, polymorph S1”.)

(This table is printed above, under “NMR shieldings of Se4Si3Cl4, polymorph S1”.)

Its holes are made in a supercell of 36 atoms, in which a hole's images lie at least 9.9 Å away. The electron leaves the cell, whose charge a uniform background cancels.

With this electronic permittivity, from r²SCAN for independent particles, the images' energy is 0.347 eV.

```
  frequency dependent      REAL DIELECTRIC FUNCTION (independent particle, no local field effects) density-density
     E(ev)        X           Y           Z          XY          YZ          ZX
  --------------------------------------------------------------------------------------------------------------
    0.000000    5.511646    6.218911    6.374574    0.000000    0.000000    0.167902
```

A hole in Si1's 1s shell, on a 2×2×2 mesh. The settings with the hole are below, and then the last cycles without it and with it.

```
ENCUT = 450
LREAL = Auto
NBANDS = 108
ISMEAR = 0
SIGMA = 0.03
NELECT = 200.0
METAGGA = R2SCAN
ICORELEVEL = 2
CLNT = 1
CLN = 1
CLL = 0
CLZ = 1

       N       E                     dE             d eps       ncg     rms          rms(c)
DAV:   6    -0.466524010818E+03    0.40843E-04   -0.12835E-03  2280   0.861E-02    0.549E-02
DAV:   7    -0.466524017069E+03   -0.62509E-05   -0.71825E-05  1220   0.324E-02
   1 F= -.46652402E+03 E0= -.46652402E+03  d E =-.149519E-25
the core state eigenenergies are
   1-  1s  -1806.3704

       N       E                     dE             d eps       ncg     rms          rms(c)
DAV:  10    -0.911754506772E+03    0.67568E-05   -0.97700E-04  2136   0.134E-01    0.603E-02
DAV:  11    -0.911754490614E+03    0.16158E-04   -0.19736E-04  1792   0.669E-02
   1 F= -.91175449E+03 E0= -.91175449E+03  d E =-.111443E-88
```

The transitions use 640 bands on a 3×3×3 mesh, and are amplified 100000 times. These are VASP's rows round the strongest, with the energy in eV on its own scale and ε₂ along xx, yy and zz, cut of the off-diagonal columns, which aren't used:

```
   1790.730049877960      0.005878199601      0.002326772774      0.001294068373
   1790.768029060152      0.057012310004      0.022632249551      0.012581219967
   1790.806008242343      0.181669596525      0.075199938583      0.041592664671
   1790.843987424534      0.305608354675      0.174117197596      0.094044138532
   1790.881966606726      0.892953537538      0.674968876456      0.362230474120
   1790.919945788917      2.191056897499      1.772307394032      0.968709178068
   1790.957924971108      3.226304962053      2.652058781682      1.527075999421
   1790.995904153300      2.973749852908      2.136941938352      1.372442926177
   1791.033883335491      1.999275519764      0.977707534043      0.871372134440
   1791.071862517683      2.001389913012      0.712556707418      0.869299500146
   1791.109841699874      1.962179319928      0.717494157725      0.942633640696
   1791.147820882065      1.176766157635      0.484827529891      0.917532729996
   1791.185800064257      0.528677812176      0.304775307953      0.941228765794
```

In the strongest row the mean of xx, yy and zz is 2.47, so before any further broadening σ = 1791.0 eV × (2.47/100000) × 960 Å³/(ħc = 1973.3 eV Å) = 2.15 Mb, as 1 Å² is 100 Mb. The table's scale differs from the bands' by a constant, and on theirs that row is at 4.28 eV.

With the PAW file's arbitrary constant, the hole changes the energy by (-911.754) − (-466.524) = -445.230 eV, and the lowest empty level is at 3.413 eV. So on the scale with that constant, which isn't the photon's energy, the transitions begin at -441.817 eV. This site stands for Si1.

A hole in Se2's 1s shell, on a 2×2×2 mesh. The settings with the hole are below, and then the last cycles without it and with it.

```
ENCUT = 450
LREAL = Auto
NBANDS = 104
ISMEAR = 0
SIGMA = 0.03
METAGGA = R2SCAN
ICORELEVEL = 2
CLNT = 2
CLN = 1
CLL = 0
CLZ = 1
NELECT = 192.0

       N       E                     dE             d eps       ncg     rms          rms(c)
DAV:   6    -0.467282980920E+03    0.63754E-04   -0.86086E-04  1920   0.620E-02    0.507E-02
DAV:   7    -0.467282989127E+03   -0.82076E-05   -0.53404E-05  1024   0.211E-02
   1 F= -.46728299E+03 E0= -.46728299E+03  d E =-.498709E-20
the core state eigenenergies are
  13-  1s -12569.9074  2s  -1623.9479  2p  -1431.8438  3s   -215.9983  3p   -154.6889
       3d    -52.9482

       N       E                     dE             d eps       ncg     rms          rms(c)
DAV:  15    -0.162595759952E+03    0.11290E-06   -0.45952E-04  2120   0.570E-02    0.208E-02
DAV:  16    -0.162595771482E+03   -0.11531E-04   -0.15014E-04  1296   0.296E-02
   1 F= -.16259577E+03 E0= -.16259577E+03  d E =-.568099E-14
```

The transitions use 640 bands on a 3×3×3 mesh, and are amplified 6e+06 times. These are VASP's rows round the strongest, with the energy in eV on its own scale and ε₂ along xx, yy and zz, cut of the off-diagonal columns, which aren't used:

```
  12507.582596208733      0.003089906830      0.033110311473      0.067100155036
  12507.606851665058      0.013399738311      0.144933211467      0.297449780008
  12507.631107121382      0.040003589838      0.433053770425      0.913055523344
  12507.655362577705      0.089187047316      0.939033162921      2.071635249652
  12507.679618034030      0.164243350830      1.599198852627      3.719689895921
  12507.703873490353      0.261698070193      2.260041122759      5.427696351506
  12507.728128946677      0.352681255850      2.649496453282      6.270693583567
  12507.752384403002      0.409534135183      2.537254457117      5.526678517624
  12507.776639859325      0.474531916103      2.097793727184      3.717172196348
  12507.800895315650      0.641079224883      1.861455330327      2.239020585786
  12507.825150771972      0.957321196625      2.167869037645      1.994017304574
  12507.849406228297      1.372824616981      2.817051373189      2.738866529662
  12507.873661684622      1.717263104942      3.293226653377      3.456207410871
```

In the strongest row the mean of xx, yy and zz is 3.09, so before any further broadening σ = 12507.7 eV × (3.09/6e+06) × 960 Å³/(ħc = 1973.3 eV Å) = 0.314 Mb, as 1 Å² is 100 Mb. The table's scale differs from the bands' by a constant, and on theirs that row is at 4.19 eV.

With the PAW file's arbitrary constant, the hole changes the energy by (-162.596) − (-467.283) = 304.687 eV, and the lowest empty level is at 4.120 eV. So on the scale with that constant, which isn't the photon's energy, the transitions begin at 308.808 eV. This site stands for Se1, Se2.

### SiCl4, a competing phase

Within 0.02 Å its space group is Pa-3, and its cell of 40 atoms has these vectors in Å, which fix x, y and z: a₁ = (10.2911, 0.0000, 0.0000); a₂ = (0.0000, 10.2911, 0.0000); a₃ = (0.0000, 0.0000, 10.2911). Each atom's number in VASP's tables for this cell (a supercell has its own), its site and its fractional coordinates are:

(This output is printed above, under “NMR shieldings of Se4Si3Cl4, polymorph S1”.)

(This table is printed above, under “NMR shieldings of Se4Si3Cl4, polymorph S1”.)

Its holes are made in a supercell of 40 atoms, in which a hole's images lie at least 10.3 Å away. The electron leaves the cell, whose charge a uniform background cancels.

With this electronic permittivity, from r²SCAN for independent particles, the images' energy is 0.684 eV.

```
  frequency dependent      REAL DIELECTRIC FUNCTION (independent particle, no local field effects) density-density
     E(ev)        X           Y           Z          XY          YZ          ZX
  --------------------------------------------------------------------------------------------------------------
    0.000000    2.900069    2.900069    2.900069    0.000000    0.000000    0.000000
```

A hole in Si1's 1s shell, on a 2×2×2 mesh. The settings with the hole are below, and then the last cycles without it and with it.

```
ENCUT = 450
LREAL = Auto
NBANDS = 140
ISMEAR = 0
SIGMA = 0.03
NELECT = 264.0
METAGGA = R2SCAN
ICORELEVEL = 2
CLNT = 1
CLN = 1
CLL = 0
CLZ = 1

       N       E                     dE             d eps       ncg     rms          rms(c)
DAV:   6    -0.320014562423E+03   -0.20714E-04   -0.45580E-04  1336   0.560E-02    0.372E-02
DAV:   7    -0.320014559010E+03    0.34127E-05   -0.23933E-05   684   0.192E-02
   1 F= -.32001456E+03 E0= -.32001456E+03  d E =-.804289E-27
the core state eigenenergies are
   1-  1s  -1808.2961

       N       E                     dE             d eps       ncg     rms          rms(c)
DAV:  12    -0.762257926324E+03   -0.59323E-04   -0.27763E-03  1352   0.128E-01    0.920E-02
DAV:  13    -0.762257909507E+03    0.16817E-04   -0.32412E-04  1144   0.668E-02
   1 F= -.76225791E+03 E0= -.76225791E+03  d E =-.119447E-72
```

The transitions use 752 bands on a 3×3×3 mesh, and are amplified 100000 times. These are VASP's rows round the strongest, with the energy in eV on its own scale and ε₂ along xx, yy and zz, cut of the off-diagonal columns, which aren't used:

```
   1789.992447742143      0.000000250316      0.000000250316      0.000000250316
   1790.030815914900      0.000085739169      0.000085739169      0.000085739169
   1790.069184087658      0.009478052608      0.009478052608      0.009478052608
   1790.107552260414      0.338779478988      0.338779478988      0.338779478988
   1790.145920433172      3.916456388798      3.916456388798      3.916456388798
   1790.184288605929     14.618930279810     14.618930279810     14.618930279810
   1790.222656778686     17.556364623536     17.556364623536     17.556364623536
   1790.261024951443      6.750141600741      6.750141600741      6.750141600741
   1790.299393124200      0.826323982092      0.826323982092      0.826323982092
   1790.337761296957      0.032032050149      0.032032050149      0.032032050149
   1790.376129469714      0.000391285007      0.000391285007      0.000391285007
   1790.414497642471      0.000001499974      0.000001499974      0.000001499974
   1790.452865815228      0.000000001798      0.000000001798      0.000000001798
```

In the strongest row the mean of xx, yy and zz is 17.6, so before any further broadening σ = 1790.2 eV × (17.6/100000) × 1090 Å³/(ħc = 1973.3 eV Å) = 17.4 Mb, as 1 Å² is 100 Mb. The table's scale differs from the bands' by a constant, and on theirs that row is at 3.54 eV.

With the PAW file's arbitrary constant, the hole changes the energy by (-762.258) − (-320.015) = -442.243 eV, and the lowest empty level is at 1.993 eV. So on the scale with that constant, which isn't the photon's energy, the transitions begin at -440.250 eV. This site stands for Si1.

A hole in Cl1's 1s shell, on a 2×2×2 mesh. The settings with the hole are below, and then the last cycles without it and with it.

```
ENCUT = 450
LREAL = Auto
NBANDS = 136
ISMEAR = 0
SIGMA = 0.03
METAGGA = R2SCAN
ICORELEVEL = 2
CLNT = 2
CLN = 1
CLL = 0
CLZ = 1
NELECT = 256.0

       N       E                     dE             d eps       ncg     rms          rms(c)
DAV:   5    -0.320752183058E+03    0.26365E-03   -0.13404E-03  1104   0.799E-02    0.108E-01
DAV:   6    -0.320752219411E+03   -0.36353E-04   -0.25533E-04   896   0.407E-02
   1 F= -.32075222E+03 E0= -.32075222E+03  d E =-.210512E-12
the core state eigenenergies are
   9-  1s  -2777.2877  2s   -255.3380  2p   -194.2260

       N       E                     dE             d eps       ncg     rms          rms(c)
DAV:  14    -0.293795765877E+03   -0.90113E-04   -0.87224E-04  1144   0.109E-01    0.852E-02
DAV:  15    -0.293795777916E+03   -0.12040E-04   -0.32149E-04  1096   0.476E-02
   1 F= -.29379578E+03 E0= -.29379578E+03  d E =-.599563E-24
```

The transitions use 752 bands on a 3×3×3 mesh, and are amplified 300000 times. These are VASP's rows round the strongest, with the energy in eV on its own scale and ε₂ along xx, yy and zz, cut of the off-diagonal columns, which aren't used:

```
   2754.139596401987      0.001828304830      0.001828304830      0.001828304830
   2754.162751307898      0.020763350547      0.020763350547      0.020763350547
   2754.185906213810      0.154904624432      0.154904624432      0.154904624432
   2754.209061119720      0.758260975961      0.758260975961      0.758260975961
   2754.232216025632      2.432686576045      2.432686576045      2.432686576045
   2754.255370931543      5.110387106028      5.110387106028      5.110387106028
   2754.278525837454      7.023751006069      7.023751006069      7.023751006069
   2754.301680743365      6.311543405521      6.311543405521      6.311543405521
   2754.324835649276      3.706008661631      3.706008661631      3.706008661631
   2754.347990555187      1.421273808521      1.421273808521      1.421273808521
   2754.371145461098      0.355862057308      0.355862057308      0.355862057308
   2754.394300367009      0.058154085079      0.058154085079      0.058154085079
   2754.417455272920      0.006200972302      0.006200972302      0.006200972302
```

In the strongest row the mean of xx, yy and zz is 7.02, so before any further broadening σ = 2754.3 eV × (7.02/300000) × 1090 Å³/(ħc = 1973.3 eV Å) = 3.56 Mb, as 1 Å² is 100 Mb. The table's scale differs from the bands' by a constant, and on theirs that row is at 3.06 eV.

With the PAW file's arbitrary constant, the hole changes the energy by (-293.796) − (-320.752) = 26.956 eV, and the lowest empty level is at 3.053 eV. So on the scale with that constant, which isn't the photon's energy, the transitions begin at 30.010 eV. This site stands for Cl1, Cl2.

### The spectra

Each is the mean over directions and sites, broadened by a Gaussian of 0.7 eV and a Lorentzian of 0.4 eV. Energies are counted from where the reference's curve first reaches half its greatest height. Two crystals' maxima need not be the same features. So the reference's whole curve is moved, in steps of 0.01 eV up to 4 either way, and scaled, until it fits the other best by least squares, leaving out the last 4 eV. The misfit is the root mean square of what is left, as a share of the curve's own, and the shift is given only where that is under 15%. Transitions are kept up to 20 eV above the lowest empty level, or until bands run out, so an edge with weak low states ends soon after its main peak. A charged cell's images would raise a tightly bound final state by their energy and lower a free one by as much, so they aren't corrected for. The error bar is the largest of the difference between two crystals' image energies, the fit's own uncertainty, taken as half the range of shifts whose misfit is within a tenth of the best, and the spectra's step of 0.05 eV. In S1 these sites' edges stand in for their element's other sites: Si3, Si5 and Si6 (of 6 sites); Cl4 (of 8 sites); Se8 (of 8 sites).

#### Si

The curves' zero, the half height of SiSe2's, lies at -441.26 eV on the scale with the file's constant. The cross-sections are in Mb per atom.

| Energy (eV) | Se4Si3Cl4 (S1) | SiSe2 | SiCl4 |
| --- | --- | --- | --- |
| -3.60 | 0.0027 | 0.00387 | 0 |
| -3.35 | 0.00384 | 0.00448 | 0.00223 |
| -3.10 | 0.00463 | 0.00518 | 0.00315 |
| -2.85 | 0.00541 | 0.00602 | 0.00372 |
| -2.60 | 0.00628 | 0.00705 | 0.00414 |
| -2.35 | 0.00735 | 0.00834 | 0.00459 |
| -2.10 | 0.00871 | 0.01 | 0.0051 |
| -1.85 | 0.0105 | 0.0122 | 0.00571 |
| -1.60 | 0.013 | 0.0154 | 0.00642 |
| -1.35 | 0.0167 | 0.0201 | 0.00729 |
| -1.10 | 0.0227 | 0.0277 | 0.00835 |
| -0.85 | 0.0334 | 0.0413 | 0.00966 |
| -0.60 | 0.0549 | 0.0674 | 0.0113 |
| -0.35 | 0.102 | 0.124 | 0.0134 |
| -0.10 | 0.191 | 0.24 | 0.0162 |
| +0.15 | 0.303 | 0.405 | 0.0199 |
| +0.40 | 0.38 | 0.537 | 0.0251 |
| +0.65 | 0.397 | 0.575 | 0.0327 |
| +0.90 | 0.374 | 0.54 | 0.0446 |
| +1.15 | 0.333 | 0.476 | 0.0648 |
| +1.40 | 0.296 | 0.407 | 0.105 |
| +1.65 | 0.288 | 0.344 | 0.199 |
| +1.90 | 0.333 | 0.293 | 0.433 |
| +2.15 | 0.453 | 0.256 | 0.878 |
| +2.40 | 0.581 | 0.226 | 1.34 |
| +2.65 | 0.576 | 0.2 | 1.38 |
| +2.90 | 0.426 | 0.178 | 0.951 |
| +3.15 | 0.269 | 0.161 | 0.483 |
| +3.40 | 0.179 | 0.149 | 0.223 |
| +3.65 | 0.136 | 0.14 | 0.116 |
| +3.90 | 0.11 | 0.128 | 0.0718 |
| +4.15 | 0.0905 | 0.112 | 0.0514 |
| +4.40 | 0.0746 | 0.0949 | 0.0414 |
| +4.65 | 0.0632 | 0.0798 | 0.0375 |
| +4.90 | 0.0589 | 0.0702 | 0.0379 |
| +5.15 | 0.0617 | 0.0697 | 0.0415 |
| +5.40 | 0.0684 | 0.0768 | 0.0453 |
| +5.65 | 0.0746 | 0.0864 | 0.0464 |
| +5.90 | 0.077 | 0.0945 | 0.0438 |
| +6.15 | 0.0759 | 0.0982 | 0.0385 |
| +6.40 | 0.0748 | 0.0974 | 0.0341 |
| +6.65 | 0.0772 | 0.0964 | 0.0358 |
| +6.90 | 0.0837 | 0.0978 | 0.0492 |
| +7.15 | 0.0946 | 0.099 | 0.0814 |
| +7.40 | 0.11 | 0.0983 | 0.136 |
| +7.65 | 0.126 | 0.097 | 0.198 |
| +7.90 | 0.138 | 0.0965 | 0.233 |
| +8.15 | 0.139 | 0.0985 | 0.224 |
| +8.40 | 0.129 | 0.103 | 0.186 |
| +8.65 | 0.115 | 0.106 | 0.142 |
| +8.90 | 0.104 | 0.108 | 0.11 |
| +9.15 | 0.097 | 0.109 | 0.0891 |
| +9.40 | 0.0948 | 0.111 | 0.075 |
| +9.65 | 0.0965 | 0.111 | 0.0648 |
| +9.90 | 0.0993 | 0.112 | 0.0583 |
| +10.15 | 0.101 | 0.113 | 0.0544 |
| +10.40 | 0.103 | 0.115 | 0.0521 |
| +10.65 | 0.102 | 0.115 | 0.0517 |
| +10.90 | 0.101 | 0.113 | 0.0535 |
| +11.15 | 0.099 | 0.111 | 0.0577 |
| +11.40 | 0.0968 | 0.109 | 0.0649 |
| +11.65 | 0.0945 | 0.106 | 0.075 |
| +11.90 | 0.0923 | 0.101 | 0.0853 |
| +12.15 | 0.0906 | 0.0984 | 0.0931 |
| +12.40 | 0.0898 | 0.0972 | 0.0984 |
| +12.65 | 0.0903 | 0.0946 | 0.101 |
| +12.90 | 0.0918 | 0.0915 | 0.0992 |
| +13.15 | 0.0928 | 0.0904 | 0.093 |
| +13.40 | 0.0926 | 0.0919 | 0.0856 |
| +13.65 | 0.0916 | 0.094 | 0.0802 |
| +13.90 | 0.0909 | 0.0952 | 0.0787 |
| +14.15 | 0.0905 | 0.0947 | 0.0807 |
| +14.40 | 0.0895 | 0.0928 | 0.085 |
| +14.65 | 0.0883 | 0.091 | 0.0915 |
| +14.90 | 0.0882 | 0.09 | 0.1 |
| +15.15 | 0.0893 | 0.0883 | 0.11 |
| +15.40 | 0.0906 | 0.0853 | 0.116 |
| +15.65 | 0.0919 | 0.0818 | 0.117 |
| +15.90 | 0.0942 | 0.079 | 0.116 |
| +16.15 | 0.0975 | 0.0784 | 0.117 |
| +16.40 | 0.101 | 0.0806 | 0.118 |
| +16.65 | 0.103 | 0.085 | 0.12 |
| +16.90 | 0.104 | 0.0902 | 0.124 |
| +17.15 | 0.104 | 0.0944 | 0.129 |
| +17.40 | 0.104 | 0.0968 | 0.131 |
| +17.65 | 0.104 | 0.098 | 0.129 |
| +17.90 | 0.103 | 0.0984 | 0.126 |
| +18.15 | 0.103 | 0.0974 | 0.121 |
| +18.40 |  |  | 0.117 |
| +18.65 |  |  | 0.113 |
| +18.90 |  |  | 0.111 |
| +19.15 |  |  | 0.107 |
| +19.40 |  |  | 0.102 |
| +19.65 |  |  | 0.0974 |

#### Cl

The curves' zero, the half height of SiCl4's, lies at 29.59 eV on the scale with the file's constant. The cross-sections are in Mb per atom.

| Energy (eV) | Se4Si3Cl4 (S1) | SiCl4 |
| --- | --- | --- |
| -2.65 | 0.00279 | 0.0027 |
| -2.40 | 0.00331 | 0.00318 |
| -2.15 | 0.00399 | 0.00381 |
| -1.90 | 0.00491 | 0.00466 |
| -1.65 | 0.00621 | 0.00585 |
| -1.40 | 0.00813 | 0.00757 |
| -1.15 | 0.0112 | 0.0103 |
| -0.90 | 0.0168 | 0.0149 |
| -0.65 | 0.0288 | 0.0245 |
| -0.40 | 0.0584 | 0.0476 |
| -0.15 | 0.124 | 0.102 |
| +0.10 | 0.22 | 0.195 |
| +0.35 | 0.273 | 0.272 |
| +0.60 | 0.227 | 0.255 |
| +0.85 | 0.134 | 0.165 |
| +1.10 | 0.0707 | 0.086 |
| +1.35 | 0.0489 | 0.0507 |
| +1.60 | 0.0567 | 0.0488 |
| +1.85 | 0.0875 | 0.0742 |
| +2.10 | 0.126 | 0.118 |
| +2.35 | 0.141 | 0.146 |
| +2.60 | 0.119 | 0.128 |
| +2.85 | 0.0835 | 0.0866 |
| +3.10 | 0.0589 | 0.0554 |
| +3.35 | 0.0478 | 0.0405 |
| +3.60 | 0.0451 | 0.0362 |
| +3.85 | 0.0457 | 0.0375 |
| +4.10 | 0.0463 | 0.0399 |
| +4.35 | 0.0455 | 0.0405 |
| +4.60 | 0.0448 | 0.0391 |
| +4.85 | 0.0469 | 0.0388 |
| +5.10 | 0.0541 | 0.0442 |
| +5.35 | 0.0676 | 0.0587 |
| +5.60 | 0.0865 | 0.0832 |
| +5.85 | 0.106 | 0.113 |
| +6.10 | 0.121 | 0.14 |
| +6.35 | 0.131 | 0.157 |
| +6.60 | 0.138 | 0.165 |
| +6.85 | 0.143 | 0.163 |
| +7.10 | 0.143 | 0.155 |
| +7.35 | 0.138 | 0.142 |
| +7.60 | 0.129 | 0.129 |
| +7.85 | 0.119 | 0.118 |
| +8.10 | 0.109 | 0.109 |
| +8.35 | 0.1 | 0.103 |
| +8.60 | 0.0933 | 0.0974 |
| +8.85 | 0.0862 | 0.0896 |
| +9.10 | 0.079 | 0.0814 |
| +9.35 | 0.0727 | 0.0763 |
| +9.60 | 0.068 | 0.0746 |
| +9.85 | 0.065 | 0.0753 |
| +10.10 | 0.0636 | 0.0771 |
| +10.35 | 0.0634 | 0.0773 |
| +10.60 | 0.0636 | 0.0746 |
| +10.85 | 0.0638 | 0.0694 |
| +11.10 | 0.0636 | 0.064 |
| +11.35 | 0.0632 | 0.0592 |
| +11.60 | 0.0626 | 0.0543 |
| +11.85 | 0.0616 | 0.0491 |
| +12.10 | 0.0601 | 0.0457 |
| +12.35 | 0.0587 | 0.0452 |
| +12.60 | 0.0586 | 0.0471 |
| +12.85 | 0.0598 | 0.0508 |
| +13.10 | 0.0618 | 0.0552 |
| +13.35 | 0.0646 | 0.0586 |
| +13.60 | 0.0684 | 0.061 |
| +13.85 | 0.0732 | 0.0647 |
| +14.10 | 0.0784 | 0.0711 |
| +14.35 | 0.0835 | 0.0795 |
| +14.60 | 0.0897 | 0.0875 |
| +14.85 | 0.0979 | 0.0917 |
| +15.10 | 0.106 | 0.0924 |
| +15.35 | 0.111 | 0.0944 |
| +15.60 | 0.113 | 0.101 |
| +15.85 | 0.115 | 0.111 |
| +16.10 | 0.117 | 0.121 |
| +16.35 | 0.12 | 0.13 |
| +16.60 | 0.126 | 0.135 |
| +16.85 | 0.13 | 0.137 |
| +17.10 | 0.134 | 0.134 |
| +17.35 | 0.136 | 0.131 |
| +17.60 | 0.136 | 0.129 |
| +17.85 | 0.134 | 0.128 |
| +18.10 | 0.132 | 0.126 |
| +18.35 | 0.131 | 0.126 |
| +18.60 | 0.129 | 0.126 |
| +18.85 | 0.127 | 0.126 |
| +19.10 | 0.124 | 0.126 |

#### Se

The curves' zero, the half height of SiSe2's, lies at 308.51 eV on the scale with the file's constant. The cross-sections are in Mb per atom.

| Energy (eV) | Se4Si3Cl4 (S1) | SiSe2 |
| --- | --- | --- |
| -2.70 | 0.00072 | 0.000688 |
| -2.45 | 0.000854 | 0.000815 |
| -2.20 | 0.00102 | 0.000975 |
| -1.95 | 0.00125 | 0.00118 |
| -1.70 | 0.00156 | 0.00147 |
| -1.45 | 0.00201 | 0.00187 |
| -1.20 | 0.00269 | 0.00249 |
| -0.95 | 0.00386 | 0.00351 |
| -0.70 | 0.0062 | 0.00549 |
| -0.45 | 0.0117 | 0.0101 |
| -0.20 | 0.0245 | 0.0208 |
| +0.05 | 0.0462 | 0.0402 |
| +0.30 | 0.0661 | 0.0605 |
| +0.55 | 0.0672 | 0.0656 |
| +0.80 | 0.0521 | 0.0543 |
| +1.05 | 0.0375 | 0.041 |
| +1.30 | 0.0298 | 0.0333 |
| +1.55 | 0.0265 | 0.0292 |
| +1.80 | 0.0248 | 0.0266 |
| +2.05 | 0.024 | 0.0252 |
| +2.30 | 0.0242 | 0.0249 |
| +2.55 | 0.0246 | 0.0251 |
| +2.80 | 0.0243 | 0.025 |
| +3.05 | 0.0231 | 0.0242 |
| +3.30 | 0.0213 | 0.0224 |
| +3.55 | 0.0195 | 0.0204 |
| +3.80 | 0.0188 | 0.019 |
| +4.05 | 0.0189 | 0.0188 |
| +4.30 | 0.0184 | 0.0187 |
| +4.55 | 0.0167 | 0.018 |
| +4.80 | 0.0148 | 0.0167 |
| +5.05 | 0.0143 | 0.0157 |
| +5.30 | 0.0152 | 0.0158 |
| +5.55 | 0.0171 | 0.0168 |
| +5.80 | 0.0196 | 0.0183 |
| +6.05 | 0.0221 | 0.0199 |
| +6.30 | 0.0238 | 0.0214 |
| +6.55 | 0.0247 | 0.0224 |
| +6.80 | 0.0252 | 0.0232 |
| +7.05 | 0.0254 | 0.0241 |
| +7.30 | 0.0255 | 0.0245 |
| +7.55 | 0.0258 | 0.0243 |
| +7.80 | 0.0262 | 0.024 |
| +8.05 | 0.0262 | 0.0239 |
| +8.30 | 0.0256 | 0.0238 |
| +8.55 | 0.0245 | 0.0238 |
| +8.80 | 0.0233 | 0.0236 |
| +9.05 | 0.0222 | 0.0233 |
| +9.30 | 0.0213 | 0.0231 |
| +9.55 | 0.0211 | 0.023 |
| +9.80 | 0.0213 | 0.0226 |
| +10.05 | 0.0212 | 0.0221 |
| +10.30 | 0.0203 | 0.0217 |
| +10.55 | 0.0193 | 0.0215 |
| +10.80 | 0.0186 | 0.0212 |
| +11.05 | 0.0186 | 0.0209 |
| +11.30 | 0.0191 | 0.0208 |
| +11.55 | 0.0195 | 0.0207 |
| +11.80 | 0.0194 | 0.0204 |
| +12.05 | 0.0191 | 0.0197 |
| +12.30 | 0.0189 | 0.0188 |
| +12.55 | 0.0186 | 0.0182 |
| +12.80 | 0.0183 | 0.0179 |
| +13.05 | 0.0181 | 0.0179 |
| +13.30 | 0.0179 | 0.018 |
| +13.55 | 0.0178 | 0.0184 |
| +13.80 | 0.0181 | 0.019 |
| +14.05 | 0.019 | 0.0195 |
| +14.30 | 0.0202 | 0.0198 |
| +14.55 | 0.021 | 0.0199 |
| +14.80 | 0.0213 | 0.0198 |
| +15.05 | 0.0212 | 0.0199 |
| +15.30 | 0.0209 | 0.02 |
| +15.55 | 0.0204 | 0.0198 |
| +15.80 | 0.0201 | 0.0194 |
| +16.05 | 0.0201 | 0.0192 |
| +16.30 | 0.0202 | 0.0193 |
| +16.55 | 0.0204 | 0.0199 |
| +16.80 | 0.0206 | 0.0211 |
| +17.05 | 0.0208 | 0.0222 |
| +17.30 | 0.0209 | 0.0228 |
| +17.55 | 0.021 | 0.023 |
| +17.80 | 0.0213 | 0.023 |
| +18.05 | 0.0217 | 0.0228 |
| +18.30 | 0.0221 | 0.0223 |
| +18.55 | 0.0226 | 0.022 |
| +18.80 | 0.0231 | 0.0222 |
| +19.05 | 0.023 | 0.0224 |

| Element | Phase | Fitted shift (eV) | The fit's uncertainty (eV) | Difference of image energies (eV) |
| --- | --- | --- | --- | --- |
| Cl | Se4Si3Cl4 (S1) | -0.07 | 0.04 | 0.26 |
| Se | Se4Si3Cl4 (S1) | -0.06 | 0.02 | 0.08 |

| Element | Phase | Reference | Up to five most prominent maxima, in eV (height in Mb) | Misfit to the reference (%) | Shift that aligns them (eV) |
| --- | --- | --- | --- | --- | --- |
| Si | Se4Si3Cl4 (S1) | SiSe2 | +0.6 (0.398), +2.5 (0.601), +8.1 (0.14) | 43.1 | shapes differ |
| Si | SiSe2 | SiSe2 | +0.7 (0.575), +10.5 (0.115) | the reference |  |
| Si | SiCl4 | SiSe2 | +2.6 (1.43), +7.9 (0.235) | 48.9 | shapes differ |
| Cl | Se4Si3Cl4 (S1) | SiCl4 | +0.3 (0.273), +2.3 (0.142), +7.0 (0.144), +17.4 (0.136) | 9.0 | -0.07 ± 0.26 |
| Cl | SiCl4 | SiCl4 | +0.4 (0.278), +2.4 (0.146), +6.7 (0.165), +16.8 (0.137) | the reference |  |
| Se | Se4Si3Cl4 (S1) | SiSe2 | +0.4 (0.0694), +7.9 (0.0263) | 5.3 | -0.06 ± 0.08 |
| Se | SiSe2 | SiSe2 | +0.5 (0.0662), +7.3 (0.0245) | the reference |  |

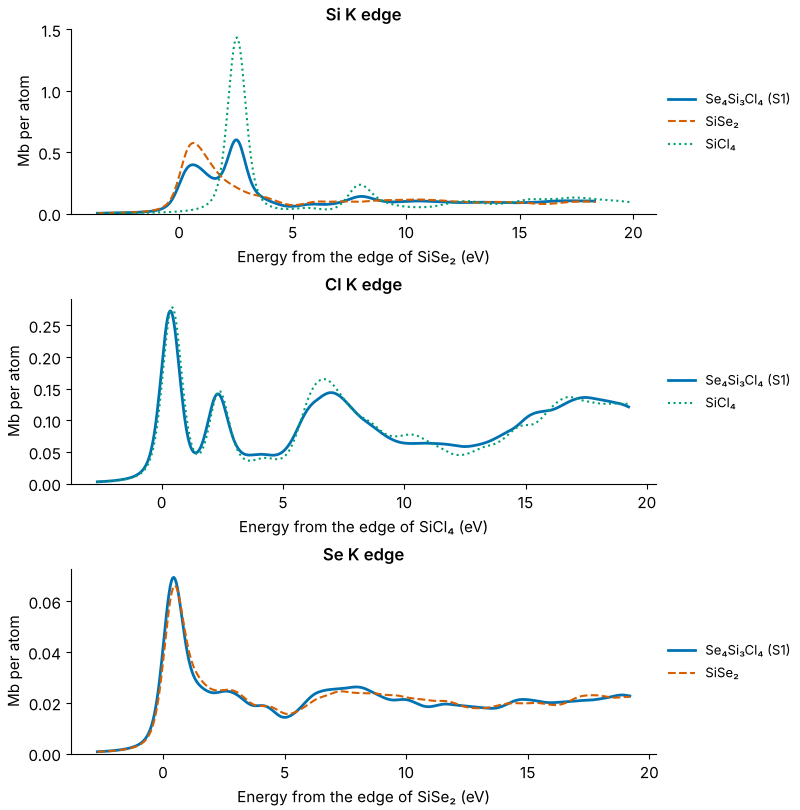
The K edges of a powder of Se4Si3Cl4 (S1) and of its competing phases, with a whole core hole, in r²SCAN. Lines are broadened by a Gaussian of 0.7 eV and a Lorentzian of 0.4 eV. The hole's lifetime isn't included, and would blur a heavy element's edge much more.

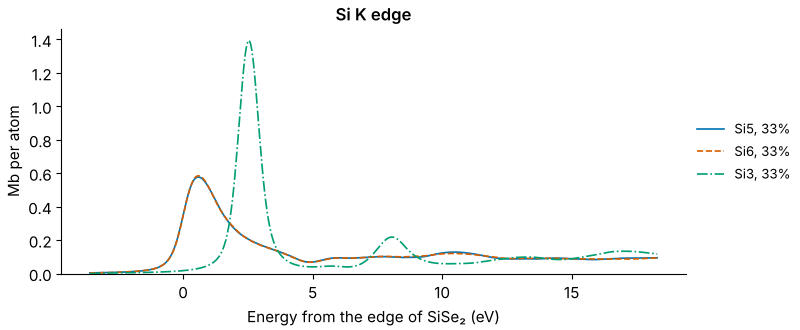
The K edges of single sites of Se4Si3Cl4 (S1), each with the share of the element's atoms that it stands for.


Each is the whole time from the start to the converged result. Like runs can differ several times over from one machine to another.

```
```

## Surface energies, cleavage and equilibrium shape of Se₄Si₃Cl₄, polymorph S1

### Set-up

The slabs are cut from polymorph S1, as DFT relaxed it. Miller indices refer to the conventional P1 cell with a = 6.202, b = 8.003 and c = 12.420 Å, α = 98.3°, β = 91.3° and γ = 90.0°.

A face's energy γ is what it costs to make a unit of its area, found from a slab with two faces: γ = (E_slab − N e_crystal)/2A, where the slab has N atoms and A is the area of one side. It sets which faces a crystal shows, where it cleaves, and how much small particles or thin films pay for their surface.

The many faces and cuts are ranked first in PET-MAD, an open machine-learned potential trained on r²SCAN, with the D3 dispersion correction added. The faces tried are the lattice's densest planes and those whose planes of atoms lie furthest apart. Each is cut between every two planes of atoms, through a plane whose atoms can be shared between the two sides, and along the path that breaks the weakest bonds, which needn't be flat. Every slab has the crystal's own composition. The lowest cuts are relaxed with their middle held, first in their own symmetry and then after a random shake of 0.1 Å.

### The ranking in PET-MAD

| Face | Spacing of lattice planes (Å) | Widest empty space between planes of atoms (Å) | Faces of its kind, with their opposites |
| --- | --- | --- | --- |
| (001) | 12.29 | 2.92 | 2 |
| (010) | 7.92 | 1.08 | 2 |
| (0 1 −1) | 7.14 | 0.77 | 2 |
| (011) | 6.26 | 0.47 | 2 |
| (100) | 6.20 | 0.76 | 2 |
| (1 0 −1) | 5.59 | 0.59 | 2 |
| (101) | 5.48 | 0.77 | 2 |
| (0 1 −2) | 5.23 | 0.77 | 2 |
| (1 −1 0) | 4.89 | 0.61 | 2 |
| (110) | 4.87 | 0.83 | 2 |
| (201) | 2.99 | 1.54 | 2 |
| (3 −2 0) | 1.83 | 1.42 | 2 |
| (−1 2 5) | 1.88 | 1.39 | 2 |
| (−1 2 1) | 3.14 | 1.38 | 2 |

For the cuts that were relaxed the program returned the following, with energies in J/m². Each relaxation has at most 90 steps, and a shake is kept only if it gains over 0.02 J/m² and 4%. A result is rejected if an atom moves over 3 Å, atoms come too close, the slab swells by 2.4 Å or its surface energy falls below −0.03 J/m², which may also drop a real reconstruction. Broken bonds are counted for one surface cell, whose area is given. A bond's cutoff is put in the widest gap among that pair's distances in the crystal, between 1.15 and 1.4 times the shortest, which gives 2.90 Å for Se–Si and 2.58 Å for Cl–Si.

| Face | Atoms | Area (Å²) | Like sides | Broken bonds | Largest move (Å) | As cut | Relaxed | Shaken |
| --- | --- | --- | --- | --- | --- | --- | --- | --- |
| (001) | 44 | 49.6 | no | none | 0.12 | 0.099 | 0.098 | 0.098 |
| (001) | 44 | 49.6 | no | none | 0.11 | 0.100 | 0.099 | 0.100 |
| (001) | 44 | 49.6 | no | none | 0.09 | 0.128 | 0.128 | 0.127 |
| (0 1 −2) | 66 | 116.5 | no | 2 Se–Si | 2.61 | 0.425 | 0.277 | 0.277 |
| (0 1 −2) | 66 | 116.5 | no | 2 Se–Si | 1.22 | 0.405 | 0.278 | 0.278 |
| (0 1 −2) | 66 | 116.5 | no | 2 Se–Si | 2.12 | 0.434 | 0.303 (cut to 40 steps, as more were rejected) | 0.303 |
| (011) | 66 | 97.4 | no | 2 Se–Si | 0.99 | 0.468 | 0.318 | 0.318 |
| (011) | 66 | 97.4 | no | 2 Se–Si | 2.87 | 0.491 | 0.330 (cut to 40 steps, as more were rejected) | rejected |
| (−1 2 5) | 110 | 323.6 | no | 4 Se–Si | 1.94 | 0.394 | 0.339 | 0.339 |
| (−1 2 5) | 110 | 323.6 | no | 4 Se–Si | 0.75 | 0.387 | 0.342 | 0.342 |
| (0 1 −1) | 44 | 85.4 | no | 2 Se–Si | 0.85 | 0.514 | 0.343 | 0.343 |
| (−1 2 5) | 110 | 323.6 | no | 4 Se–Si | 0.62 | 0.394 | 0.345 (cut to 15 steps, as more were rejected) | rejected |
| (0 1 −2) | 66 | 116.5 | no | 2 Se–Si | 1.13 | 0.432 | 0.347 | 0.347 |
| (0 1 −1) | 44 | 85.4 | no | 2 Se–Si | 2.93 | 0.548 | 0.352 | 0.352 |
| (0 1 −1) | 44 | 85.4 | no | 2 Se–Si | 1.11 | 0.528 | 0.356 | 0.356 |
| (0 1 −1) | 44 | 85.4 | no | 2 Se–Si, 2 Cl–Si | 2.21 | 1.372 | 0.361 (cut to 40 steps, as more were rejected) | rejected |
| (010) | 44 | 77.0 | no | 2 Se–Si | 1.00 | 0.555 | 0.363 | 0.363 |
| (010) | 44 | 77.0 | no | 2 Se–Si | 0.98 | 0.562 | 0.370 | 0.370 |
| (101) | 66 | 111.2 | no | 4 Se–Si | 2.22 | 0.823 | 0.375 | 0.375 |
| (010) | 44 | 77.0 | no | 2 Se–Si | 2.78 | 0.593 | 0.389 (cut to 40 steps, as more were rejected) | rejected |
| (1 −1 0) | 66 | 124.7 | no | 2 Se–Si | 1.02 | 0.549 | 0.390 | 0.389 |
| (011) | 66 | 97.4 | no | 2 Se–Si | 1.19 | 0.494 | 0.390 | 0.390 |
| (101) | 66 | 111.2 | no | 2 Se–Si | 0.69 | 0.556 | 0.398 | 0.398 |
| (101) | 66 | 111.2 | no | 2 Se–Si | 0.69 | 0.555 | 0.399 | 0.399 |
| (110) | 66 | 125.1 | no | 2 Se–Si | 0.70 | 0.514 | 0.409 | 0.409 |
| (−1 2 1) | 66 | 194.2 | no | 4 Se–Si | 0.73 | 0.556 | 0.418 | 0.418 |
| (1 0 −1) | 66 | 109.1 | no | 2 Se–Si | 0.70 | 0.574 | 0.419 | 0.419 |
| (0 1 −1) | 44 | 85.4 | no | 2 Se–Si | 1.62 | 0.553 | 0.425 | 0.425 |
| (1 −1 0) | 66 | 124.7 | no | 2 Se–Si | 0.71 | 0.526 | 0.427 | 0.427 |
| (201) | 88 | 204.0 | no | 4 Se–Si | 0.72 | 0.597 | 0.430 | 0.430 |
| (201) | 88 | 204.0 | no | 4 Se–Si | 0.69 | 0.600 | 0.433 | 0.433 |
| (100) | 66 | 98.4 | no | 2 Se–Si | 0.72 | 0.614 | 0.436 | 0.436 |
| (100) | 66 | 98.4 | no | 2 Se–Si | 0.71 | 0.614 | 0.439 | 0.439 |
| (100) | 66 | 98.4 | no | 2 Se–Si | 0.69 | 0.630 | 0.454 | 0.454 |
| (1 −1 0) | 66 | 124.7 | no | 2 Se–Si | 0.73 | 0.546 | 0.455 | 0.455 |
| (1 0 −1) | 132 | 218.2 | no | 8 Se–Si | 1.92 | 0.850 | 0.461 | 0.461 |
| (010) | 44 | 77.0 | no | 2 Se–Si | 1.23 | 0.595 | 0.464 | 0.464 |
| (1 0 −1) | 66 | 109.1 | no | 4 Se–Si | 1.99 | 0.792 | 0.467 | 0.467 |
| (−1 2 1) | 66 | 194.2 | no | 4 Se–Si | 1.23 | 0.564 | 0.474 | 0.474 |
| (201) | 88 | 204.0 | no | 4 Se–Si | 0.68 | 0.606 | 0.488 | 0.488 |
| (−1 2 1) | 66 | 194.2 | no | 4 Se–Si | 0.60 | 0.573 | 0.489 (cut to 15 steps, as more were rejected) | rejected |
| (101) | 132 | 222.4 | no | 6 Se–Si | 1.86 | 0.713 | 0.491 | 0.491 |
| (101) | 132 | 222.4 | no | 6 Se–Si | 2.53 | 0.714 | 0.493 | rejected |
| (1 −1 0) | 66 | 124.7 | no | 4 Se–Si | 2.60 | 0.774 | 0.495 | 0.495 |
| (1 −1 0) | 66 | 124.7 | no | 4 Se–Si | 2.59 | 0.773 | 0.496 | 0.496 |
| (100) | 66 | 98.4 | no | 4 Se–Si | 1.99 | 0.860 | 0.502 | 0.502 |
| (3 −2 0) | 110 | 332.3 | no | 6 Se–Si | 0.95 | 0.574 | 0.503 | 0.503 |
| (1 0 −1) | 66 | 109.1 | no | 4 Se–Si | 2.00 | 0.910 | 0.514 | 0.514 |
| (1 −1 0) | 66 | 124.7 | no | 6 Se–Si | 2.37 | 0.951 | 0.524 | 0.524 |
| (3 −2 0) | 110 | 332.3 | no | 6 Se–Si | 0.74 | 0.571 | 0.526 | 0.526 |
| (100) | 132 | 196.7 | no | 6 Se–Si | 2.09 | 0.795 | 0.533 | 0.533 |
| (011) | 66 | 97.4 | no | 4 Se–Si | 1.91 | 0.919 | 0.557 | 0.557 |
| (011) | 66 | 97.4 | no | 4 Se–Si | 1.85 | 0.920 | 0.557 | 0.557 |
| (−1 2 1) | 66 | 194.2 | no | 1 Cl–Si, 4 Se–Si | 2.80 | 0.785 | 0.579 | 0.579 |
| (011) | 66 | 97.4 | no | 2 Se–Si, 2 Cl–Si | 2.65 | 1.236 | 0.643 | rejected |
| (0 1 −2) | 66 | 116.5 | no | 2 Se–Si, 1 Cl–Si | 1.74 | 0.791 | 0.645 | 0.645 |
| (110) | 66 | 125.1 | no | 2 Se–Si, 1 Cl–Si | 2.41 | 0.872 | 0.656 | 0.656 |
| (110) | 66 | 125.1 | no | 2 Se–Si, 1 Cl–Si | 2.35 | 0.872 | 0.659 | 0.659 |
| (3 −2 0) | 110 | 332.3 | no | 12 Se–Si, 2 Cl–Si | 2.74 | 1.054 | 0.695 | 0.695 |
| (−1 2 5) | 110 | 323.6 | no | 4 Cl–Si, 8 Se–Si | 1.91 | 0.951 | 0.705 | 0.705 |
| (3 −2 0) | 110 | 332.3 | no | 8 Se–Si, 2 Cl–Si | 1.24 | 0.863 | 0.733 (cut to 15 steps, as more were rejected) | rejected |
| (201) | 88 | 204.0 | no | 4 Se–Si, 2 Cl–Si | 1.09 | 0.946 | 0.742 | 0.742 |
| (−1 2 1) | 66 | 194.2 | no | 4 Se–Si, 2 Cl–Si | 1.40 | 0.932 | 0.759 (cut to 40 steps, as more were rejected) | rejected |
| (0 1 −1) | 44 | 85.4 | no | 1 Cl–Si, 2 Se–Si | 2.24 | 1.028 | 0.777 | 0.777 |
| (201) | 88 | 204.0 | no | 6 Se–Si, 2 Cl–Si | 2.54 | 1.115 | 0.792 | 0.786 |
| (110) | 66 | 125.1 | no | 1 Cl–Si, 4 Se–Si | 2.33 | 1.153 | 0.799 | 0.799 |
| (010) | 44 | 77.0 | no | 2 Se–Si, 1 Cl–Si | 1.42 | 1.070 | 0.832 (cut to 40 steps, as more were rejected) | rejected |
| (−1 2 5) | 110 | 323.6 | no | 4 Cl–Si, 8 Se–Si | 1.35 | 1.130 | 0.893 (cut to 15 steps, as more were rejected) | rejected |
| (001) | 44 | 49.6 | no | 4 Se–Si | 1.18 | 1.594 | 0.942 | 0.942 |
| (001) | 44 | 49.6 | no | 2 Cl–Si | 2.37 | 1.570 | 1.013 | 1.009 |
| (1 0 −1) | 66 | 109.1 | no | 4 Se–Si, 2 Cl–Si | 1.95 | 1.501 | 1.080 (cut to 40 steps, as more were rejected) | rejected |
| (110) | 66 | 125.1 | no | 2 Cl–Si, 6 Se–Si | 1.99 | 1.523 | 1.106 (cut to 40 steps, as more were rejected) | rejected |
| (0 1 −2) | 66 | 116.5 | no | 6 Se–Si, 2 Cl–Si | 1.42 | 1.768 | 1.177 (cut to 15 steps, as more were rejected) | rejected |

A face's best cut is its lowest, though a tie within 5% goes to one with like sides, and then to the one with fewest atoms.

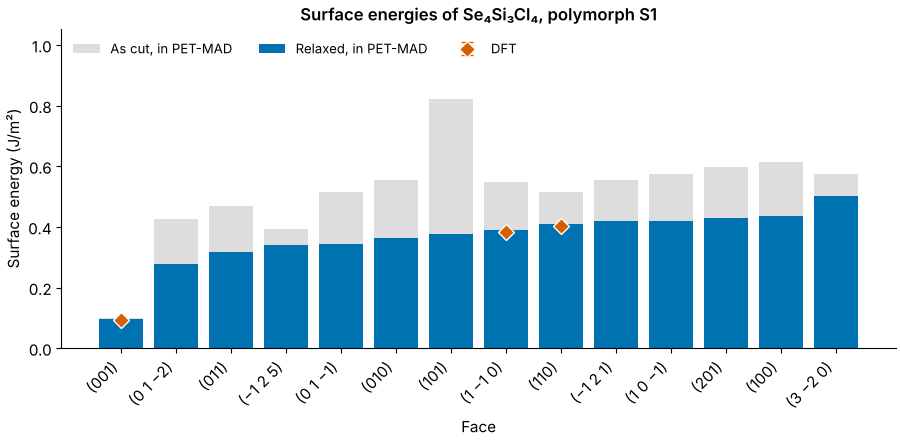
The energy of each face's best cut, before and after relaxing in PET-MAD, and in DFT for the faces that were run there, with their numerical errors where those are larger than the markers.

### The equilibrium shape

By Wulff's construction, the shape of least surface energy for its volume has each face at a distance from the centre in proportion to its γ. A face whose plane lies outside the others' doesn't appear. Where a slab's sides differ, both get their mean energy.

| Face | γ (J/m²) | Share of the area |
| --- | --- | --- |
| (001) | 0.098 | 62% |
| (0 1 −2) | 0.277 | 4% |
| (011) | 0.318 | 3% |
| (−1 2 5) | 0.339 | none |
| (0 1 −1) | 0.343 | 2% |
| (010) | 0.363 | 5% |
| (101) | 0.375 | 5% |
| (1 −1 0) | 0.390 | 9% |
| (110) | 0.409 | 7% |
| (−1 2 1) | 0.418 | none |
| (1 0 −1) | 0.419 | 1% |
| (201) | 0.430 | none |
| (100) | 0.436 | 1% |
| (3 −2 0) | 0.503 | none |

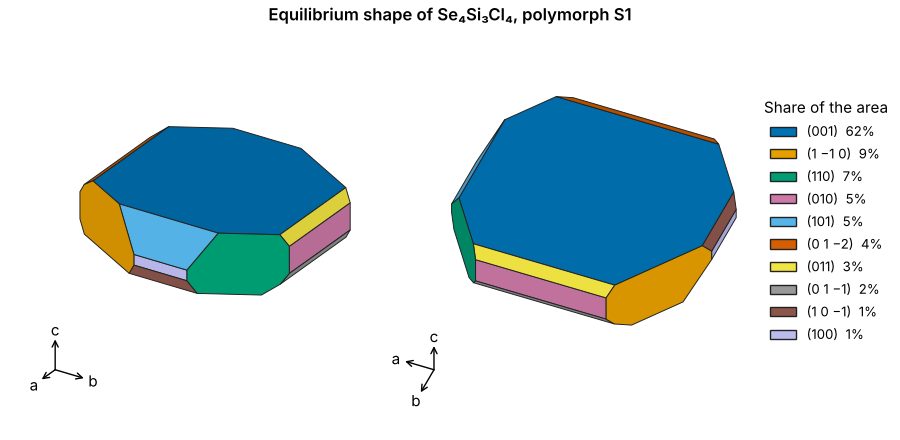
The equilibrium shape by Wulff's construction from PET-MAD's surface energies, seen from two directions. Faces that symmetry makes equal share a colour with their opposites, and the arrows are the cell's edges.

The mean over the area is Σ share × γ = 0.200 J/m², and the faces' spread about it is 67% of that. With the distances in units of γ, the shape has an area of 1.464 and a volume of 0.09776, so its shape factor A/V^(2/3) is 6.90, against (36π)^(1/3) = 4.84 for a sphere. The crystal has 27.72 Å³ an atom, so a particle whose volume is that of a cube of side L has a surface energy per atom of 12.50 meV/Å² × 6.90 × 27.72 Å³/L, which is 48 meV for 5 nm, 12 meV for 20 nm and 2 meV for 100 nm.

### Slabs in DFT

The faces (001), (1 −1 0) and (110) are calculated in r²SCAN+rVV10, in VASP with a 600 eV cutoff. Each run starts from PET-MAD's slab. After each DFT point, the next geometry is the least of PET-MAD's energy with its slope corrected to DFT's forces, within 0.2 Å.

#### The (001) face

The slab has 44 atoms in 2 repeats of the crystal, and as cut is 21.7 Å thick between its outermost atoms, with 13.9 Å of vacuum. Its surface cell is 6.202 by 8.003 Å at 90.0°, with an area of 49.63 Å², and its k-mesh is 3×3×1. The cut breaks no bond of the crystal's first shells. Its two sides differ, so a dipole correction is applied, and the energy is the mean of the two. The 22 atoms nearest the middle are held.

The crystal itself is calculated first, in a cell with the same surface vectors and a 3×3×2 mesh, so that errors of the mesh cancel. VASP printed:

```
  FREE ENERGIE OF THE ION-ELECTRON SYSTEM (eV)
  ---------------------------------------------------
  free  energy   TOTEN  =      -232.17379899 eV

  energy  without entropy=     -232.17379899  energy(sigma->0) =     -232.17379899

 POSITION                                       TOTAL-FORCE (eV/Angst)
 -----------------------------------------------------------------------------------
      2.36779      6.34541      8.27581         0.010921      0.003911     -0.008151
      5.47251      4.51211      8.28123         0.010660     -0.000137     -0.015328
      3.73918      4.50038      2.18926        -0.000190     -0.002338      0.003711
      5.90094      0.54823      3.73046        -0.000113      0.007882     -0.002624
      1.32392      8.51154      9.92886        -0.011487     -0.000230      0.012162
      4.42314      2.34517      9.92495        -0.010777     -0.006585      0.014995
      5.99513      0.55932      1.71059        -0.002052      0.006599     -0.008808
      2.81797      2.85215      1.45871        -0.001610      0.012030      0.002208
      0.61351      6.88619      4.42414        -0.001693      0.004778      0.000977
      5.67561      4.49645      1.60562         0.000890      0.001284     -0.000455
      2.82431      6.16543      1.49395        -0.001839     -0.004689      0.000831
      3.96252      8.55349      4.31508        -0.002371      0.001905     -0.001424
      0.61975      2.19693      4.46103         0.000659     -0.012819     -0.000729
      3.64366      4.49147      4.20931         0.001971     -0.009682      0.005911
      1.53800      8.38681      7.66340        -0.028401     -0.030313     -0.008684
      4.61184      2.48934      7.65531        -0.025270      0.034304     -0.011585
      2.15273      6.47001     10.54131         0.030579      0.030241      0.009603
      5.28284      4.36820     10.55076         0.027273     -0.035647      0.010307
      2.32144      2.34785     10.82824        -0.003905      0.030183      0.000350
      5.41432      8.49919     10.80088        -0.002670     -0.023650      0.005036
      4.47941      6.36042      7.40465         0.003600      0.022842     -0.006316
      1.37265      4.50561      7.37841         0.005826     -0.029867     -0.001987
 -----------------------------------------------------------------------------------
    total drift:                                0.000594      0.000072      0.002439
```

Its 22 atoms have −232.1738 eV, or −10.55335 eV each, and its largest force is 0.046 eV/Å. Those leftover forces are taken off the slab's, and the work that they do is added back to its energy, so that only the face moves the atoms.

The slab's point 1:

```
       N       E                     dE             d eps       ncg     rms          rms(c)
DAV:   1    -0.463872908110E+03   -0.46387E+03   -0.68425E+00  1896   0.769E+00    0.659E+00
DAV:   2    -0.463816969303E+03    0.55939E-01   -0.32356E-01  2176   0.127E+00    0.586E+00
DAV:   3    -0.463769418969E+03    0.47550E-01   -0.19974E-01  2072   0.897E-01    0.226E+00
DAV:   4    -0.463779926572E+03   -0.10508E-01   -0.66908E-02  2232   0.470E-01    0.470E-01
DAV:   5    -0.463770485769E+03    0.94408E-02   -0.17181E-02  1976   0.263E-01    0.226E-01
DAV:   6    -0.463769723343E+03    0.76243E-03   -0.65860E-03  2184   0.138E-01    0.118E-01
DAV:   7    -0.463769646649E+03    0.76694E-04   -0.61171E-04  2160   0.477E-02    0.105E-01
DAV:   8    -0.463769455431E+03    0.19122E-03   -0.36446E-05  1672   0.236E-02    0.896E-02
DAV:   9    -0.463768945221E+03    0.51021E-03   -0.35899E-04  2224   0.790E-02    0.335E-02
DAV:  10    -0.463768763264E+03    0.18196E-03   -0.51531E-04  2256   0.602E-02    0.372E-02
DAV:  11    -0.463768763943E+03   -0.67865E-06   -0.32302E-04  2080   0.356E-02    0.231E-02
DAV:  12    -0.463768743133E+03    0.20810E-04   -0.18642E-05  1536   0.161E-02    0.227E-02
DAV:  13    -0.463768740755E+03    0.23775E-05   -0.22752E-05  1620   0.168E-02
   1 F= -.46376874E+03 E0= -.46376874E+03  d E =-.931156E-14

  FREE ENERGIE OF THE ION-ELECTRON SYSTEM (eV)
  ---------------------------------------------------
  free  energy   TOTEN  =      -463.76874076 eV

  energy  without entropy=     -463.76874076  energy(sigma->0) =     -463.76874076

 dipolmoment           0.000000      0.000000     -0.037051 electrons x Angstroem

 POSITION                                       TOTAL-FORCE (eV/Angst)
 -----------------------------------------------------------------------------------
      2.37903      6.34356      7.84003         0.002075      0.014614     -0.061738
      5.48197      4.51124      7.84781         0.023736     -0.010264     -0.058358
      4.42480      2.34448      9.49348        -0.007729     -0.014068     -0.018161
      1.32409      0.50952      9.48550        -0.014320     -0.001045     -0.021196
      4.02949      6.29190     14.04780         0.000556     -0.001370      0.001492
      6.19125      2.33974     15.58900        -0.000066      0.007912     -0.005296
      2.66044      0.13414     20.13435         0.008997      0.003022     -0.010834
      5.76282      6.30362     20.13977         0.011557     -0.000042     -0.016934
      4.71345      4.13669     21.78349        -0.008612     -0.003629      0.013528
      1.61657      2.30027     21.78740        -0.011209      0.000297      0.007535
      4.30936      0.09175     26.30765        -0.012072     -0.009039     -0.039776
      0.28226      4.12120     27.95176        -0.008254      0.005027     -0.083138
      3.10828      4.64367     13.31724        -0.001162      0.014965      0.001540
      3.11462      7.95695     13.35248         0.000453     -0.007683      0.002424
      5.96592      6.28797     13.46416        -0.002592      0.000210      0.001418
      0.08380      2.35084     13.56912        -0.000960      0.004703     -0.004874
      3.93397      6.28299     16.06785         0.002492     -0.008758      0.002227
      4.25517      2.34223     16.17361        -0.000515      0.001151     -0.004812
      0.90616      0.67492     16.28267        -0.001808      0.006130     -0.002098
      0.91006      3.98845     16.31957        -0.000318     -0.013505     -0.003638
      3.39348      6.43841     25.58336         0.004649      0.028091      0.029374
      3.39617      1.75136     25.59739         0.000898     -0.012073      0.035165
      0.04699      0.08338     25.73366        -0.005477      0.000216      0.026453
      0.41254      4.10072     25.93021         0.000572      0.005552      0.049993
      4.19797      0.09231     28.32517         0.012328     -0.008942      0.031625
      4.53488      4.12504     28.48972         0.035695     -0.002788      0.008433
      1.18931      2.47192     28.69380        -0.016810      0.026819     -0.004269
      1.18899      5.78086     28.67088        -0.017243     -0.034583     -0.001788
      1.38460      4.50136      6.94981        -0.020195     -0.015975      0.007435
      4.48798      6.35312      6.95453        -0.014094      0.010494      0.026025
      4.62839      2.48221      7.22571        -0.018985      0.068822      0.021237
      1.54294      0.37859      7.21770        -0.022551     -0.068948      0.037945
      2.15677      6.47624     10.10368         0.043283      0.026010      0.014143
      5.27622      4.37191     10.11552         0.033382     -0.024339      0.030455
      5.41871      0.49614     10.36861         0.002183     -0.024630      0.010614
      2.31884      2.34813     10.38577        -0.001142      0.034138      0.005743
      1.66296      6.29713     19.23695         0.005741     -0.030697     -0.005305
      4.77206      0.14916     19.26319         0.003377      0.023483     -0.008403
      4.90215      4.28086     19.51384        -0.026250      0.033690     -0.013797
      1.83065      2.17554     19.52194        -0.028692     -0.029110     -0.010539
      2.44538      0.25874     22.39985         0.028849      0.027582     -0.003736
      5.57315      6.15972     22.40930         0.028255     -0.038439      0.006637
      5.70697      2.28792     22.65941         0.002885     -0.015567      0.010695
      2.61175      4.13937     22.68678        -0.010908      0.032564     -0.003446
 -----------------------------------------------------------------------------------
    total drift:                                0.003504     -0.003871      0.020418
```

The slab's point 2, which is its lowest:

```
       N       E                     dE             d eps       ncg     rms          rms(c)
DAV:   1    -0.463711799592E+03   -0.46371E+03   -0.10806E+01  1800   0.514E+00    0.124E+00
DAV:   2    -0.463770791597E+03   -0.58992E-01   -0.61129E-01  2304   0.149E+00    0.377E-01
DAV:   3    -0.463771795249E+03   -0.10037E-02   -0.78804E-03  2032   0.192E-01    0.311E-01
DAV:   4    -0.463771594867E+03    0.20038E-03   -0.71848E-04  2224   0.551E-02    0.244E-01
DAV:   5    -0.463771970326E+03   -0.37546E-03   -0.30687E-03  1960   0.109E-01    0.936E-02
DAV:   6    -0.463772158123E+03   -0.18780E-03   -0.96307E-04  2200   0.536E-02    0.570E-02
DAV:   7    -0.463772147671E+03    0.10452E-04   -0.39817E-05  1696   0.149E-02
   1 F= -.46377215E+03 E0= -.46377215E+03  d E =-.641254E-15

  FREE ENERGIE OF THE ION-ELECTRON SYSTEM (eV)
  ---------------------------------------------------
  free  energy   TOTEN  =      -463.77214767 eV

  energy  without entropy=     -463.77214767  energy(sigma->0) =     -463.77214767

 dipolmoment           0.000000      0.000000     -0.028994 electrons x Angstroem

 POSITION                                       TOTAL-FORCE (eV/Angst)
 -----------------------------------------------------------------------------------
      2.37141      6.34198      7.83278         0.009994      0.002564     -0.005425
      5.47827      4.51359      7.84491         0.008568     -0.002302     -0.011171
      4.43143      2.34425      9.49311        -0.012662     -0.003838      0.016609
      1.32892      0.50728      9.48516        -0.011548     -0.000013      0.015973
      4.02949      6.29190     14.04780         0.000817     -0.002631      0.000632
      6.19125      2.33974     15.58900        -0.000463      0.008286     -0.004966
      2.66044      0.13414     20.13435         0.011009      0.003472     -0.010168
      5.76282      6.30362     20.13977         0.010389      0.000633     -0.016179
      4.71345      4.13669     21.78349        -0.010070     -0.004172      0.014460
      1.61657      2.30027     21.78740        -0.010489      0.000852      0.010194
      4.30906      0.09189     26.33757        -0.000537     -0.003668      0.016194
      0.28175      4.11759     27.93979        -0.001733      0.005851     -0.001460
      3.10828      4.64367     13.31724        -0.001995      0.013258     -0.002733
      3.11462      7.95695     13.35248        -0.001024     -0.005600     -0.003454
      5.96592      6.28797     13.46416        -0.000121      0.000553     -0.001634
      0.08380      2.35084     13.56912        -0.000450      0.004531     -0.008709
      3.93397      6.28299     16.06785         0.002277     -0.008327      0.007259
      4.25517      2.34223     16.17361        -0.002581      0.000985     -0.000892
      0.90616      0.67492     16.28267        -0.000842      0.004179      0.002371
      0.91006      3.98845     16.31957         0.000672     -0.011343      0.000866
      3.38888      6.44153     25.61547        -0.001777      0.013636      0.007114
      3.39428      1.75344     25.63666        -0.004182     -0.003790      0.008545
      0.04485      0.08384     25.75927         0.002518      0.001642      0.006518
      0.40920      4.10075     25.92158        -0.001242      0.005933     -0.016096
      4.20954      0.08772     28.35698         0.005173     -0.009516      0.012449
      4.53939      4.11471     28.49044        -0.002039     -0.002307     -0.001375
      1.19293      2.47195     28.68206        -0.000334     -0.000058     -0.005763
      1.18374      5.77611     28.66472        -0.000431     -0.010769     -0.004063
      1.37471      4.50459      6.93920         0.005080     -0.030006     -0.004381
      4.48171      6.35546      6.95800         0.002856      0.023306     -0.010321
      4.62202      2.48760      7.22638        -0.022830      0.035060     -0.010829
      1.53463      0.37540      7.21865        -0.025828     -0.030129     -0.009045
      2.16183      6.47261     10.09877         0.033346      0.029603      0.007498
      5.28558      4.37163     10.11507         0.025143     -0.035868      0.007164
      5.42512      0.49723     10.37160        -0.002082     -0.020470     -0.000384
      2.32575      2.34519     10.38667        -0.005089      0.028476     -0.003443
      1.66296      6.29713     19.23695         0.005131     -0.028826     -0.001437
      4.77206      0.14916     19.26319         0.002725      0.022004     -0.005995
      4.90215      4.28086     19.51384        -0.025452      0.035054     -0.010837
      1.83065      2.17554     19.52194        -0.028636     -0.030927     -0.007592
      2.44538      0.25874     22.39985         0.030161      0.030614      0.006231
      5.57315      6.15972     22.40930         0.026459     -0.038464      0.008922
      5.70697      2.28792     22.65941        -0.000565     -0.018094      0.011259
      2.61175      4.13937     22.68678        -0.007310      0.030629     -0.001907
 -----------------------------------------------------------------------------------
    total drift:                                0.004611     -0.007570      0.038442
```

For each point the relaxation's driver returned the following. Its force is the largest on a free atom, after the crystal's are taken off.

| Point | Energy (eV) | Work added back (eV) | Largest force (eV/Å) | Surface energy (J/m²) | Expected further fall (J/m²) | Electronic cycles |
| --- | --- | --- | --- | --- | --- | --- |
| 1 | −463.7687 | −0.0020 | 0.081 | 0.0931 | 0.0004 | 13 |
| 2 | −463.7721 | −0.0009 | 0.013 | 0.0927 | 0.0001 | 7 |

At the lowest point, γ = (E_slab + W − N e_crystal)/2A = (−463.7721 + (−0.0009) − 44 × (−10.55335))/(2 × 49.63) = 0.00579 eV/Å², or 0.093 J/m². PET-MAD gave 0.098. The largest force on a held atom is 0.05 eV/Å. The relaxation ends here, since the forces on free atoms are under 0.04 eV/Å.

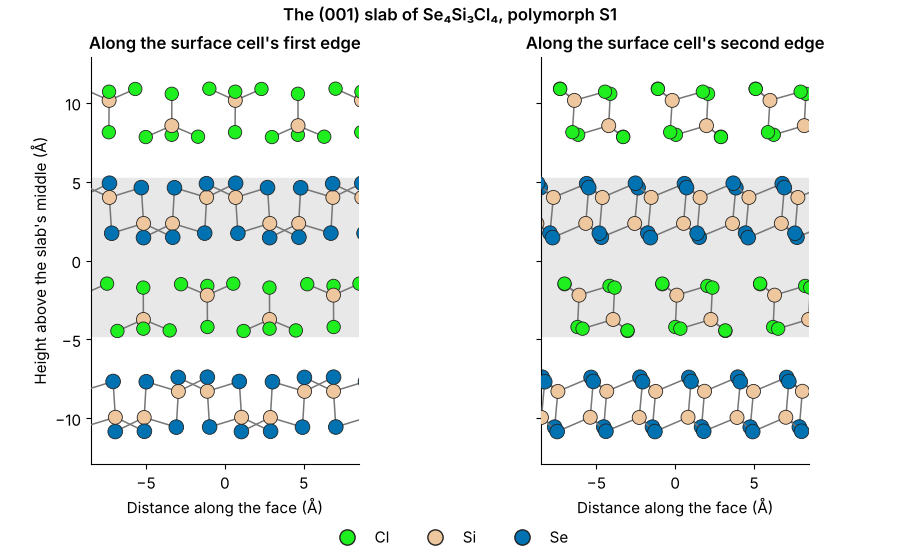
The (001) slab at its lowest point in DFT, seen edge on from two directions, with vacuum above and below. The grey band spans the atoms that were held where the crystal has them.

To test the thickness, the same cut is relaxed in PET-MAD with more repeats and a deeper skin of free atoms, in the cut's own symmetry. It returned:

| Atoms | Thickness (Å) | Energy (eV) | Crystal's energy per atom (eV) | γ (J/m²) |
| --- | --- | --- | --- | --- |
| 44 | 21.66 | −207.2065 | −4.723011 | 0.0978 |
| 66 | 33.94 | −311.1129 | −4.723011 | 0.0978 |
| 88 | 46.23 | −415.0195 | −4.723011 | 0.0977 |

To test the mesh, the first point is run again on 4×4×1, with the crystal on 4×4×2. The crystal's energy and then the slab's:

```
  FREE ENERGIE OF THE ION-ELECTRON SYSTEM (eV)
  ---------------------------------------------------
  free  energy   TOTEN  =      -232.17406482 eV

  energy  without entropy=     -232.17406482  energy(sigma->0) =     -232.17406482

  FREE ENERGIE OF THE ION-ELECTRON SYSTEM (eV)
  ---------------------------------------------------
  free  energy   TOTEN  =      -463.76935617 eV

  energy  without entropy=     -463.76935617  energy(sigma->0) =     -463.76935617
```

With −0.0020 eV of work added back, they give 0.0931 J/m² against 0.0931, a change of 0.0000.

Once relaxed it has Cl outermost on top and Se below. The atom that moved most is Cl 27, by 0.11 Å. The atoms are numbered in the order of VASP's output. In the table x and y lie in the face and z is the height above the slab's middle, all in Å. The move is from the atom's place in the crystal, and a positive outward move is away from the middle. Neighbours are counted out to the bonds' cutoffs.

| Atom | x | y | z | Move | Outward | Neighbours in the crystal, as cut and relaxed |
| --- | --- | --- | --- | --- | --- | --- |
| Si 1 | 2.371 | 6.342 | −9.945 | 0.015 | +0.015 | 4, 4, 4 |
| Si 2 | 5.478 | 4.514 | −9.933 | 0.010 | +0.008 | 4, 4, 4 |
| Si 3 | 4.431 | 2.344 | −8.285 | 0.009 | +0.003 | 4, 4, 4 |
| Si 4 | 1.329 | 0.507 | −8.293 | 0.016 | +0.015 | 4, 4, 4 |
| Si 5 | 4.029 | 6.292 | −3.730 | held |  | 4, 4, 4 |
| Si 6 | 6.191 | 2.340 | −2.189 | held |  | 4, 4, 4 |
| Si 7 | 2.660 | 0.134 | 2.356 | held |  | 4, 4, 4 |
| Si 8 | 5.763 | 6.304 | 2.362 | held |  | 4, 4, 4 |
| Si 9 | 4.713 | 4.137 | 4.005 | held |  | 4, 4, 4 |
| Si 10 | 1.617 | 2.300 | 4.009 | held |  | 4, 4, 4 |
| Si 11 | 4.309 | 0.092 | 8.559 | 0.017 | +0.003 | 4, 4, 4 |
| Si 12 | 0.282 | 4.118 | 10.162 | 0.065 | +0.064 | 4, 4, 4 |
| Cl 13 | 3.108 | 4.644 | −4.461 | held |  | 1, 1, 1 |
| Cl 14 | 3.115 | 7.957 | −4.426 | held |  | 1, 1, 1 |
| Cl 15 | 5.966 | 6.288 | −4.314 | held |  | 1, 1, 1 |
| Cl 16 | 0.084 | 2.351 | −4.209 | held |  | 1, 1, 1 |
| Cl 17 | 3.934 | 6.283 | −1.710 | held |  | 1, 1, 1 |
| Cl 18 | 4.255 | 2.342 | −1.605 | held |  | 1, 1, 1 |
| Cl 19 | 0.906 | 0.675 | −1.496 | held |  | 1, 1, 1 |
| Cl 20 | 0.910 | 3.988 | −1.459 | held |  | 1, 1, 1 |
| Cl 21 | 3.389 | 6.442 | 7.837 | 0.016 | +0.011 | 1, 1, 1 |
| Cl 22 | 3.394 | 1.753 | 7.858 | 0.015 | −0.003 | 1, 1, 1 |
| Cl 23 | 0.045 | 0.084 | 7.981 | 0.016 | +0.008 | 1, 1, 1 |
| Cl 24 | 0.409 | 4.101 | 8.143 | 0.085 | +0.066 | 1, 1, 1 |
| Cl 25 | 4.210 | 0.088 | 10.579 | 0.024 | +0.002 | 1, 1, 1 |
| Cl 26 | 4.539 | 4.115 | 10.712 | 0.036 | +0.030 | 1, 1, 1 |
| Cl 27 | 1.193 | 2.472 | 10.904 | 0.113 | +0.112 | 1, 1, 1 |
| Cl 28 | 1.184 | 5.776 | 10.886 | 0.061 | +0.058 | 1, 1, 1 |
| Se 29 | 1.375 | 4.505 | −10.839 | 0.011 | +0.011 | 2, 2, 2 |
| Se 30 | 4.482 | 6.355 | −10.820 | 0.019 | +0.018 | 2, 2, 2 |
| Se 31 | 4.622 | 2.488 | −10.552 | 0.010 | +0.001 | 2, 2, 2 |
| Se 32 | 1.535 | 0.375 | −10.560 | 0.019 | +0.016 | 2, 2, 2 |
| Se 33 | 2.162 | 6.473 | −7.679 | 0.017 | +0.014 | 2, 2, 2 |
| Se 34 | 5.286 | 4.372 | −7.663 | 0.009 | +0.007 | 2, 2, 2 |
| Se 35 | 5.425 | 0.497 | −7.407 | 0.009 | +0.001 | 2, 2, 2 |
| Se 36 | 2.326 | 2.345 | −7.392 | 0.014 | +0.013 | 2, 2, 2 |
| Se 37 | 1.663 | 6.297 | 1.459 | held |  | 2, 2, 2 |
| Se 38 | 4.772 | 0.149 | 1.485 | held |  | 2, 2, 2 |
| Se 39 | 4.902 | 4.281 | 1.736 | held |  | 2, 2, 2 |
| Se 40 | 1.831 | 2.176 | 1.744 | held |  | 2, 2, 2 |
| Se 41 | 2.445 | 0.259 | 4.622 | held |  | 2, 2, 2 |
| Se 42 | 5.573 | 6.160 | 4.631 | held |  | 2, 2, 2 |
| Se 43 | 5.707 | 2.288 | 4.881 | held |  | 2, 2, 2 |
| Se 44 | 2.612 | 4.139 | 4.909 | held |  | 2, 2, 2 |

These are the cut slab's bonds that have an atom within 2 Å of the outermost ones, with the same pairs of atoms after relaxing.

| Bond | Count | Mean and range as cut (Å) | Relaxed (Å) |
| --- | --- | --- | --- |
| Se–Si | 10 | 2.282 (2.27 to 2.29) | 2.281 (2.27 to 2.29) |
| Cl–Si | 5 | 2.023 (2.02) | 2.022 (2.02) |

The surface stress f is the face's pull on the crystal along it. VASP printed these stresses for the slab's lowest point and then for the crystal, where a negative one is tension. x and y are those of the coordinates above, in which the surface cell's edges are (6.202, 0.000) and (−0.002, 8.003) Å.

```
  Direction    XX          YY          ZZ          XY          YZ          ZX
  in kB       0.20321    -0.66015    -0.02341    -0.01971    -0.01647     0.10401

  Direction    XX          YY          ZZ          XY          YZ          ZX
  in kB      -0.07285    -1.05164     0.09606    -0.00435     0.03059     0.14138
```

With the slab's cell of 1764.7 Å³, and the 1219.6 Å³ that its atoms fill in the crystal, f = −0.01 (σ_slab V_slab − σ_crystal V_crystal)/2A in N/m. So f_xx = −0.01 × (0.203 × 1764.7 − (−0.073) × 1219.6)/(2 × 49.63) = −0.05 N/m, and likewise f_yy = −0.01 and f_xy = 0.00. Its principal values are −0.05 and −0.01 N/m. A positive value means that the face would shrink, and each is the mean of the slab's two sides.

At point 1, one step from the lowest, the slab's stress was:

```
  Direction    XX          YY          ZZ          XY          YZ          ZX
  in kB      -0.12403    -0.91026    -0.20537     0.00570    -0.01876     0.20915
```

That step changes a principal value by at most 0.06 N/m.

At the starting geometry the slab's stress and the crystal's on the finer mesh were:

```
  Direction    XX          YY          ZZ          XY          YZ          ZX
  in kB      -0.13135    -0.95063    -0.22724     0.00507    -0.01882     0.20854

  Direction    XX          YY          ZZ          XY          YZ          ZX
  in kB      -0.05114    -1.07547     0.12614    -0.00556     0.03018     0.14241
```

There f_xx, f_yy and f_xy are 0.01, 0.03 and 0.00 N/m on the usual mesh, and 0.02, 0.04 and 0.00 on the finer. The largest change of a principal value is 0.00 N/m.

The error bar of this face's principal stresses, in N/m, is 0.058 for the last step and 0.004 for the mesh, which combine as √(0.058² + 0.004²) = 0.058. It leaves out the thickness and the held atoms.

By Tersoff and Hamann's rule, an STM's current follows the density of the states between the Fermi level and the bias, at the tip. The tip is set to follow the density that those states have on average 2.5 Å above the outermost atom, or 8 times their largest near 5 Å if that is more. From VASP's partial densities the program returned:

| States | Window on the slab's zero (eV) | Levels in it | Density followed (e/Å³) | Lowest and highest tip (Å) | Corrugation (Å) |
| --- | --- | --- | --- | --- | --- |
| empty | 2.04 to 2.55 | 21 | 1.08e−06 | 1.08 and 3.03 | at least 1.95 |

The tip is kept between −2.0 and 5 Å. An image that rests on few levels depends on the k-mesh. A crystal with a gap would have to be doped, or be a thin film on a conductor, to be imaged.

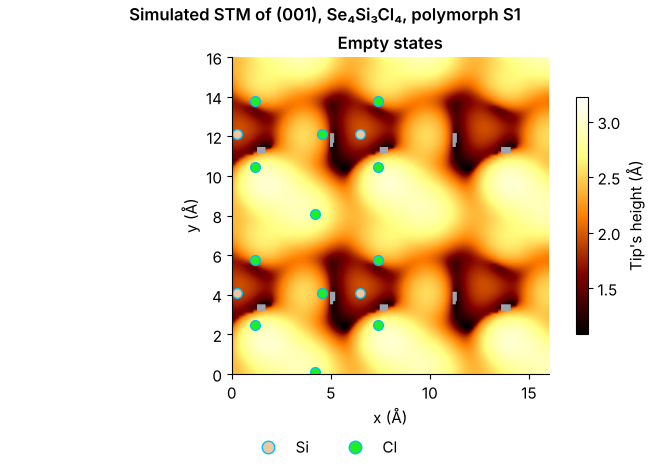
The (001) slab's upper side in a simulated constant-current STM, from its empty states within 0.5 eV of the gap. Heights are from the outermost atom, and the atoms within 1.2 Å of that are marked in the left half. In the grey areas the tip came within 1.5 Å of an atom, or within 0.15 Å of its lowest allowed height, before it reached that current, and gaps of under about 1 Å between such areas are grey too.

#### The (1 −1 0) face

The slab has 66 atoms in 3 repeats of the crystal, and as cut is 15.3 Å thick between its outermost atoms, with 13.9 Å of vacuum. Its surface cell is 10.123 by 12.420 Å at 82.6°, with an area of 124.69 Å², and its k-mesh is 2×2×1. The cut breaks 2 Se–Si bonds in each surface cell. For speed the projectors are applied in real space, here and in the crystal's run. Its two sides differ, so a dipole correction is applied, and the energy is the mean of the two. The 27 atoms nearest the middle are held.

The crystal itself is calculated first, in a cell with the same surface vectors and a 2×2×4 mesh, so that errors of the mesh cancel. VASP printed:

```
  FREE ENERGIE OF THE ION-ELECTRON SYSTEM (eV)
  ---------------------------------------------------
  free  energy   TOTEN  =      -232.18931349 eV

  energy  without entropy=     -232.18931349  energy(sigma->0) =     -232.18931349

 POSITION                                       TOTAL-FORCE (eV/Angst)
 -----------------------------------------------------------------------------------
     12.46805      4.77351      4.30907         0.007406     -0.008553      0.005470
      9.12218      4.87229      2.98717         0.008866     -0.015841      0.003961
      9.64550     11.20900      1.19836        -0.003422      0.004057      0.001884
      2.45304      0.48332      0.53538         0.006622     -0.001108     -0.005529
      3.41818      6.57402      2.27910        -0.004145      0.013821     -0.007011
      6.76648      6.47689      3.59916        -0.014094      0.019201     -0.000943
      4.11356     10.78123      0.46061         0.001935     -0.007297     -0.006000
      7.77835     10.46046      1.42730         0.007349      0.003227     -0.007413
     11.82125      1.05242      2.32403         0.000949      0.000865     -0.002832
     10.82825     10.51881      2.68669         0.000506     -0.000081      0.001782
     14.19941     10.29285      4.30133        -0.004323      0.000051      0.001551
      5.06721      0.82906      3.93881        -0.002174     -0.000201     -0.002553
      4.32011      1.23194      0.30554        -0.007766     -0.000725      0.007589
      7.98589      0.91143      1.27076        -0.005834      0.006164      0.006274
      3.45068      4.29689      2.36454        -0.047561     -0.009295     -0.012298
      6.99601      4.20859      3.50003         0.019091     -0.021768     -0.037514
     12.43485      7.05074      4.22294         0.035193      0.004474     -0.003127
      8.89226      7.14054      3.08537        -0.015994     -0.001820      0.046463
      5.48153      7.49508      2.00377         0.024928      0.000977     -0.027107
      2.11550      7.56090      0.68316        -0.012863      0.002718      0.007247
      9.97520      4.13292      1.01320         0.020373      0.005544     -0.006243
     10.40417      3.85439      4.58500        -0.015044      0.005592      0.036348
 -----------------------------------------------------------------------------------
    total drift:                                0.013885     -0.002827     -0.003976
```

Its 22 atoms have −232.1893 eV, or −10.55406 eV each, and its largest force is 0.050 eV/Å. Those leftover forces are taken off the slab's, and the work that they do is added back to its energy, so that only the face moves the atoms.

The slab's point 1:

```
       N       E                     dE             d eps       ncg     rms          rms(c)
DAV:   1    -0.690735404262E+03   -0.69074E+03   -0.10282E+01  2216   0.777E+00    0.793E+00
DAV:   2    -0.690641525923E+03    0.93878E-01   -0.47008E-01  2512   0.127E+00    0.701E+00
DAV:   3    -0.690573816707E+03    0.67709E-01   -0.33873E-01  2504   0.943E-01    0.267E+00
DAV:   4    -0.690590402462E+03   -0.16586E-01   -0.10300E-01  2656   0.474E-01    0.590E-01
DAV:   5    -0.690575820568E+03    0.14582E-01   -0.30644E-02  2376   0.278E-01    0.271E-01
DAV:   6    -0.690575431044E+03    0.38952E-03   -0.10677E-02  2592   0.139E-01    0.151E-01
DAV:   7    -0.690575429059E+03    0.19849E-05   -0.70324E-04  2584   0.442E-02    0.143E-01
DAV:   8    -0.690575344631E+03    0.84428E-04   -0.51951E-05  1976   0.168E-02    0.127E-01
DAV:   9    -0.690575163150E+03    0.18148E-03   -0.68782E-04  2448   0.720E-02    0.684E-02
DAV:  10    -0.690575136283E+03    0.26867E-04   -0.50731E-04  2528   0.378E-02    0.648E-02
DAV:  11    -0.690575158660E+03   -0.22377E-04   -0.10359E-04  2048   0.172E-02    0.445E-02
DAV:  12    -0.690575207418E+03   -0.48758E-04   -0.15728E-05  1624   0.105E-02    0.348E-02
DAV:  13    -0.690575593310E+03   -0.38589E-03   -0.49306E-04  2504   0.564E-02    0.524E-02
DAV:  14    -0.690575643470E+03   -0.50160E-04   -0.24402E-04  2600   0.238E-02    0.607E-02
DAV:  15    -0.690575642337E+03    0.11336E-05   -0.77790E-06  1608   0.620E-03
   1 F= -.69057564E+03 E0= -.69057564E+03  d E =-.208101E-15

  FREE ENERGIE OF THE ION-ELECTRON SYSTEM (eV)
  ---------------------------------------------------
  free  energy   TOTEN  =      -690.57564234 eV

  energy  without entropy=     -690.57564234  energy(sigma->0) =     -690.57564234

 dipolmoment           0.000000      0.000000      0.026218 electrons x Angstroem

 POSITION                                       TOTAL-FORCE (eV/Angst)
 -----------------------------------------------------------------------------------
      2.38228      0.54872      8.46782         0.001298     -0.019676     -0.046432
      9.64476     11.23530      9.09463         0.005665     -0.007386     -0.030905
      3.35536      6.47962     10.17005        -0.010047     -0.056581      0.015223
      9.38092      5.23130     10.89715         0.040102     -0.032387      0.028726
      6.77148      6.60375     11.41704        -0.069595      0.028930      0.074650
      2.34501      4.77351     12.21081         0.205655     -0.208993      0.535016
      6.25090      0.13798     13.32765         0.006131      0.023467      0.020471
      3.32032     10.86367     13.99063         0.005627     -0.006987      0.030295
      7.21604      6.22869     15.07137         0.055430      0.022563     -0.029301
      2.79700      4.52695     15.77945         0.117814     -0.065507     -0.055918
     10.56434      6.13156     16.39143         0.019634      0.077700     -0.056077
      6.14287      4.42818     17.10135        -0.029853     -0.075312      0.176672
     11.68683     12.09517     18.17454         0.007772     -0.006353      0.110089
      7.13804     10.53166     18.88584         0.003463      0.015107      0.120048
      1.12415      5.98318     19.82771         0.155102     -0.039072      0.111455
      6.41996      4.21528     20.69824        -0.082862      0.060039      0.071568
      4.11348      5.86253     21.70044        -0.134285      0.070312      0.384688
      9.65992      4.28161     21.43022         0.033790      0.064332      0.009179
      1.19615      1.23503      6.97956         0.031112     -0.022418      0.064343
     10.34199     10.60814      7.30288        -0.005824      0.019582      0.052574
      4.25594      1.27103      8.22018        -0.037621     -0.017513      0.017350
      4.04247     10.84091      8.40636        -0.012194      0.036856      0.004369
      8.00804      0.94405      9.13482        -0.010285     -0.031298      0.010267
      7.77081     10.52341      9.36596         0.017725      0.017865      0.006403
      1.63473      1.13388     10.25238         0.019182     -0.013103     -0.022651
     10.86053     10.56778     10.56576        -0.008545      0.006852     -0.010552
      5.06721      0.82906     11.84054         0.007139      0.009143      0.002341
      4.07637     10.29285     12.20306        -0.010298      0.011210      0.012619
      8.11797      0.88660     13.09782        -0.025223     -0.000439      0.000965
      7.91142     10.43590     13.25288         0.003777      0.003384      0.006764
      1.66071      0.56610     14.06303        -0.003662      0.012611      0.005324
      1.45317     10.11513     14.21958         0.009491     -0.002988     -0.022455
      5.49607      0.70708     15.11630         0.006816     -0.003767     -0.013662
      4.50308     10.17348     15.47896        -0.000481     -0.002705     -0.021304
      8.86507      0.48373     16.73108         0.018525      0.004885      0.018940
      7.87423      9.94751     17.09360         0.011603     -0.014033      0.011663
      1.83284      0.52899     17.91223        -0.039948     -0.015269     -0.007926
      1.61729     10.07691     18.09795         0.012627      0.028066     -0.018404
      5.47500      0.23469     18.94796         0.007711     -0.028008     -0.007398
      5.27775      9.78071     19.14837         0.045727     -0.000809     -0.030660
      9.40186      0.34420     19.99803         0.015001     -0.031847     -0.109063
      8.34375      9.86446     20.37486        -0.048703      0.012782     -0.097647
      1.76022      6.88655      8.51824        -0.079285      0.035779     -0.011270
     10.52394      4.98652      8.86929         0.033386      0.039682      0.038021
      5.33833      7.59211      9.85378         0.066052     -0.021476     -0.072503
      3.64829      4.24159     10.41418        -0.053574      0.049195     -0.078309
      8.88389      7.45117     11.18032         0.054536     -0.035316     -0.034315
      7.23048      4.39783     10.97233        -0.020678     -0.010568     -0.004617
      2.31180      7.05074     12.12467        -0.056724     -0.252414      0.123649
     10.40417      3.85439     12.48673        -0.148576      0.623655     -0.490708
      5.91336      7.21557     13.47543        -0.157214     -0.227019     -0.366042
      3.65002      3.78758     13.80547         0.007163      0.076539      0.226053
      9.27939      7.14975     14.79605         0.071396     -0.036889      0.087467
      7.24854      3.95156     15.15681         0.012381     -0.014587      0.008194
      2.56708      6.79520     15.87765        -0.052179     -0.016148      0.017215
      0.67083      3.86326     16.29231        -0.056315      0.003253     -0.029698
      6.10967      6.70541     17.01522         0.066403      0.050775     -0.013791
      4.07899      3.50906     17.37727        -0.000250     -0.022511     -0.017114
      9.74384      6.87070     18.38624        -0.117536      0.022890     -0.119860
      7.39048      3.45464     18.76900         0.010760     -0.015939     -0.245614
      3.18627      6.68354     19.59340        -0.019748      0.088199     -0.137108
      0.98832      3.62213     19.92931        -0.046014     -0.017516     -0.019911
      6.34177      6.42671     20.90881         0.091507     -0.041028     -0.018172
      4.43501      3.44759     21.30947         0.164667     -0.022242     -0.082480
     10.10376      6.39432     21.85775        -0.007662     -0.044660     -0.092989
      7.96565      3.17737     22.25158        -0.096988     -0.034889      0.012252
 -----------------------------------------------------------------------------------
    total drift:                               -0.041084      0.142256     -0.083151
```

The slab's point 2, which is its lowest:

```
       N       E                     dE             d eps       ncg     rms          rms(c)
DAV:   1    -0.690146133044E+03   -0.69015E+03   -0.67445E+01  2112   0.118E+01    0.271E+00
DAV:   2    -0.690582742407E+03   -0.43661E+00   -0.37137E+00  2616   0.319E+00    0.960E-01
DAV:   3    -0.690593104770E+03   -0.10362E-01   -0.70351E-02  2672   0.500E-01    0.824E-01
DAV:   4    -0.690592398406E+03    0.70636E-03   -0.69099E-03  2616   0.161E-01    0.598E-01
DAV:   5    -0.690595855904E+03   -0.34575E-02   -0.21324E-02  2568   0.281E-01    0.195E-01
DAV:   6    -0.690596547242E+03   -0.69134E-03   -0.55554E-03  2512   0.135E-01    0.150E-01
DAV:   7    -0.690596607952E+03   -0.60711E-04   -0.68760E-04  2624   0.408E-02    0.134E-01
DAV:   8    -0.690596628580E+03   -0.20628E-04   -0.36010E-05  1904   0.130E-02    0.116E-01
DAV:   9    -0.690596772856E+03   -0.14428E-03   -0.26656E-04  2360   0.308E-02    0.515E-02
DAV:  10    -0.690596814076E+03   -0.41219E-04   -0.59389E-05  2360   0.136E-02    0.386E-02
DAV:  11    -0.690596835465E+03   -0.21389E-04   -0.45509E-06  1576   0.572E-03    0.343E-02
DAV:  12    -0.690596921043E+03   -0.85579E-04   -0.15991E-05  1816   0.124E-02    0.168E-02
DAV:  13    -0.690596985350E+03   -0.64307E-04   -0.26401E-05  1944   0.111E-02    0.671E-03
DAV:  14    -0.690597002144E+03   -0.16794E-04   -0.76019E-06  1624   0.620E-03
   1 F= -.69059700E+03 E0= -.69059700E+03  d E =-.308508E-23

  FREE ENERGIE OF THE ION-ELECTRON SYSTEM (eV)
  ---------------------------------------------------
  free  energy   TOTEN  =      -690.59700214 eV

  energy  without entropy=     -690.59700214  energy(sigma->0) =     -690.59700214

 dipolmoment           0.000000      0.000000     -0.015651 electrons x Angstroem

 POSITION                                       TOTAL-FORCE (eV/Angst)
 -----------------------------------------------------------------------------------
      2.38249      0.52385      8.48987        -0.000019      0.000263     -0.008979
      9.64583     11.22625      9.11544        -0.002022      0.006351     -0.005251
      3.34152      6.48638     10.16253        -0.009990      0.013448     -0.024217
      9.37430      5.22148     10.90143         0.011346     -0.008483     -0.007790
      6.76628      6.60184     11.42161        -0.010042      0.011979     -0.021982
      2.34501      4.77351     12.21081         0.209289     -0.193458      0.460417
      6.25090      0.13798     13.32765         0.007643      0.022042      0.009130
      3.32032     10.86367     13.99063         0.001444     -0.008247      0.023319
      7.21604      6.22869     15.07137         0.070823      0.013430     -0.030911
      2.79700      4.52695     15.77945         0.080057     -0.060645     -0.055472
     10.56434      6.13156     16.39143         0.042007      0.045734     -0.096882
      6.14287      4.42818     17.10135        -0.101948     -0.004720      0.028508
      1.56615     12.08676     18.16972         0.004488      0.004688     -0.034989
      7.14248     10.52606     18.89034         0.007931     -0.006367     -0.031822
      1.15989      5.99947     19.85319        -0.152476     -0.018153     -0.017337
      6.40891      4.25428     20.69432         0.133673     -0.071286     -0.050359
      4.14130      5.91890     21.86540         0.123925     -0.062145     -0.254520
      9.65304      4.27659     21.40681         0.007749     -0.035724     -0.017315
      1.18432      1.22641      7.02367        -0.004114      0.002916      0.001250
     10.34980     10.59980      7.32881        -0.007317     -0.002144      0.005720
      4.25788      1.23013      8.22416        -0.008374      0.000998      0.010815
      4.02009     10.81823      8.42445        -0.001190     -0.012367     -0.000706
      8.00530      0.93339      9.15321        -0.009481      0.011516      0.007480
      7.77211     10.51676      9.38837        -0.000924      0.000013     -0.003321
      1.66236      1.11253     10.28345        -0.002525      0.004236      0.008188
     10.86094     10.56386     10.58797        -0.000190     -0.004948      0.007519
      5.06721      0.82906     11.84054         0.006951      0.013045      0.008910
      4.07637     10.29285     12.20306        -0.008411      0.004779      0.013631
      8.11797      0.88660     13.09782        -0.028852      0.002750      0.003377
      7.91142     10.43590     13.25288         0.001578      0.004932      0.007808
      1.66071      0.56610     14.06303        -0.006327      0.014503      0.004832
      1.45317     10.11513     14.21958         0.008961     -0.001316     -0.023536
      5.49607      0.70708     15.11630         0.001630      0.000550     -0.009428
      4.50308     10.17348     15.47896         0.001061     -0.002296     -0.024551
      8.86507      0.48373     16.73108         0.012521     -0.000520      0.006750
      7.87423      9.94751     17.09360         0.009612     -0.004779     -0.003397
      1.83009      0.52826     17.90393        -0.007008      0.001599      0.007310
      1.63104     10.07184     18.07434         0.000100     -0.014994     -0.007859
      5.49207      0.22692     18.95962        -0.008730      0.022101      0.008836
      5.28166      9.77891     19.14029        -0.004437      0.002498     -0.003416
      9.39522      0.32332     19.98556        -0.006717      0.011428      0.010920
      8.34971      9.83750     20.35947         0.005474     -0.005268      0.014258
      1.71419      6.92337      8.53742         0.053679     -0.007339      0.017759
     10.52357      4.99574      8.87501        -0.031895     -0.013438      0.004573
      5.34374      7.56822      9.83190         0.029333     -0.019529     -0.001111
      3.62335      4.24980     10.38911        -0.039893     -0.022408      0.001511
      8.88282      7.44318     11.15666         0.005445      0.016479      0.043492
      7.22228      4.39190     10.99080        -0.004376     -0.009931      0.000067
      2.31180      7.05074     12.12467        -0.047824     -0.240922      0.159877
     10.40417      3.85439     12.48673        -0.146844      0.588075     -0.449433
      5.91336      7.21557     13.47543        -0.184055     -0.193153     -0.338557
      3.65002      3.78758     13.80547         0.024337      0.064843      0.188387
      9.27939      7.14975     14.79605         0.054929     -0.034512      0.073917
      7.24854      3.95156     15.15681         0.002595     -0.002324     -0.008176
      2.56708      6.79520     15.87765        -0.025497     -0.019699      0.056377
      0.67083      3.86326     16.29231        -0.041520     -0.003742     -0.050917
      6.10967      6.70541     17.01522         0.059598      0.058774     -0.019303
      4.07899      3.50906     17.37727        -0.027326      0.005217     -0.014747
      9.75488      6.85848     18.38325         0.044132     -0.021716      0.028952
      7.37579      3.45734     18.75440         0.029184     -0.001272      0.052295
      3.20016      6.75822     19.70574         0.070829     -0.023097      0.115464
      1.02564      3.63359     19.94022        -0.013732      0.015262      0.014177
      6.37043      6.45350     20.92605        -0.124588      0.052736      0.165208
      4.45062      3.49537     21.35864        -0.091996      0.051376     -0.002848
     10.04609      6.39511     21.82691         0.041166      0.046042      0.015876
      7.95622      3.15374     22.20264        -0.002848      0.016336      0.032223
 -----------------------------------------------------------------------------------
    total drift:                                0.120742      0.030703      0.022838
```

For each point the relaxation's driver returned the following. Its force is the largest on a free atom, after the crystal's are taken off.

| Point | Energy (eV) | Work added back (eV) | Largest force (eV/Å) | Surface energy (J/m²) | Expected further fall (J/m²) | Electronic cycles |
| --- | --- | --- | --- | --- | --- | --- |
| 1 | −690.5756 | 0.0154 | 0.412 | 0.3860 | 0.0032 | 15 |
| 2 | −690.5970 | 0.0059 | 0.291 | 0.3840 | 0.0011 | 14 |

At the lowest point, γ = (E_slab + W − N e_crystal)/2A = (−690.5970 + (0.0059) − 66 × (−10.55406))/(2 × 124.69) = 0.02397 eV/Å², or 0.384 J/m². PET-MAD gave 0.390. The largest force on a held atom is 0.75 eV/Å. The relaxation ends here, since a further step is expected to gain under 0.004 J/m².

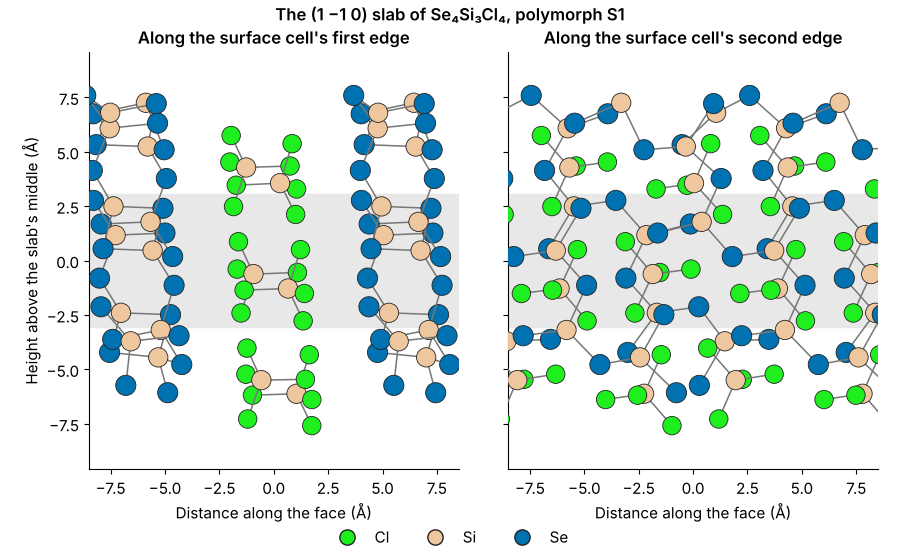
The (1 −1 0) slab at its lowest point in DFT, seen edge on from two directions, with vacuum above and below. The grey band spans the atoms that were held where the crystal has them.

To test the thickness, the same cut is relaxed in PET-MAD with more repeats and a deeper skin of free atoms, in the cut's own symmetry. It returned:

| Atoms | Thickness (Å) | Energy (eV) | Crystal's energy per atom (eV) | γ (J/m²) |
| --- | --- | --- | --- | --- |
| 66 | 15.32 | −305.6341 | −4.722677 | 0.3895 |
| 88 | 20.21 | −409.6654 | −4.722677 | 0.3810 |

Once relaxed it has Se and Si outermost on top and Cl below. The atom that moved most is Se 44, by 1.02 Å. The atoms are numbered in the order of VASP's output. In the table x and y lie in the face and z is the height above the slab's middle, all in Å. The move is from the atom's place in the crystal, and a positive outward move is away from the middle. Neighbours are counted out to the bonds' cutoffs.

| Atom | x | y | z | Move | Outward | Neighbours in the crystal, as cut and relaxed |
| --- | --- | --- | --- | --- | --- | --- |
| Si 1 | 2.382 | 0.524 | −6.119 | 0.097 | −0.053 | 4, 4, 4 |
| Si 2 | 9.646 | 11.226 | −5.493 | 0.023 | −0.015 | 4, 4, 4 |
| Si 3 | 3.342 | 6.486 | −4.446 | 0.118 | +0.018 | 4, 4, 4 |
| Si 4 | 9.374 | 5.221 | −3.707 | 0.431 | −0.013 | 4, 4, 4 |
| Si 5 | 6.766 | 6.602 | −3.187 | 0.148 | +0.079 | 4, 4, 4 |
| Si 6 | 2.345 | 4.774 | −2.398 | held |  | 4, 4, 4 |
| Si 7 | 6.251 | 0.138 | −1.281 | held |  | 4, 4, 4 |
| Si 8 | 3.320 | 10.864 | −0.618 | held |  | 4, 4, 4 |
| Si 9 | 7.216 | 6.229 | 0.462 | held |  | 4, 4, 4 |
| Si 10 | 2.797 | 4.527 | 1.171 | held |  | 4, 4, 4 |
| Si 11 | 10.564 | 6.132 | 1.783 | held |  | 4, 4, 4 |
| Si 12 | 6.143 | 4.428 | 2.492 | held |  | 4, 4, 4 |
| Si 13 | 11.689 | 12.087 | 3.561 | 0.071 | −0.048 | 4, 4, 4 |
| Si 14 | 7.142 | 10.526 | 4.281 | 0.027 | +0.009 | 4, 4, 4 |
| Si 15 | 1.160 | 5.999 | 5.244 | 0.313 | −0.109 | 4, 4, 4 |
| Si 16 | 6.409 | 4.254 | 6.085 | 0.201 | +0.024 | 4, 4, 4 |
| Si 17 | 4.141 | 5.919 | 7.256 | 0.606 | +0.583 | 4, 3, 3 |
| Si 18 | 9.653 | 4.277 | 6.798 | 0.680 | −0.585 | 4, 3, 3 |
| Cl 19 | 1.184 | 1.226 | −7.585 | 0.124 | −0.074 | 1, 1, 1 |
| Cl 20 | 10.350 | 10.600 | −7.280 | 0.066 | −0.016 | 1, 1, 1 |
| Cl 21 | 4.258 | 1.230 | −6.385 | 0.065 | −0.017 | 1, 1, 1 |
| Cl 22 | 4.020 | 10.818 | −6.184 | 0.118 | −0.062 | 1, 1, 1 |
| Cl 23 | 8.005 | 0.933 | −5.456 | 0.035 | +0.019 | 1, 1, 1 |
| Cl 24 | 7.772 | 10.517 | −5.221 | 0.082 | −0.059 | 1, 1, 1 |
| Cl 25 | 1.662 | 1.113 | −4.325 | 0.091 | −0.058 | 1, 1, 1 |
| Cl 26 | 10.861 | 10.564 | −4.021 | 0.056 | 0.000 | 1, 1, 1 |
| Cl 27 | 5.067 | 0.829 | −2.768 | held |  | 1, 1, 1 |
| Cl 28 | 4.076 | 10.293 | −2.406 | held |  | 1, 1, 1 |
| Cl 29 | 8.118 | 0.887 | −1.511 | held |  | 1, 1, 1 |
| Cl 30 | 7.911 | 10.436 | −1.356 | held |  | 1, 1, 1 |
| Cl 31 | 1.661 | 0.566 | −0.546 | held |  | 1, 1, 1 |
| Cl 32 | 1.453 | 10.115 | −0.389 | held |  | 1, 1, 1 |
| Cl 33 | 5.496 | 0.707 | 0.507 | held |  | 1, 1, 1 |
| Cl 34 | 4.503 | 10.173 | 0.870 | held |  | 1, 1, 1 |
| Cl 35 | 8.865 | 0.484 | 2.122 | held |  | 1, 1, 1 |
| Cl 36 | 7.874 | 9.948 | 2.485 | held |  | 1, 1, 1 |
| Cl 37 | 1.830 | 0.528 | 3.295 | 0.093 | −0.084 | 1, 1, 1 |
| Cl 38 | 1.631 | 10.072 | 3.465 | 0.084 | −0.069 | 1, 1, 1 |
| Cl 39 | 5.492 | 0.227 | 4.351 | 0.035 | +0.006 | 1, 1, 1 |
| Cl 40 | 5.282 | 9.779 | 4.531 | 0.044 | +0.030 | 1, 1, 1 |
| Cl 41 | 9.395 | 0.323 | 5.377 | 0.110 | −0.021 | 1, 1, 1 |
| Cl 42 | 8.350 | 9.838 | 5.751 | 0.051 | −0.010 | 1, 1, 1 |
| Se 43 | 1.714 | 6.923 | −6.071 | 0.755 | +0.047 | 2, 1, 1 |
| Se 44 | 10.524 | 4.996 | −5.734 | 1.023 | +0.040 | 2, 1, 1 |
| Se 45 | 5.344 | 7.568 | −4.777 | 0.172 | +0.074 | 2, 2, 2 |
| Se 46 | 3.623 | 4.250 | −4.220 | 0.217 | −0.123 | 2, 2, 2 |
| Se 47 | 8.883 | 7.443 | −3.452 | 0.347 | −0.170 | 2, 2, 2 |
| Se 48 | 7.222 | 4.392 | −3.618 | 0.504 | +0.411 | 2, 2, 2 |
| Se 49 | 2.312 | 7.051 | −2.484 | held |  | 2, 2, 2 |
| Se 50 | 10.404 | 3.854 | −2.122 | held |  | 2, 2, 2 |
| Se 51 | 5.913 | 7.216 | −1.133 | held |  | 2, 2, 2 |
| Se 52 | 3.650 | 3.788 | −0.803 | held |  | 2, 2, 2 |
| Se 53 | 9.279 | 7.150 | 0.187 | held |  | 2, 2, 2 |
| Se 54 | 7.249 | 3.952 | 0.548 | held |  | 2, 2, 2 |
| Se 55 | 2.567 | 6.795 | 1.269 | held |  | 2, 2, 2 |
| Se 56 | 0.671 | 3.863 | 1.683 | held |  | 2, 2, 2 |
| Se 57 | 6.110 | 6.705 | 2.406 | held |  | 2, 2, 2 |
| Se 58 | 4.079 | 3.509 | 2.768 | held |  | 2, 2, 2 |
| Se 59 | 9.755 | 6.858 | 3.774 | 0.048 | +0.017 | 2, 2, 2 |
| Se 60 | 7.376 | 3.457 | 4.145 | 0.094 | +0.058 | 2, 2, 2 |
| Se 61 | 3.200 | 6.758 | 5.097 | 0.251 | +0.019 | 2, 2, 2 |
| Se 62 | 1.026 | 3.634 | 5.331 | 0.151 | −0.107 | 2, 2, 2 |
| Se 63 | 6.370 | 6.454 | 6.317 | 0.158 | +0.158 | 2, 2, 2 |
| Se 64 | 4.451 | 3.495 | 6.750 | 0.178 | +0.176 | 2, 2, 2 |
| Se 65 | 10.046 | 6.395 | 7.218 | 0.163 | −0.079 | 2, 2, 2 |
| Se 66 | 7.956 | 3.154 | 7.594 | 0.103 | −0.065 | 2, 2, 2 |

These are the cut slab's bonds that have an atom within 2 Å of the outermost ones, with the same pairs of atoms after relaxing.

| Bond | Count | Mean and range as cut (Å) | Relaxed (Å) |
| --- | --- | --- | --- |
| Se–Si | 13 | 2.282 (2.27 to 2.29) | 2.326 (2.18 to 2.50) |
| Cl–Si | 6 | 2.023 (2.02) | 2.021 (2.02) |

No surface stress is taken from this slab, since a held atom is under more than 0.5 eV/Å or has lost a neighbour.

By Tersoff and Hamann's rule, an STM's current follows the density of the states between the Fermi level and the bias, at the tip. The tip is set to follow the density that those states have on average 2.5 Å above the outermost atom, or 8 times their largest near 5 Å if that is more. From VASP's partial densities the program returned:

| States | Window on the slab's zero (eV) | Levels in it | Density followed (e/Å³) | Lowest and highest tip (Å) | Corrugation (Å) |
| --- | --- | --- | --- | --- | --- |
| empty | −0.29 to 0.22 | 8 | 2.19e−05 | −1.84 and 3.47 | at least 5.31 |

The tip is kept between −2.0 and 5 Å. An image that rests on few levels depends on the k-mesh. A crystal with a gap would have to be doped, or be a thin film on a conductor, to be imaged.

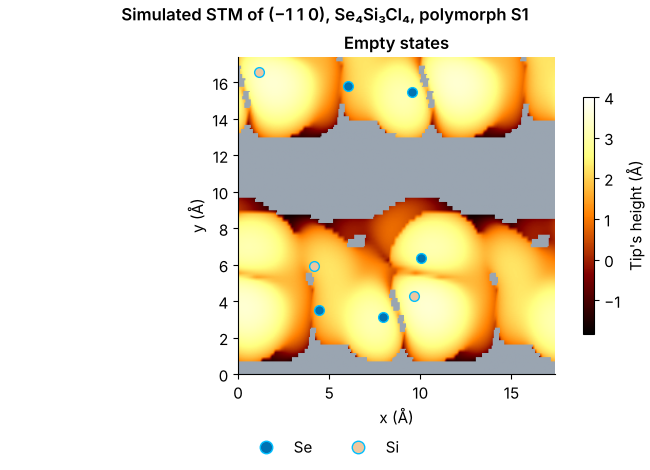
The (1 −1 0) slab's upper side, which is (−1 1 0), in a simulated constant-current STM, from its empty states within 0.5 eV of the gap. Heights are from the outermost atom, and the atoms within 1.2 Å of that are marked up to x = 11 Å. In the grey areas the tip came within 1.5 Å of an atom, or within 0.15 Å of its lowest allowed height, before it reached that current, and gaps of under about 1 Å between such areas are grey too.

#### The (110) face

The slab has 66 atoms in 3 repeats of the crystal, and as cut is 13.8 Å thick between its outermost atoms, with 13.9 Å of vacuum. Its surface cell is 10.126 by 12.420 Å at 84.3°, with an area of 125.14 Å², and its k-mesh is 2×2×1. The cut breaks 2 Se–Si bonds in each surface cell. For speed the projectors are applied in real space, here and in the crystal's run. Its two sides differ, so a dipole correction is applied, and the energy is the mean of the two. The 22 atoms nearest the middle are held.

The crystal itself is calculated first, in a cell with the same surface vectors and a 2×2×4 mesh, so that errors of the mesh cancel. VASP printed:

```
  FREE ENERGIE OF THE ION-ELECTRON SYSTEM (eV)
  ---------------------------------------------------
  free  energy   TOTEN  =      -232.18927937 eV

  energy  without entropy=     -232.18927937  energy(sigma->0) =     -232.18927937

 POSITION                                       TOTAL-FORCE (eV/Angst)
 -----------------------------------------------------------------------------------
      2.32623      5.84154      2.26672        -0.006516     -0.009329      0.014607
     -1.02489      5.98980      3.58895        -0.006358     -0.017202      0.014311
      1.26584     12.14359      2.87400        -0.003061      0.004159      0.002243
      5.70576      1.24092      1.99970         0.004713     -0.001699      0.006848
      4.67774      7.53896      2.58846         0.006620      0.012639     -0.007013
      8.03136      7.39240      1.26793        -0.003417      0.014680     -0.011378
      6.89483     11.59985      2.29737         0.005379     -0.008383      0.004933
      0.52761     11.23064      1.22460         0.009996      0.002761      0.008081
      3.82844      1.89884      1.63130         0.004010      0.001244      0.004501
      0.07631     11.72741      4.45585        -0.000895     -0.000388      0.004402
      3.14230     11.48420      3.24406        -0.001943      0.001882     -0.001570
      6.89393      1.65801      0.41715         0.002053     -0.001698      0.001290
      6.44483      2.15386      3.64880        -0.010955     -0.002054     -0.002463
      0.07930      1.78486      2.57661        -0.009452      0.004543     -0.000591
      4.44800      5.29656      2.92397        -0.018236     -0.023188     -0.049534
      8.02968      5.16138      1.74774         0.047513     -0.016267     -0.004767
      2.55647      8.08389      1.93036         0.009996      0.003934      0.042816
     -1.02242      8.22065      3.10855        -0.064664      0.041339     -0.010424
      5.52150      8.63859      4.39413         0.018555     -0.001811      0.009652
      5.96151      8.22594      0.82837         0.010223     -0.001369     -0.016007
      1.04434      5.15562      4.02864         0.018535      0.015586      0.005291
      1.48189      4.74383      0.46045        -0.012097     -0.019380     -0.015227
 -----------------------------------------------------------------------------------
    total drift:                                0.025115     -0.002931     -0.066999
```

Its 22 atoms have −232.1893 eV, or −10.55406 eV each, and its largest force is 0.077 eV/Å. Those leftover forces are taken off the slab's, and the work that they do is added back to its energy, so that only the face moves the atoms.

The slab's point 1:

```
       N       E                     dE             d eps       ncg     rms          rms(c)
DAV:   1    -0.690351263678E+03   -0.69035E+03   -0.10220E+01  2264   0.776E+00    0.799E+00
DAV:   2    -0.690278073116E+03    0.73191E-01   -0.47687E-01  2568   0.127E+00    0.709E+00
DAV:   3    -0.690213050567E+03    0.65023E-01   -0.28472E-01  2384   0.891E-01    0.274E+00
DAV:   4    -0.690229360045E+03   -0.16309E-01   -0.98827E-02  2600   0.470E-01    0.559E-01
DAV:   5    -0.690215374513E+03    0.13986E-01   -0.29408E-02  2272   0.279E-01    0.265E-01
DAV:   6    -0.690214849909E+03    0.52460E-03   -0.96244E-03  2584   0.137E-01    0.144E-01
DAV:   7    -0.690214761426E+03    0.88483E-04   -0.67980E-04  2680   0.446E-02    0.121E-01
DAV:   8    -0.690214518181E+03    0.24324E-03   -0.94440E-05  2432   0.293E-02    0.874E-02
DAV:   9    -0.690214240336E+03    0.27785E-03   -0.37418E-04  2600   0.557E-02    0.341E-02
DAV:  10    -0.690214255446E+03   -0.15110E-04   -0.45488E-04  2592   0.503E-02    0.320E-02
DAV:  11    -0.690214401392E+03   -0.14595E-03   -0.35136E-04  2472   0.307E-02    0.297E-02
DAV:  12    -0.690214417068E+03   -0.15676E-04   -0.19905E-05  1672   0.997E-03
   1 F= -.69021442E+03 E0= -.69021442E+03  d E =-.150308E-14

  FREE ENERGIE OF THE ION-ELECTRON SYSTEM (eV)
  ---------------------------------------------------
  free  energy   TOTEN  =      -690.21441707 eV

  energy  without entropy=     -690.21441707  energy(sigma->0) =     -690.21441707

 dipolmoment           0.000000      0.000000     -0.007795 electrons x Angstroem

 POSITION                                       TOTAL-FORCE (eV/Angst)
 -----------------------------------------------------------------------------------
      7.70525      7.25395      8.38990        -0.034335     -0.053760     -0.055118
      5.70621      1.29007      8.56279        -0.002401     -0.014361     -0.121548
      2.26748      5.74276      8.54373        -0.207615     -0.184859     -0.300028
      4.53480      7.52905      9.12450         0.018174     -0.029371     -0.124211
      1.27187     12.16685      9.43651        -0.001836      0.046816     -0.107101
      9.28039      5.87076     10.23788         0.035094      0.079948     -0.164911
      4.23171      7.91872     12.67377         0.006742      0.039925     -0.080394
      1.90610      1.76724     13.40555         0.033700      0.017471     -0.061339
      8.65248      6.36786     13.67257        -0.008600     -0.005911      0.136639
      0.87809      8.06527     13.99431         0.016726      0.006178     -0.136580
      6.35408      0.31151     14.27985        -0.028460     -0.015211      0.065276
      5.30136      6.51612     14.99480        -0.006198     -0.037343      0.068727
     10.37927      8.56063     17.43222        -0.072184     -0.039343      0.130274
      8.22631      2.27287     18.24598         0.006203     -0.036202      0.096601
      4.99388      6.91011     18.53875        -0.023554      0.038339      0.095235
      7.25158      8.70844     19.10579         0.216229      0.211344      0.322398
      2.54148      0.79683     19.12185         0.028710      0.005510      0.119151
      1.83292      7.18374     19.26990        -0.018141      0.062309      0.068152
      6.90494      1.71171      6.98537        -0.038735     -0.016849      0.098450
     10.65809     11.29090      7.76364         0.032595      0.027943      0.092433
      3.83761      1.94368      8.17913         0.030648      0.013992      0.035603
      6.90317     11.64191      8.85716         0.019508      0.016627      0.027335
     10.22589      1.80930      9.17882         0.003974     -0.036306      0.007283
      3.14416     11.48461      9.78921        -0.020944      0.005636      0.019260
      6.44792      2.18136     10.22534        -0.014848     -0.008127      0.004924
     10.20098     11.70907     11.00665         0.006907     -0.006574      0.008409
      3.09428      2.18433     11.82299        -0.012228     -0.024106      0.051808
      6.85387     11.75696     12.63045         0.006277     -0.001161     -0.004571
     10.15469      2.42516     13.03714         0.005780     -0.001194      0.015193
      3.09518     12.12617     13.70322         0.001691     -0.013498      0.004777
      6.40556      2.31118     13.98245        -0.002913      0.010278     -0.007425
      9.46856     12.01052     14.64990        -0.003126      0.003073     -0.019975
      2.64518      2.68017     15.05465        -0.006102      0.005296      0.000141
      6.40257     12.25372     15.86169         0.014504      0.023664     -0.048257
      9.41895      2.72945     16.67131        -0.009217      0.001411      0.001952
      3.05081     12.26515     17.45259         0.012487      0.013541     -0.001083
      6.35225      2.95334     17.89687         0.028327     -0.001868     -0.017162
      8.16177      0.27332     18.50830        -0.003851      0.037629     -0.010391
      2.59867      2.80378     18.82788        -0.025913     -0.026080     -0.027942
      4.40227      0.13033     19.52395        -0.041294     -0.004501     -0.041154
      8.97117      3.15447     19.91357        -0.034924     -0.023476     -0.087697
      1.32586      0.38003     20.68754         0.039205      0.022868     -0.096590
      1.46641      4.74521      6.84937         0.017483      0.050341      0.139577
      6.03300      8.24996      7.39283        -0.146400     -0.037392     -0.007185
      8.07265      5.09626      8.36960         0.082404      0.011783      0.004004
      2.50499      8.07364      8.35890         0.067332      0.032185      0.136633
      4.43345      5.30234      9.35644         0.069112      0.048322     -0.010893
      9.19148      8.17189      9.70499         0.011871      0.055938      0.057487
      1.22392      5.20524     10.59849         0.024895     -0.010357      0.133259
      5.47622      8.64322     10.88217        -0.040033      0.005783      0.147513
      7.80814      5.27015     11.86629         0.032587     -0.021040      0.009823
      2.16186      8.75226     12.23421        -0.026120      0.033389      0.009587
      4.23003      5.68770     13.15358         0.057790     -0.044067      0.001402
      8.88272      8.61021     13.33620        -0.012568      0.013719      0.033860
      0.64835      5.82288     14.32981         0.020784     -0.018140     -0.041394
      5.30383      8.74697     14.51439        -0.054518      0.042121      0.000777
      7.37059      5.68194     15.43448         0.008663     -0.036326      0.002994
      1.72185      9.16491     15.79997        -0.035727      0.004660     -0.010965
      4.05379      5.78994     16.78349         0.024600     -0.012395     -0.128226
      8.31428      9.23661     17.06092        -0.035619      0.013631     -0.138763
     10.46049      6.26231     17.96663         0.018415     -0.032376     -0.037147
      5.08989      9.13357     18.27731        -0.053766     -0.072669      0.034273
      7.02406      6.37645     19.30831        -0.044705     -0.025149     -0.135718
      1.44609      9.33930     19.30526        -0.071049     -0.039554     -0.026041
      3.50329      6.20150     20.28078         0.145347      0.008625      0.016395
      8.02520      9.73668     20.79658        -0.006838     -0.080728     -0.147799
 -----------------------------------------------------------------------------------
    total drift:                               -0.032604     -0.020430      0.024824
```

The slab's point 2, which is its lowest:

```
       N       E                     dE             d eps       ncg     rms          rms(c)
DAV:   1    -0.689832904326E+03   -0.68983E+03   -0.60352E+01  2112   0.114E+01    0.264E+00
DAV:   2    -0.690247610219E+03   -0.41471E+00   -0.34853E+00  2592   0.319E+00    0.985E-01
DAV:   3    -0.690256033731E+03   -0.84235E-02   -0.62993E-02  2656   0.496E-01    0.818E-01
DAV:   4    -0.690254641995E+03    0.13917E-02   -0.55070E-03  2648   0.148E-01    0.604E-01
DAV:   5    -0.690256881300E+03   -0.22393E-02   -0.22664E-02  2552   0.284E-01    0.196E-01
DAV:   6    -0.690257332942E+03   -0.45164E-03   -0.56772E-03  2496   0.130E-01    0.132E-01
DAV:   7    -0.690257312682E+03    0.20260E-04   -0.44340E-04  2688   0.376E-02    0.118E-01
DAV:   8    -0.690257338199E+03   -0.25517E-04   -0.11836E-04  2232   0.195E-02    0.819E-02
DAV:   9    -0.690257460209E+03   -0.12201E-03   -0.92898E-05  2352   0.192E-02    0.348E-02
DAV:  10    -0.690257554905E+03   -0.94696E-04   -0.35707E-05  1896   0.126E-02    0.179E-02
DAV:  11    -0.690257583853E+03   -0.28948E-04   -0.94104E-06  1416   0.693E-03    0.152E-02
DAV:  12    -0.690257708602E+03   -0.12475E-03   -0.13213E-05  1800   0.970E-03    0.842E-03
DAV:  13    -0.690257882249E+03   -0.17365E-03   -0.31745E-05  1920   0.141E-02    0.795E-03
DAV:  14    -0.690257986156E+03   -0.10391E-03   -0.26435E-05  1880   0.105E-02    0.692E-03
DAV:  15    -0.690258026070E+03   -0.39914E-04   -0.84445E-06  1816   0.708E-03    0.657E-03
DAV:  16    -0.690258056371E+03   -0.30302E-04   -0.47066E-06  1736   0.529E-03    0.591E-03
DAV:  17    -0.690258097915E+03   -0.41544E-04   -0.77869E-06  1816   0.607E-03    0.283E-03
DAV:  18    -0.690258119536E+03   -0.21621E-04   -0.50882E-06  1856   0.531E-03    0.225E-03
DAV:  19    -0.690258126487E+03   -0.69516E-05   -0.13806E-06  1608   0.335E-03
   1 F= -.69025813E+03 E0= -.69025813E+03  d E =-.921593E-15

  FREE ENERGIE OF THE ION-ELECTRON SYSTEM (eV)
  ---------------------------------------------------
  free  energy   TOTEN  =      -690.25812649 eV

  energy  without entropy=     -690.25812649  energy(sigma->0) =     -690.25812649

 dipolmoment           0.000000      0.000000      0.005143 electrons x Angstroem

 POSITION                                       TOTAL-FORCE (eV/Angst)
 -----------------------------------------------------------------------------------
      7.66765      7.25478      8.37140        -0.006165      0.016247     -0.004004
      5.69980      1.28273      8.57160         0.008620     -0.006159      0.025634
      2.23133      5.71172      8.54284         0.019737      0.022399      0.075463
      4.50601      7.50742      9.13296         0.023064      0.023404     -0.003382
      1.28805     12.18201      9.44016        -0.001353      0.002240      0.010799
      9.27014      5.89384     10.22178        -0.045413      0.002744      0.003099
      4.23171      7.91872     12.67377        -0.058119      0.021247      0.003315
      1.90610      1.76724     13.40555         0.022813      0.014826     -0.051973
      8.65248      6.36786     13.67257        -0.025011     -0.014919      0.113499
      0.87809      8.06527     13.99431         0.033854      0.021610     -0.114494
      6.35408      0.31151     14.27985        -0.019504     -0.012932      0.061677
      5.30136      6.51612     14.99480         0.047880      0.007260      0.024246
     10.38220      8.54131     17.44458         0.034553      0.000524     -0.008441
      8.21615      2.26860     18.22484         0.002545      0.002627     -0.010530
      5.02217      6.93593     18.54970        -0.022094     -0.017206      0.015830
      7.29566      8.74567     19.13368        -0.012764     -0.018835     -0.063669
      2.55598      0.80291     19.09034        -0.007875      0.008474     -0.016609
      1.85786      7.16673     19.29044         0.002604     -0.016964      0.006681
      6.90813      1.70033      7.00750         0.003768     -0.001921     -0.003269
     10.66818     11.29569      7.78109         0.008699      0.000188      0.000143
      3.83559      1.94495      8.19015        -0.002338      0.000949      0.001001
      6.89682     11.63695      8.87695         0.002525     -0.006007      0.003531
     10.25702      1.81925      9.17141        -0.009827      0.011895     -0.003878
      3.15222     11.48626      9.80733        -0.001342      0.002214     -0.005772
      6.43927      2.17573     10.23556        -0.015163     -0.001992     -0.005490
     10.21442     11.73615     11.01299        -0.000036      0.001481      0.003490
      3.09428      2.18433     11.82299        -0.010589     -0.014831      0.045032
      6.85387     11.75696     12.63045         0.003925     -0.004929     -0.005540
     10.15469      2.42516     13.03714         0.008038      0.001994      0.013139
      3.09518     12.12617     13.70322         0.002578     -0.013610      0.002239
      6.40556      2.31118     13.98245        -0.005130      0.012757     -0.009549
      9.46856     12.01052     14.64990        -0.006692     -0.000108     -0.021770
      2.64518      2.68017     15.05465        -0.003778      0.011100     -0.004809
      6.40257     12.25372     15.86169         0.014563      0.017206     -0.048684
      9.41194      2.71193     16.64849        -0.001688     -0.001670     -0.002467
      3.06410     12.26141     17.42605         0.012969      0.002884      0.008202
      6.35015      2.96304     17.86353         0.002129      0.003633      0.003577
      8.13765      0.27394     18.49620         0.004359     -0.014511      0.005805
      2.61030      2.80537     18.77484        -0.007089      0.004763     -0.001765
      4.41389      0.13508     19.49276         0.003175      0.005865     -0.002417
      8.96668      3.15899     19.87962        -0.011079      0.000102      0.002797
      1.33151      0.40004     20.64564        -0.000654     -0.000915      0.006116
      1.42400      4.71464      6.86707        -0.037249     -0.046311     -0.055421
      5.96267      8.21213      7.37884        -0.003292     -0.005137     -0.023651
      8.07376      5.10512      8.35562         0.063282     -0.033855      0.027865
      2.47148      8.05601      8.39823         0.003927     -0.016978      0.032390
      4.41498      5.28797      9.36918        -0.021480     -0.022346     -0.052140
      9.15537      8.18987      9.68867        -0.032454      0.011548     -0.001942
      1.20254      5.21571     10.62145         0.025441     -0.018220     -0.035913
      5.45810      8.64039     10.88307         0.019230     -0.049264     -0.008278
      7.80814      5.27015     11.86629         0.061005      0.032382     -0.071422
      2.16186      8.75226     12.23421        -0.041645      0.031234      0.036787
      4.23003      5.68770     13.15358         0.053536     -0.048640      0.024033
      8.88272      8.61021     13.33620        -0.017048      0.013563      0.026317
      0.64835      5.82288     14.32981         0.019774     -0.016101     -0.028503
      5.30383      8.74697     14.51439        -0.047182      0.048776     -0.013064
      7.37059      5.68194     15.43448         0.020436     -0.037012     -0.021337
      1.72185      9.16491     15.79997        -0.095885     -0.055542      0.068275
      4.06939      5.81283     16.79193        -0.007767      0.009227     -0.006635
      8.32288      9.22690     17.05071         0.001013     -0.003845      0.039475
     10.48555      6.24322     17.97844         0.050472     -0.010420     -0.022471
      5.10920      9.15687     18.31851         0.027594      0.033454      0.038883
      7.06003      6.40095     19.28814        -0.012951     -0.040838     -0.029961
      1.45893      9.31684     19.31186        -0.086601      0.082930      0.012368
      3.55395      6.20395     20.29196         0.021123      0.048449     -0.033489
      8.10161      9.76688     20.79636         0.048025      0.019822      0.051031
 -----------------------------------------------------------------------------------
    total drift:                                0.018010     -0.057769      0.016634
```

For each point the relaxation's driver returned the following. Its force is the largest on a free atom, after the crystal's are taken off.

| Point | Energy (eV) | Work added back (eV) | Largest force (eV/Å) | Surface energy (J/m²) | Expected further fall (J/m²) | Electronic cycles |
| --- | --- | --- | --- | --- | --- | --- |
| 1 | −690.2144 | −0.0122 | 0.439 | 0.4059 | 0.0023 | 12 |
| 2 | −690.2581 | −0.0055 | 0.076 | 0.4036 | 0.0003 | 19 |

At the lowest point, γ = (E_slab + W − N e_crystal)/2A = (−690.2581 + (−0.0055) − 66 × (−10.55406))/(2 × 125.14) = 0.02519 eV/Å², or 0.404 J/m². PET-MAD gave 0.409. The largest force on a held atom is 0.13 eV/Å. The relaxation ends here, since a further step is expected to gain under 0.004 J/m².

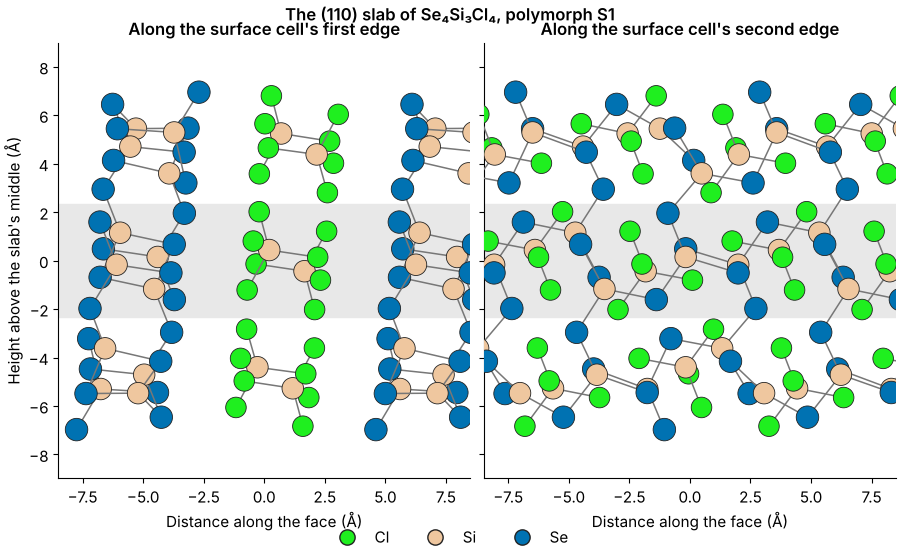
The (110) slab at its lowest point in DFT, seen edge on from two directions, with vacuum above and below. The grey band spans the atoms that were held where the crystal has them.

To test the thickness, the same cut is relaxed in PET-MAD with more repeats and a deeper skin of free atoms, in the cut's own symmetry. It returned:

| Atoms | Thickness (Å) | Energy (eV) | Crystal's energy per atom (eV) | γ (J/m²) |
| --- | --- | --- | --- | --- |
| 66 | 13.78 | −305.2931 | −4.722415 | 0.4088 |
| 88 | 18.66 | −409.1994 | −4.722415 | 0.4080 |

Once relaxed it has Se and Cl outermost. The atom that moved most is Si 1, by 0.69 Å. The atoms are numbered in the order of VASP's output. In the table x and y lie in the face and z is the height above the slab's middle, all in Å. The move is from the atom's place in the crystal, and a positive outward move is away from the middle. Neighbours are counted out to the bonds' cutoffs.

| Atom | x | y | z | Move | Outward | Neighbours in the crystal, as cut and relaxed |
| --- | --- | --- | --- | --- | --- | --- |
| Si 1 | 7.668 | 7.255 | −5.471 | 0.691 | −0.571 | 4, 3, 3 |
| Si 2 | 5.700 | 1.283 | −5.271 | 0.058 | −0.039 | 4, 4, 4 |
| Si 3 | 2.231 | 5.712 | −5.300 | 0.303 | +0.257 | 4, 4, 4 |
| Si 4 | 4.506 | 7.507 | −4.709 | 0.175 | −0.012 | 4, 4, 4 |
| Si 5 | 1.288 | 12.182 | −4.402 | 0.055 | −0.033 | 4, 4, 4 |
| Si 6 | 9.270 | 5.894 | −3.621 | 0.219 | −0.100 | 4, 4, 4 |
| Si 7 | 4.232 | 7.919 | −1.169 | held |  | 4, 4, 4 |
| Si 8 | 1.906 | 1.767 | −0.437 | held |  | 4, 4, 4 |
| Si 9 | 8.652 | 6.368 | −0.170 | held |  | 4, 4, 4 |
| Si 10 | 0.878 | 8.065 | 0.152 | held |  | 4, 4, 4 |
| Si 11 | 6.354 | 0.312 | 0.438 | held |  | 4, 4, 4 |
| Si 12 | 5.301 | 6.516 | 1.152 | held |  | 4, 4, 4 |
| Si 13 | 10.382 | 8.541 | 3.602 | 0.225 | −0.102 | 4, 4, 4 |
| Si 14 | 8.216 | 2.269 | 4.382 | 0.061 | −0.054 | 4, 4, 4 |
| Si 15 | 5.022 | 6.936 | 4.707 | 0.174 | +0.004 | 4, 4, 4 |
| Si 16 | 7.296 | 8.746 | 5.291 | 0.321 | +0.266 | 4, 4, 4 |
| Si 17 | 2.556 | 0.803 | 5.248 | 0.072 | −0.062 | 4, 4, 4 |
| Si 18 | 1.858 | 7.167 | 5.448 | 0.690 | −0.577 | 4, 3, 3 |
| Cl 19 | 6.908 | 1.700 | −6.835 | 0.073 | −0.058 | 1, 1, 1 |
| Cl 20 | 10.668 | 11.296 | −6.061 | 0.071 | −0.024 | 1, 1, 1 |
| Cl 21 | 3.836 | 1.945 | −5.652 | 0.053 | −0.026 | 1, 1, 1 |
| Cl 22 | 6.897 | 11.637 | −4.965 | 0.060 | −0.047 | 1, 1, 1 |
| Cl 23 | 10.257 | 1.819 | −4.671 | 0.088 | −0.062 | 1, 1, 1 |
| Cl 24 | 3.152 | 11.486 | −4.035 | 0.032 | −0.030 | 1, 1, 1 |
| Cl 25 | 6.439 | 2.176 | −3.607 | 0.058 | −0.054 | 1, 1, 1 |
| Cl 26 | 10.214 | 11.736 | −2.829 | 0.029 | −0.024 | 1, 1, 1 |
| Cl 27 | 3.094 | 2.184 | −2.019 | held |  | 1, 1, 1 |
| Cl 28 | 6.854 | 11.757 | −1.212 | held |  | 1, 1, 1 |
| Cl 29 | 10.155 | 2.425 | −0.805 | held |  | 1, 1, 1 |
| Cl 30 | 3.095 | 12.126 | −0.139 | held |  | 1, 1, 1 |
| Cl 31 | 6.406 | 2.311 | 0.140 | held |  | 1, 1, 1 |
| Cl 32 | 9.469 | 12.011 | 0.808 | held |  | 1, 1, 1 |
| Cl 33 | 2.645 | 2.680 | 1.212 | held |  | 1, 1, 1 |
| Cl 34 | 6.403 | 12.254 | 2.019 | held |  | 1, 1, 1 |
| Cl 35 | 9.412 | 2.712 | 2.806 | 0.048 | −0.047 | 1, 1, 1 |
| Cl 36 | 3.064 | 12.261 | 3.584 | 0.081 | −0.077 | 1, 1, 1 |
| Cl 37 | 6.350 | 2.963 | 4.021 | 0.048 | −0.047 | 1, 1, 1 |
| Cl 38 | 8.138 | 0.274 | 4.654 | 0.094 | −0.080 | 1, 1, 1 |
| Cl 39 | 2.610 | 2.805 | 4.932 | 0.087 | −0.081 | 1, 1, 1 |
| Cl 40 | 4.414 | 0.135 | 5.650 | 0.055 | −0.030 | 1, 1, 1 |
| Cl 41 | 8.967 | 3.159 | 6.037 | 0.068 | −0.048 | 1, 1, 1 |
| Cl 42 | 1.332 | 0.400 | 6.803 | 0.098 | −0.089 | 1, 1, 1 |
| Se 43 | 1.424 | 4.715 | −6.975 | 0.142 | +0.126 | 2, 1, 1 |
| Se 44 | 5.963 | 8.212 | −6.464 | 0.022 | −0.018 | 2, 2, 2 |
| Se 45 | 8.074 | 5.105 | −5.487 | 0.104 | −0.075 | 2, 2, 2 |
| Se 46 | 2.471 | 8.056 | −5.444 | 0.111 | +0.065 | 2, 2, 2 |
| Se 47 | 4.415 | 5.288 | −4.473 | 0.094 | +0.088 | 2, 2, 2 |
| Se 48 | 9.155 | 8.190 | −4.154 | 0.077 | −0.047 | 2, 2, 2 |
| Se 49 | 1.203 | 5.216 | −3.221 | 0.180 | −0.060 | 2, 2, 2 |
| Se 50 | 5.458 | 8.640 | −2.959 | 0.077 | +0.044 | 2, 2, 2 |
| Se 51 | 7.808 | 5.270 | −1.976 | held |  | 2, 2, 2 |
| Se 52 | 2.162 | 8.752 | −1.608 | held |  | 2, 2, 2 |
| Se 53 | 4.230 | 5.688 | −0.689 | held |  | 2, 2, 2 |
| Se 54 | 8.883 | 8.610 | −0.506 | held |  | 2, 2, 2 |
| Se 55 | 0.648 | 5.823 | 0.487 | held |  | 2, 2, 2 |
| Se 56 | 5.304 | 8.747 | 0.672 | held |  | 2, 2, 2 |
| Se 57 | 7.371 | 5.682 | 1.592 | held |  | 2, 2, 2 |
| Se 58 | 1.722 | 9.165 | 1.958 | held |  | 2, 2, 2 |
| Se 59 | 4.069 | 5.813 | 2.950 | 0.082 | +0.053 | 2, 2, 2 |
| Se 60 | 8.323 | 9.227 | 3.208 | 0.182 | −0.056 | 2, 2, 2 |
| Se 61 | 10.486 | 6.243 | 4.136 | 0.090 | −0.048 | 2, 2, 2 |
| Se 62 | 5.109 | 9.157 | 4.476 | 0.114 | +0.109 | 2, 2, 2 |
| Se 63 | 7.060 | 6.401 | 5.446 | 0.131 | +0.085 | 2, 2, 2 |
| Se 64 | 1.459 | 9.317 | 5.470 | 0.098 | −0.076 | 2, 2, 2 |
| Se 65 | 3.554 | 6.204 | 6.450 | 0.023 | −0.016 | 2, 2, 2 |
| Se 66 | 8.102 | 9.767 | 6.954 | 0.154 | +0.123 | 2, 1, 1 |

These are the cut slab's bonds that have an atom within 2 Å of the outermost ones, with the same pairs of atoms after relaxing.

| Bond | Count | Mean and range as cut (Å) | Relaxed (Å) |
| --- | --- | --- | --- |
| Se–Si | 20 | 2.283 (2.27 to 2.29) | 2.277 (2.11 to 2.39) |
| Cl–Si | 10 | 2.023 (2.02) | 2.023 (2.01 to 2.03) |

The surface stress f is the face's pull on the crystal along it. VASP printed these stresses for the slab's lowest point and then for the crystal, where a negative one is tension. x and y are those of the coordinates above, in which the surface cell's edges are (10.126, 0.000) and (1.238, 12.358) Å.

```
  Direction    XX          YY          ZZ          XY          YZ          ZX
  in kB       0.08231     0.37666    -0.13357    -0.32832     0.26628     0.00994

  Direction    XX          YY          ZZ          XY          YZ          ZX
  in kB      -0.71005     0.21510    -0.43477    -0.15962     0.10081    -0.52827
```

With the slab's cell of 3464.5 Å³, and the 1829.4 Å³ that its atoms fill in the crystal, f = −0.01 (σ_slab V_slab − σ_crystal V_crystal)/2A in N/m. So f_xx = −0.01 × (0.082 × 3464.5 − (−0.710) × 1829.4)/(2 × 125.14) = −0.06 N/m, and likewise f_yy = −0.04 and f_xy = 0.03. Its principal values are −0.09 and −0.01 N/m. A positive value means that the face would shrink, and each is the mean of the slab's two sides.

At point 1, one step from the lowest, the slab's stress was:

```
  Direction    XX          YY          ZZ          XY          YZ          ZX
  in kB      -0.02569     0.02532    -0.32591    -0.50273     0.28083     0.49189
```

That step changes a principal value by at most 0.06 N/m.

The error bar of this face's principal stresses, in N/m, is 0.061 for the last step and 0.004 for the mesh, as tested on (001), which combine as √(0.061² + 0.004²) = 0.061. It leaves out the thickness and the held atoms.

By Tersoff and Hamann's rule, an STM's current follows the density of the states between the Fermi level and the bias, at the tip. The tip is set to follow the density that those states have on average 2.5 Å above the outermost atom, or 8 times their largest near 5 Å if that is more. From VASP's partial densities the program returned:

| States | Window on the slab's zero (eV) | Levels in it | Density followed (e/Å³) | Lowest and highest tip (Å) | Corrugation (Å) |
| --- | --- | --- | --- | --- | --- |
| filled | −1.98 to −1.47 | 16 | 7.22e−05 | −1.85 and 3.50 | at least 5.35 |
| empty | −0.33 to 0.18 | 8 | 4.46e−06 | −1.85 and 3.39 | at least 5.24 |

The tip is kept between −2.0 and 5 Å. An image that rests on few levels depends on the k-mesh. A crystal with a gap would have to be doped, or be a thin film on a conductor, to be imaged.

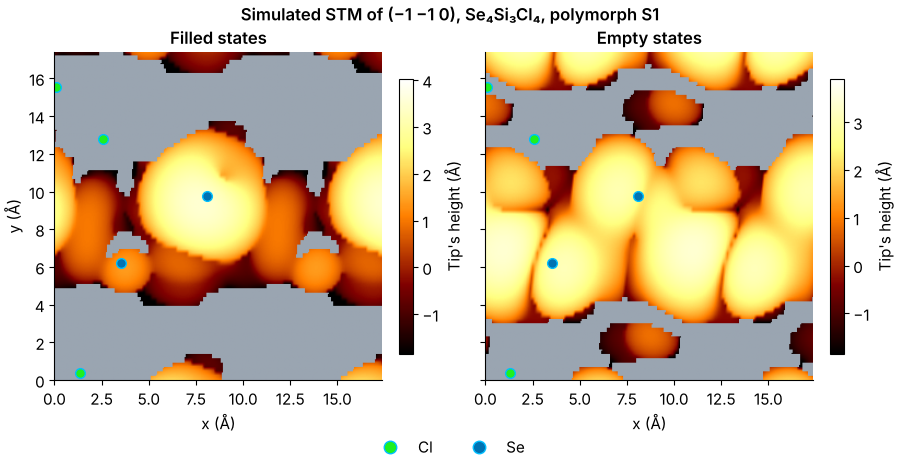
The (110) slab's upper side, which is (−1 −1 0), in a simulated constant-current STM, from its filled and empty states within 0.5 eV of the gap. Heights are from the outermost atom, and the atoms within 1.2 Å of that are marked in the left half. In the grey areas the tip came within 1.5 Å of an atom, or within 0.15 Å of its lowest allowed height, before it reached that current, and gaps of under about 1 Å between such areas are grey too.

### What the slabs give

| Face | DFT (J/m²) | PET-MAD (J/m²) | Ratio | 2γ in DFT (meV/Å²) |
| --- | --- | --- | --- | --- |
| (001) | 0.093 | 0.098 | 0.95 | 11.6 |
| (1 −1 0) | 0.384 | 0.390 | 0.99 | 47.9 |
| (110) | 0.404 | 0.409 | 0.99 | 50.4 |

The errors of (001) in J/m² are 0.000 for further relaxation, 0.000 for the thickness and 0.000 for the mesh, which combine as √(0.000² + 0.000² + 0.000²) = 0.000 (rounded up to 0.01). The errors of (1 −1 0) in J/m² are 0.001 for further relaxation, 0.009 for the thickness and 0.000 for the mesh, which combine as √(0.001² + 0.009² + 0.000²) = 0.009. The errors of (110) in J/m² are 0.000 for further relaxation, 0.001 for the thickness and 0.000 for the mesh, which combine as √(0.000² + 0.001² + 0.000²) = 0.001 (rounded up to 0.01). The mesh's was found on (001), and is taken for every face. The error bars cover further relaxation, the thickness and the mesh. They don't cover the functional's own error.

The least work that parts the crystal along (001) is that of making two faces, 2γ = 0.185 J/m². A real crack takes more. Since that cut breaks no bond of the first shells, it is also the energy of peeling thick flakes apart there.

### Result

Of the 3 faces calculated in r²SCAN+rVV10, the lowest is (001) at 0.09 ± 0.01 J/m², with Cl outermost on top and Se below. Its cut breaks no bond of the crystal's first shells. Making two such faces takes 2γ = 0.19 J/m², or 12 meV/Å². Next come (1 −1 0) at 0.38 ± 0.01 and (110) at 0.40 ± 0.01 J/m². PET-MAD gives 0.10, 0.39 and 0.41 for these. The error bars cover further relaxation, the thickness and the mesh. They don't cover the functional's own error. In PET-MAD the 14 faces run from 0.10 to 0.50 J/m².

By PET-MAD's energies the equilibrium crystal has the most area on (001) (62% of its area), (1 −1 0) (9%) and (110) (7%), with a mean of 0.20 J/m².

### Limits

The faces are clean, in vacuum and at 0 K, and have the crystal's own composition. A rearrangement that one shake missed, a reconstruction in a larger cell, another termination or adsorbed molecules could lower them. The relaxation of (1 −1 0) ended with forces of up to 0.29 eV/Å. Its next step was expected to gain 0.001 J/m², and later ones could gain more. The two sides of (001) differ, so its energy is their mean. The two sides of (1 −1 0) differ, so its energy is their mean. The two sides of (110) differ, so its energy is their mean. In PET-MAD an atom moves over 2 Å on (0 1 −2) and (101), which may be a reaction. DFT didn't check that, and the ranking depends on it.

Further known sources of error: the slab's atoms that were held still; forms, sites, paths or phases that the search missed.

## Adsorption of small molecules on Se₄Si₃Cl₄, polymorph S1

### Set-up

The slabs are cut from polymorph S1, as DFT relaxed it. Its indices are those of the surface energies.

The adsorption energy is E = E_both − E_slab − E_molecule, which is negative where the molecule binds. It bears on how the crystal takes to air, and on its use as a sensor or a catalyst.

The face is (001), on its best cut. It is the upper side of the (001) slab, whose other side differs and isn't searched. It is in a slab of 88 atoms whose surface cell is 12.40 by 8.00 Å at 90.0°, with one molecule in it. The sites are searched in PET-MAD, an open machine-learned potential trained on r²SCAN, with the D3 dispersion correction added. In each try the molecule is turned at random, lowered at a random place until it touches, and relaxed together with 20 of the slab's atoms. Those over 4 Å under the top are held. Water is also started split, as OH and H. A molecule counts as split if its own bonds have changed. After each try the molecule is taken away and the face relaxed again. If that lies over 0.05 eV under the clean face, the molecule has also set off a change of the face, and E_slab is the changed face's energy. A try doesn't count if it gains over 6 eV, if it only swaps an H with the slab, or if the molecule or a piece of it ends over 4.5 Å from the slab.

### The search

PET-MAD returned −414.4042 eV for the clean slab, and the following for the molecules alone.

| Molecule | Energy (eV) | Bonds (Å) |
| --- | --- | --- |
| H₂O | −15.3019 | O–H 0.96, O–H 0.96 |
| CO₂ | −24.7570 | C–O 1.16, C–O 1.16 |
| CO | −16.0395 | O–C 1.13 |
| NH₃ | −20.7768 | N–H 1.01, N–H 1.01, N–H 1.01 |

#### H₂O

The contacts are the shortest distance from each of the molecule's elements to the slab, and name the molecule's atom first. The height is its mean above the face's outermost atom.

| Started | Ended | Energy (eV) | E_slab (eV) | Adsorption energy (eV) | Its bonds (Å) | Closest contacts (Å) | Height (Å) | Face's largest move (Å) | Counts |
| --- | --- | --- | --- | --- | --- | --- | --- | --- | --- |
| split | split | −430.1028 | −414.4042 | −0.397 | O–H 0.97 | H–Cl 1.29, O–Si 1.62 | −2.14 | 2.64 | yes |
| split | split | −430.0995 | −414.4042 | −0.393 | O–H 0.96 | H–Cl 1.29, O–Si 1.62 | −2.01 | 2.78 | yes |
| split | split | −429.9200 | −414.4042 | −0.214 | O–H 0.97 | H–Cl 1.29, O–Si 1.60 | −0.69 | 2.91 | yes |
| split | split | −429.8698 | −414.4042 | −0.164 | O–H 0.96 | H–Cl 1.30, O–Si 1.61 | −3.66 | 2.21 | yes |
| whole | whole | −429.8175 | −414.4042 | −0.111 | O–H 0.96, O–H 0.96 | H–Cl 2.76, O–Cl 3.43 | 2.37 | 0.12 | yes |
| split | whole | −429.8147 | −414.4042 | −0.109 | O–H 0.96, O–H 0.96 | H–Cl 2.97, O–Cl 3.42 | 2.25 | 0.29 | yes |
| split | whole | −429.8139 | −414.4042 | −0.108 | O–H 0.96, O–H 0.96 | H–Cl 2.98, O–Cl 3.46 | 2.36 | 0.08 | yes |
| whole | whole | −429.8134 | −414.4042 | −0.107 | O–H 0.96, O–H 0.96 | H–Cl 2.80, O–Cl 3.44 | 2.48 | 0.12 | yes |
| whole | whole | −429.8121 | −414.4042 | −0.106 | O–H 0.96, O–H 0.96 | H–Cl 2.87, O–Cl 3.45 | 2.45 | 0.16 | yes |
| whole | whole | −429.8111 | −414.4042 | −0.105 | O–H 0.96, O–H 0.96 | H–Cl 2.68, O–Cl 3.57 | 2.35 | 0.10 | yes |
| whole | whole | −429.7989 | −414.4042 | −0.093 | O–H 0.96, O–H 0.96 | H–Cl 2.83, O–Cl 3.43 | 2.60 | 0.13 | yes |
| split | split | −429.7952 | −414.4042 | −0.089 | O–H 0.97 | H–Cl 1.29, O–Si 1.61 | −1.49 | 2.70 | yes |
| whole | whole | −429.7917 | −414.4042 | −0.086 | O–H 0.96, O–H 0.96 | H–Cl 3.02, O–Cl 3.60 | 2.73 | 0.14 | yes |
| whole | whole | −429.7913 | −414.4042 | −0.085 | O–H 0.96, O–H 0.96 | H–Cl 2.64, O–Cl 3.59 | 3.00 | 0.10 | yes |
| whole | whole | −429.7884 | −414.4042 | −0.082 | O–H 0.96, O–H 0.96 | H–Cl 2.83, O–Cl 3.49 | 2.45 | 0.10 | yes |
| whole | whole | −429.7852 | −414.4042 | −0.079 | O–H 0.96, O–H 0.96 | H–Cl 2.59, O–Cl 3.48 | 2.82 | 0.26 | yes |
| whole | whole | −429.7850 | −414.4042 | −0.079 | O–H 0.96, O–H 0.96 | H–Cl 2.71, O–Cl 3.53 | 2.26 | 0.15 | yes |
| split | whole | −429.7805 | −414.4042 | −0.074 | O–H 0.96, O–H 0.96 | H–Cl 2.67, O–Cl 3.54 | 2.69 | 0.23 | yes |
| whole | whole | −429.7710 | −414.4042 | −0.065 | O–H 0.96, O–H 0.96 | H–Cl 2.77, O–Cl 3.63 | 2.48 | 0.12 | yes |
| whole | whole | −429.7563 | −414.4042 | −0.050 | O–H 0.96, O–H 0.96 | H–Cl 3.05, O–Cl 3.36 | 2.76 | 0.08 | yes |
| whole | whole | −429.7545 | −414.4042 | −0.048 | O–H 0.96, O–H 0.96 | H–Cl 2.73, O–Cl 3.53 | 2.94 | 0.25 | yes |
| whole | whole | −429.7419 | −414.4042 | −0.036 | O–H 0.96, O–H 0.96 | H–Cl 2.59, O–Cl 3.42 | 2.69 | 0.34 | yes |
| split | split | −426.9466 | −414.4042 | 2.760 | O–H 0.97 | H–Cl 1.43, O–Si 1.65 | −2.15 | 1.64 | yes |
| split | split | −425.4490 | −414.4042 | 4.257 | O–H 0.97 | H–Cl 1.37, O–Cl 2.16 | 0.49 | 0.53 | yes, though still falling |
| split | split | −425.2691 | −414.4042 | 4.437 | O–H 0.96 | H–Cl 1.30, O–Cl 2.19 | 1.34 | 0.45 | yes, though still falling |
| split | split | −424.9064 | −414.4042 | 4.800 | O–H 0.97 | H–Cl 1.36, O–Cl 2.14 | −0.06 | 0.39 | yes |
| split | split | −424.8190 | −414.4042 | 4.887 | O–H 0.97 | H–Cl 1.33, O–Cl 2.12 | 0.85 | 0.46 | yes |
| split | split | −424.8053 | −414.4042 | 4.901 | O–H 1.01 | H–Cl 1.32, O–Cl 2.47 | 1.34 | 0.56 | yes, though still falling |

#### CO₂

| Started | Ended | Energy (eV) | E_slab (eV) | Adsorption energy (eV) | Its bonds (Å) | Closest contacts (Å) | Height (Å) | Face's largest move (Å) | Counts |
| --- | --- | --- | --- | --- | --- | --- | --- | --- | --- |
| whole | whole | −439.4600 | −414.4042 | −0.299 | C–O 1.16, C–O 1.16 | C–Cl 3.40, O–Cl 3.58 | 2.70 | 0.16 | yes |
| whole | whole | −439.4590 | −414.4042 | −0.298 | C–O 1.16, C–O 1.16 | C–Cl 3.45, O–Cl 3.51 | 2.69 | 0.07 | yes |
| whole | whole | −439.4532 | −414.4042 | −0.292 | C–O 1.16, C–O 1.16 | C–Cl 3.45, O–Cl 3.56 | 2.92 | 0.11 | yes |
| whole | whole | −439.4500 | −414.4042 | −0.289 | C–O 1.16, C–O 1.16 | O–Cl 3.53, C–Cl 3.65 | 3.08 | 0.11 | yes |
| whole | whole | −439.4484 | −414.4042 | −0.287 | C–O 1.16, C–O 1.16 | O–Cl 3.46, C–Cl 3.58 | 2.82 | 0.13 | yes |
| whole | whole | −439.4480 | −414.4042 | −0.287 | C–O 1.16, C–O 1.16 | O–Cl 3.37, C–Cl 3.42 | 3.10 | 0.15 | yes |
| whole | whole | −439.4476 | −414.4042 | −0.286 | C–O 1.16, C–O 1.16 | C–Cl 3.37, O–Cl 3.48 | 3.22 | 0.14 | yes |
| whole | whole | −439.4464 | −414.4042 | −0.285 | C–O 1.16, C–O 1.16 | O–Cl 3.46, C–Cl 3.58 | 2.82 | 0.18 | yes |
| whole | whole | −439.4449 | −414.4042 | −0.284 | C–O 1.16, C–O 1.16 | C–Cl 3.41, O–Cl 3.51 | 2.75 | 0.12 | yes |
| whole | whole | −439.4439 | −414.4042 | −0.283 | C–O 1.16, C–O 1.16 | C–Cl 3.30, O–Cl 3.48 | 2.93 | 0.08 | yes |
| whole | whole | −439.4434 | −414.4042 | −0.282 | C–O 1.16, C–O 1.16 | O–Cl 3.43, C–Cl 3.66 | 2.90 | 0.18 | yes |
| whole | whole | −439.4354 | −414.4042 | −0.274 | C–O 1.16, C–O 1.16 | C–Cl 3.24, O–Cl 3.31 | 2.96 | 0.26 | yes |
| whole | whole | −439.4309 | −414.4042 | −0.270 | C–O 1.16, C–O 1.16 | C–Cl 3.39, O–Cl 3.50 | 3.03 | 0.16 | yes |
| whole | whole | −439.4262 | −414.4042 | −0.265 | C–O 1.16, C–O 1.16 | O–Cl 3.34, C–Cl 3.68 | 3.39 | 0.21 | yes |

#### CO

| Started | Ended | Energy (eV) | E_slab (eV) | Adsorption energy (eV) | Its bonds (Å) | Closest contacts (Å) | Height (Å) | Face's largest move (Å) | Counts |
| --- | --- | --- | --- | --- | --- | --- | --- | --- | --- |
| whole | whole | −430.5682 | −414.4042 | −0.125 | O–C 1.13 | O–Cl 3.55, C–Cl 3.57 | 2.72 | 0.14 | yes |
| whole | whole | −430.5622 | −414.4042 | −0.119 | O–C 1.13 | O–Cl 3.45, C–Cl 3.69 | 2.90 | 0.09 | yes |
| whole | whole | −430.5608 | −414.4042 | −0.117 | O–C 1.13 | O–Cl 3.47, C–Cl 3.53 | 2.76 | 0.09 | yes |
| whole | whole | −430.5598 | −414.4042 | −0.116 | O–C 1.13 | O–Cl 3.39, C–Cl 3.77 | 2.89 | 0.09 | yes |
| whole | whole | −430.5571 | −414.4042 | −0.113 | O–C 1.13 | O–Cl 3.54, C–Cl 3.60 | 2.84 | 0.15 | yes |
| whole | whole | −430.5532 | −414.4042 | −0.109 | O–C 1.13 | O–Cl 3.65, C–Cl 3.66 | 3.32 | 0.10 | yes |
| whole | whole | −430.5521 | −414.4042 | −0.108 | O–C 1.13 | O–Cl 3.45, C–Cl 3.70 | 2.71 | 0.14 | yes |
| whole | whole | −430.5521 | −414.4042 | −0.108 | O–C 1.13 | O–Cl 3.61, C–Cl 3.74 | 2.78 | 0.15 | yes |
| whole | whole | −430.5466 | −414.4042 | −0.103 | O–C 1.13 | O–Cl 3.41, C–Cl 3.43 | 3.01 | 0.06 | yes |
| whole | whole | −430.5459 | −414.4042 | −0.102 | O–C 1.13 | O–Cl 3.51, C–Cl 3.61 | 2.82 | 0.15 | yes |
| whole | whole | −430.5449 | −414.4042 | −0.101 | O–C 1.13 | O–Cl 3.44, C–Cl 3.64 | 3.15 | 0.18 | yes |
| whole | whole | −430.5381 | −414.4042 | −0.094 | O–C 1.13 | C–Cl 3.67, O–Cl 3.71 | 3.30 | 0.10 | yes |
| whole | whole | −430.5363 | −414.4042 | −0.093 | O–C 1.13 | C–Cl 3.64, O–Cl 3.74 | 3.48 | 0.08 | yes |
| whole | whole | −430.5304 | −414.4042 | −0.087 | O–C 1.13 | O–Cl 3.49, C–Cl 3.52 | 3.14 | 0.21 | yes |

#### NH₃

| Started | Ended | Energy (eV) | E_slab (eV) | Adsorption energy (eV) | Its bonds (Å) | Closest contacts (Å) | Height (Å) | Face's largest move (Å) | Counts |
| --- | --- | --- | --- | --- | --- | --- | --- | --- | --- |
| whole | whole | −435.3290 | −414.4042 | −0.148 | N–H 1.01, N–H 1.01, N–H 1.01 | H–Cl 3.05, N–Cl 3.42 | 2.79 | 0.09 | yes |
| whole | whole | −435.3218 | −414.4042 | −0.141 | N–H 1.01, N–H 1.01, N–H 1.01 | H–Cl 3.39, N–Cl 3.40 | 2.96 | 0.14 | yes |
| whole | whole | −435.3072 | −414.4042 | −0.126 | N–H 1.01, N–H 1.01, N–H 1.01 | H–Cl 3.20, N–Cl 3.76 | 3.12 | 0.12 | yes |
| whole | whole | −435.3068 | −414.4042 | −0.126 | N–H 1.01, N–H 1.01, N–H 1.01 | H–Cl 2.95, N–Cl 3.63 | 2.78 | 0.16 | yes |
| whole | whole | −435.2968 | −414.4042 | −0.116 | N–H 1.01, N–H 1.01, N–H 1.01 | H–Cl 3.09, N–Cl 3.75 | 2.83 | 0.19 | yes |
| whole | whole | −435.2892 | −414.4042 | −0.108 | N–H 1.01, N–H 1.01, N–H 1.01 | H–Cl 2.75, N–Cl 3.73 | 3.33 | 0.26 | yes |
| whole | whole | −435.2869 | −414.4042 | −0.106 | N–H 1.01, N–H 1.01, N–H 1.01 | H–Cl 3.12, N–Cl 3.75 | 3.20 | 0.10 | yes |
| whole | whole | −435.2854 | −414.4042 | −0.104 | N–H 1.01, N–H 1.01, N–H 1.01 | H–Cl 3.19, N–Cl 3.92 | 3.06 | 0.13 | yes |
| whole | whole | −435.2831 | −414.4042 | −0.102 | N–H 1.01, N–H 1.01, N–H 1.01 | H–Cl 3.16, N–Cl 3.59 | 2.96 | 0.18 | yes |
| whole | whole | −435.2782 | −414.4042 | −0.097 | N–H 1.01, N–H 1.01, N–H 1.01 | H–Cl 3.07, N–Cl 3.55 | 3.06 | 0.18 | yes |
| whole | whole | −435.2748 | −414.4042 | −0.094 | N–H 1.01, N–H 1.01, N–H 1.01 | H–Cl 2.99, N–Cl 3.74 | 2.82 | 0.12 | yes |
| whole | whole | −435.2651 | −414.4042 | −0.084 | N–H 1.01, N–H 1.01, N–H 1.01 | H–Cl 2.94, N–Cl 3.70 | 3.49 | 0.20 | yes |
| whole | whole | −435.2521 | −414.4042 | −0.071 | N–H 1.01, N–H 1.01, N–H 1.01 | H–Cl 3.07, N–Cl 3.34 | 2.95 | 0.35 | yes |
| whole | whole | −435.2451 | −414.4042 | −0.064 | N–H 1.01, N–H 1.01, N–H 1.01 | H–Cl 3.31, N–Cl 3.52 | 3.11 | 0.25 | yes |

For the most strongly bound try, H₂O, split, E = −430.1028 − (−414.4042) − (−15.3019) = −0.397 eV.

### The check in DFT

These lowest tries are run as they are in r²SCAN+rVV10, with a dipole correction, a 600 eV cutoff and a 1×2×1 mesh. Forces remain, since DFT relaxes nothing here and the held atoms never moved. For the clean slab VASP printed:

```
       N       E                     dE             d eps       ncg     rms          rms(c)
DAV:   1    -0.927657859262E+03   -0.92766E+03   -0.14253E+01  1400   0.819E+00    0.927E+00
DAV:   2    -0.927388934642E+03    0.26892E+00   -0.75283E-01  1552   0.149E+00    0.637E+00
DAV:   3    -0.927408238657E+03   -0.19304E-01   -0.67359E-01  1584   0.109E+00    0.796E-01
DAV:   4    -0.927378723272E+03    0.29515E-01   -0.13689E-01  1504   0.576E-01    0.368E-01
DAV:   5    -0.927379725561E+03   -0.10023E-02   -0.15967E-02  1648   0.164E-01    0.317E-01
DAV:   6    -0.927379711348E+03    0.14214E-04   -0.79107E-04  1640   0.537E-02
   1 F= -.92737971E+03 E0= -.92737971E+03  d E =-.836625E-14

  FREE ENERGIE OF THE ION-ELECTRON SYSTEM (eV)
  ---------------------------------------------------
  free  energy   TOTEN  =      -927.37971135 eV

  energy  without entropy=     -927.37971135  energy(sigma->0) =     -927.37971135

 dipolmoment           0.000000      0.000000     -0.027710 electrons x Angstroem
```

With H₂O, split:

```
       N       E                     dE             d eps       ncg     rms          rms(c)
DAV:   1    -0.943105653928E+03   -0.94311E+03   -0.14188E+01  1456   0.829E+00    0.907E+00
DAV:   2    -0.942856803919E+03    0.24885E+00   -0.81001E-01  1776   0.193E+00    0.642E+00
DAV:   3    -0.942875731103E+03   -0.18927E-01   -0.68773E-01  1672   0.126E+00    0.913E-01
DAV:   4    -0.942843765203E+03    0.31966E-01   -0.14412E-01  1600   0.701E-01    0.378E-01
DAV:   5    -0.942844877410E+03   -0.11122E-02   -0.20210E-02  1960   0.252E-01    0.328E-01
DAV:   6    -0.942844853160E+03    0.24250E-04   -0.11271E-03  1968   0.803E-02    0.189E-01
DAV:   7    -0.942844839276E+03    0.13884E-04   -0.43872E-04  1488   0.579E-02
   1 F= -.94284484E+03 E0= -.94284484E+03  d E =-.884983E-17

  FREE ENERGIE OF THE ION-ELECTRON SYSTEM (eV)
  ---------------------------------------------------
  free  energy   TOTEN  =      -942.84483928 eV

  energy  without entropy=     -942.84483928  energy(sigma->0) =     -942.84483928

 dipolmoment           0.000000      0.000000      0.142744 electrons x Angstroem

 POSITION                                       TOTAL-FORCE (eV/Angst)
 -----------------------------------------------------------------------------------
     11.54802      0.98662     28.56489         0.007519     -0.018252     -0.007188
      9.89199      7.97194     29.78088        -0.011554     -0.019979      0.041338
     10.90154      0.36155     28.20590        -0.000388      0.007559      0.059028
      2.37903      6.34356      8.04584        -0.008420      0.007265     -0.047910
      5.48197      4.51124      8.05362         0.016028      0.001047     -0.042886
      4.42480      2.34448      9.69929        -0.001645     -0.024856     -0.022171
      1.32409      0.50952      9.69131        -0.007748      0.008782     -0.024123
      4.02949      6.29190     14.25361         0.000365      0.000913      0.002452
      6.19125      2.33974     15.79481         0.002310      0.009713      0.000151
      2.66044      0.13414     20.34016         0.012974     -0.002931     -0.001403
      5.76282      6.30362     20.34558         0.003451      0.008183     -0.003094
      4.71345      4.13669     21.98930         0.006866     -0.017385      0.009252
      1.61657      2.30027     21.99321        -0.020773      0.010151      0.003477
      4.41156      0.14804     26.56346        -0.047786     -0.006313     -0.044554
      0.28875      4.26828     28.11039        -0.018600      0.015412     -0.019422
      8.58068      6.34356      8.04584        -0.008487      0.007277     -0.047821
     11.68362      4.51124      8.05362         0.015765      0.001050     -0.042838
     10.62645      2.34448      9.69929        -0.001677     -0.024845     -0.022247
      7.52573      0.50952      9.69131        -0.007543      0.008755     -0.024207
     10.23114      6.29190     14.25361         0.000462      0.000976      0.002682
     12.39290      2.33974     15.79481         0.002533      0.010472      0.000315
      8.86209      0.13414     20.34016         0.012865     -0.007411     -0.004384
     11.96446      6.30362     20.34558        -0.001515      0.004127     -0.019408
     10.91510      4.13669     21.98930        -0.011168     -0.031157     -0.002626
      7.81822      2.30027     21.99321        -0.010739      0.021662      0.017077
     10.77832      0.31313     26.58697        -0.041720      0.049021     -0.157065
      6.52516      4.11925     28.21216         0.015565      0.009132     -0.039442
      3.10828      4.64367     13.52305         0.003618      0.017312      0.000657
      3.11462      7.95695     13.55829         0.004271     -0.006418      0.001245
      5.96592      6.28797     13.66997        -0.010565      0.002462      0.000936
      0.08380      2.35084     13.77493        -0.001416      0.003792     -0.006859
      3.93397      6.28299     16.27366         0.003137     -0.007129     -0.003620
      4.25517      2.34223     16.37942         0.007415      0.002354     -0.005396
      0.90616      0.67492     16.48848        -0.007181      0.008802     -0.004901
      0.91006      3.98845     16.52538        -0.002315     -0.012842     -0.003660
      3.49540      6.49480     25.82816         0.039576      0.064153      0.035535
      3.49734      1.80943     25.84473         0.042324     -0.077496      0.053839
      0.23028      0.19727     25.77603        -0.036463     -0.002909      0.015577
      0.39412      4.35271     26.09003        -0.005470     -0.016533      0.169717
      4.28460      0.13120     28.58390         0.025011      0.012874     -0.091686
      4.56048      4.06571     28.71173         0.105670      0.003342     -0.040411
      1.11507      2.49953     28.72561        -0.035406      0.087303     -0.011819
      1.31846      5.80267     28.93157        -0.071886     -0.094961     -0.074360
      9.30993      4.64367     13.52305         0.003504      0.017289      0.000697
      9.31627      7.95695     13.55829         0.004225     -0.006460      0.001289
     12.16757      6.28797     13.66997        -0.010517      0.002490      0.000831
      6.28544      2.35084     13.77493        -0.001389      0.003928     -0.006672
     10.13562      6.28299     16.27366         0.003029     -0.007180     -0.003737
     10.45681      2.34223     16.37942         0.007278      0.002204     -0.005404
      7.10781      0.67492     16.48848        -0.007264      0.009156     -0.005129
      7.11170      3.98845     16.52538        -0.002269     -0.012666     -0.003397
      9.70359      6.67864     26.09639         0.004393      0.002342      0.041179
      9.82950      1.96238     25.88318         0.019771     -0.073580      0.037281
      6.34959      0.14619     25.98253        -0.055443     -0.003074      0.057944
      6.70590      4.16990     26.18931        -0.013134      0.002367      0.111124
      9.43092      7.88938     30.98683         0.009359      0.016970     -0.051291
     10.77105      4.31172     28.73659         0.116322      0.000107     -0.046935
      7.44623      2.46350     28.92785        -0.038542      0.075710     -0.024352
      7.36959      5.77369     29.01470        -0.047791     -0.097330     -0.045999
      1.38460      4.50136      7.15562        -0.062768      0.009756      0.004929
      4.48798      6.35312      7.16034        -0.028178     -0.013183      0.037133
      4.62839      2.48221      7.43152         0.003690      0.035045      0.028246
      1.54294      0.37859      7.42351        -0.020217     -0.055806      0.050897
      2.15677      6.47624     10.30949         0.028042      0.028891      0.000249
      5.27622      4.37191     10.32133         0.006362     -0.030622      0.018355
      5.41871      0.49614     10.57442         0.026928      0.004654      0.022357
      2.31884      2.34813     10.59158         0.018603     -0.005861     -0.006413
      1.66296      6.29713     19.44276        -0.016296     -0.001101     -0.004635
      4.77206      0.14916     19.46900         0.005932     -0.010940     -0.013730
      4.90215      4.28086     19.71965        -0.000036      0.003402     -0.005732
      1.83065      2.17554     19.72775        -0.007215     -0.009290      0.008910
      2.44538      0.25874     22.60566         0.015051      0.020239     -0.024017
      5.57315      6.15972     22.61511         0.022598     -0.017773      0.021812
      5.70697      2.28792     22.86522         0.006028      0.030961      0.014899
      2.61175      4.13937     22.89259         0.024258      0.011349      0.002338
      7.58625      4.50136      7.15562        -0.062925      0.009734      0.004992
     10.68963      6.35312      7.16034        -0.028186     -0.013230      0.037117
     10.83004      2.48221      7.43152         0.003738      0.034983      0.028173
      7.74458      0.37859      7.42351        -0.020240     -0.055881      0.050951
      8.35842      6.47624     10.30949         0.027983      0.029012      0.000110
     11.47787      4.37191     10.32133         0.006405     -0.030600      0.018427
     11.62035      0.49614     10.57442         0.027040      0.004639      0.022276
      8.52049      2.34813     10.59158         0.018618     -0.005802     -0.006445
      7.86461      6.29713     19.44276        -0.012451      0.001461     -0.007919
     10.97371      0.14916     19.46900         0.007931     -0.010156     -0.010513
     11.10380      4.28086     19.71965         0.003930      0.011200     -0.010379
      8.03230      2.17554     19.72775        -0.007073     -0.013060      0.010965
      8.64703      0.25874     22.60566         0.012120      0.023600      0.024204
     11.77479      6.15972     22.61511         0.012953     -0.019178      0.043791
     11.90861      2.28792     22.86522         0.007772      0.061271     -0.017468
      8.81340      4.13937     22.89259         0.030820      0.027538      0.000915
 -----------------------------------------------------------------------------------
    total drift:                               -0.027481     -0.078583      0.000345
```

For H₂O alone:

```
  FREE ENERGIE OF THE ION-ELECTRON SYSTEM (eV)
  ---------------------------------------------------
  free  energy   TOTEN  =       -15.06444121 eV

  energy  without entropy=      -15.06444121  energy(sigma->0) =      -15.06444121
```

So E = −942.8448 − (−927.3797) − (−15.0644) = −0.401 eV, against PET-MAD's −0.397. The largest force on the molecule's atoms is 0.06 eV/Å.

With CO₂:

```
       N       E                     dE             d eps       ncg     rms          rms(c)
DAV:   1    -0.952971800278E+03   -0.95297E+03   -0.14513E+01  1448   0.851E+00    0.919E+00
DAV:   2    -0.952705929929E+03    0.26587E+00   -0.80683E-01  1712   0.201E+00    0.638E+00
DAV:   3    -0.952727616182E+03   -0.21686E-01   -0.71170E-01  1720   0.124E+00    0.878E-01
DAV:   4    -0.952695826075E+03    0.31790E-01   -0.14295E-01  1720   0.785E-01    0.361E-01
DAV:   5    -0.952697232524E+03   -0.14064E-02   -0.21057E-02  1888   0.240E-01    0.337E-01
DAV:   6    -0.952697209795E+03    0.22729E-04   -0.13494E-03  1952   0.922E-02    0.185E-01
DAV:   7    -0.952697246381E+03   -0.36586E-04   -0.40958E-04  1504   0.576E-02
   1 F= -.95269725E+03 E0= -.95269725E+03  d E =-.938456E-17

  FREE ENERGIE OF THE ION-ELECTRON SYSTEM (eV)
  ---------------------------------------------------
  free  energy   TOTEN  =      -952.69724638 eV

  energy  without entropy=     -952.69724638  energy(sigma->0) =     -952.69724638

 dipolmoment           0.000000      0.000000     -0.044731 electrons x Angstroem

 POSITION                                       TOTAL-FORCE (eV/Angst)
 -----------------------------------------------------------------------------------
      7.54885      7.65937     31.56983         0.057985     -0.042961     -0.045427
      8.68907      7.46143     31.65169         0.163556     -0.001085     -0.003580
      6.40944      7.85307     31.48375        -0.233499      0.063004     -0.006755
      2.37903      6.34356      8.04584        -0.008458      0.007333     -0.047960
      5.48197      4.51124      8.05362         0.015869      0.001256     -0.042909
      4.42480      2.34448      9.69929        -0.001675     -0.024705     -0.022059
      1.32409      0.50952      9.69131        -0.007688      0.008790     -0.024034
      4.02949      6.29190     14.25361         0.000538      0.001049      0.002522
      6.19125      2.33974     15.79481         0.002594      0.010234     -0.000037
      2.66044      0.13414     20.34016         0.003884     -0.006723     -0.002674
      5.76282      6.30362     20.34558         0.005797      0.005492     -0.007756
      4.71345      4.13669     21.98930        -0.005793     -0.012537     -0.001345
      1.61657      2.30027     21.99321        -0.005937      0.010786      0.002514
      4.35702      0.00992     26.51871        -0.036791      0.000033     -0.102337
      0.30111      4.08977     28.12352         0.003053      0.001688     -0.060042
      8.58068      6.34356      8.04584        -0.008292      0.007376     -0.047962
     11.68362      4.51124      8.05362         0.015956      0.001182     -0.042909
     10.62645      2.34448      9.69929        -0.001648     -0.024677     -0.022108
      7.52573      0.50952      9.69131        -0.007646      0.008903     -0.023899
     10.23114      6.29190     14.25361         0.000607      0.001042      0.002561
     12.39290      2.33974     15.79481         0.002610      0.010202      0.000088
      8.86209      0.13414     20.34016         0.005369     -0.008144     -0.003289
     11.96446      6.30362     20.34558         0.005677      0.007316     -0.006648
     10.91510      4.13669     21.98930        -0.000925     -0.015078      0.003325
      7.81822      2.30027     21.99321        -0.004562      0.010398      0.001523
     10.53477      0.05589     26.54577        -0.038903      0.002219     -0.105957
      6.46341      4.03813     28.08030        -0.003099     -0.009838     -0.016847
      3.10828      4.64367     13.52305         0.004910      0.019022      0.001473
      3.11462      7.95695     13.55829         0.005404     -0.007931      0.002055
      5.96592      6.28797     13.66997        -0.012363      0.002655      0.001565
      0.08380      2.35084     13.77493        -0.001907      0.004007     -0.004542
      3.93397      6.28299     16.27366         0.003319     -0.007017     -0.005167
      4.25517      2.34223     16.37942         0.009031      0.002384     -0.005752
      0.90616      0.67492     16.48848        -0.008344      0.010337     -0.005313
      0.91006      3.98845     16.52538        -0.003454     -0.013735     -0.003952
      3.41497      6.37381     25.77848         0.030730      0.073667      0.075504
      3.43017      1.68132     25.84158         0.041455     -0.063735      0.068314
      0.06324      0.07537     25.93919        -0.054681     -0.010447      0.069073
      0.41743      4.09570     26.09684        -0.003619      0.005990      0.151156
      4.30010      7.97783     28.53885         0.006072      0.013949     -0.055140
      4.53333      4.03186     28.67929         0.079561      0.011220     -0.034839
      1.23121      2.44005     28.84193        -0.046352      0.058500     -0.024755
      1.19615      5.74914     28.86597        -0.050244     -0.086098     -0.050841
      9.30993      4.64367     13.52305         0.004878      0.019024      0.001521
      9.31627      7.95695     13.55829         0.005401     -0.007814      0.002016
     12.16757      6.28797     13.66997        -0.012442      0.002638      0.001567
      6.28544      2.35084     13.77493        -0.001861      0.004037     -0.004359
     10.13562      6.28299     16.27366         0.003311     -0.007027     -0.005080
     10.45681      2.34223     16.37942         0.008998      0.002375     -0.005678
      7.10781      0.67492     16.48848        -0.008314      0.010395     -0.005304
      7.11170      3.98845     16.52538        -0.003312     -0.013778     -0.003914
      9.62442      6.40173     25.80455         0.041421      0.072437      0.058879
      9.59981      1.71127     25.84039         0.046088     -0.067032      0.069288
      6.28115      0.00356     25.88327        -0.066740      0.012203      0.073029
      6.55931      4.04472     26.05734         0.002136     -0.002741      0.122929
     10.44021      0.03065     28.56626        -0.004407      0.000716     -0.061829
     10.75884      4.05828     28.68255         0.090121      0.014560     -0.025914
      7.39162      2.38540     28.79670        -0.021690      0.042749     -0.021311
      7.39349      5.68876     28.80068        -0.002597     -0.036190     -0.018589
      1.38460      4.50136      7.15562        -0.062878      0.009618      0.004440
      4.48798      6.35312      7.16034        -0.028130     -0.012977      0.036704
      4.62839      2.48221      7.43152         0.003694      0.034947      0.027562
      1.54294      0.37859      7.42351        -0.020242     -0.055532      0.050264
      2.15677      6.47624     10.30949         0.027976      0.028776      0.000943
      5.27622      4.37191     10.32133         0.006312     -0.030248      0.018981
      5.41871      0.49614     10.57442         0.026851      0.004482      0.023290
      2.31884      2.34813     10.59158         0.018593     -0.005499     -0.005565
      1.66296      6.29713     19.44276        -0.014675     -0.001720     -0.010851
      4.77206      0.14916     19.46900         0.006404     -0.010889     -0.011825
      4.90215      4.28086     19.71965         0.000592      0.000945     -0.005671
      1.83065      2.17554     19.72775        -0.009443     -0.008253      0.008002
      2.44538      0.25874     22.60566         0.005280      0.017399     -0.026222
      5.57315      6.15972     22.61511         0.023004     -0.022839      0.012099
      5.70697      2.28792     22.86522        -0.007391      0.011862     -0.002080
      2.61175      4.13937     22.89259         0.024257     -0.006132      0.000651
      7.58625      4.50136      7.15562        -0.062915      0.009640      0.004449
     10.68963      6.35312      7.16034        -0.028165     -0.012876      0.036596
     10.83004      2.48221      7.43152         0.003733      0.034967      0.027619
      7.74458      0.37859      7.42351        -0.020285     -0.055553      0.050046
      8.35842      6.47624     10.30949         0.028018      0.028847      0.000850
     11.47787      4.37191     10.32133         0.006312     -0.030234      0.019014
     11.62035      0.49614     10.57442         0.026876      0.004457      0.023362
      8.52049      2.34813     10.59158         0.018542     -0.005515     -0.005600
      7.86461      6.29713     19.44276        -0.014521     -0.001351     -0.010727
     10.97371      0.14916     19.46900         0.005862     -0.010503     -0.012351
     11.10380      4.28086     19.71965         0.000601      0.002340     -0.004883
      8.03230      2.17554     19.72775        -0.009716     -0.007624      0.009360
      8.64703      0.25874     22.60566         0.007081      0.017066     -0.025143
     11.77479      6.15972     22.61511         0.022942     -0.019594      0.022421
     11.90861      2.28792     22.86522        -0.006901      0.019035      0.011318
      8.81340      4.13937     22.89259         0.023242      0.001086      0.000861
 -----------------------------------------------------------------------------------
    total drift:                               -0.028953     -0.089739     -0.004892
```

For CO₂ alone:

```
  FREE ENERGIE OF THE ION-ELECTRON SYSTEM (eV)
  ---------------------------------------------------
  free  energy   TOTEN  =       -25.19075556 eV

  energy  without entropy=      -25.19075556  energy(sigma->0) =      -25.19075556
```

So E = −952.6972 − (−927.3797) − (−25.1908) = −0.127 eV, against PET-MAD's −0.299. The largest force on the molecule's atoms is 0.24 eV/Å.

With NH₃:

```
       N       E                     dE             d eps       ncg     rms          rms(c)
DAV:   1    -0.947979752443E+03   -0.94798E+03   -0.14328E+01  1448   0.825E+00    0.921E+00
DAV:   2    -0.947716827339E+03    0.26293E+00   -0.75303E-01  1600   0.168E+00    0.638E+00
DAV:   3    -0.947737348077E+03   -0.20521E-01   -0.67747E-01  1624   0.111E+00    0.826E-01
DAV:   4    -0.947707265897E+03    0.30082E-01   -0.13438E-01  1568   0.651E-01    0.363E-01
DAV:   5    -0.947708433622E+03   -0.11677E-02   -0.17118E-02  1744   0.192E-01    0.330E-01
DAV:   6    -0.947708448371E+03   -0.14750E-04   -0.99304E-04  1816   0.754E-02    0.184E-01
DAV:   7    -0.947708495480E+03   -0.47109E-04   -0.33276E-04  1360   0.497E-02
   1 F= -.94770850E+03 E0= -.94770850E+03  d E =-.422096E-13

  FREE ENERGIE OF THE ION-ELECTRON SYSTEM (eV)
  ---------------------------------------------------
  free  energy   TOTEN  =      -947.70849548 eV

  energy  without entropy=     -947.70849548  energy(sigma->0) =     -947.70849548

 dipolmoment           0.000000      0.000000     -0.180192 electrons x Angstroem

 POSITION                                       TOTAL-FORCE (eV/Angst)
 -----------------------------------------------------------------------------------
      9.59065      6.64238     32.58775        -0.024990     -0.030326      0.066364
      9.29300      5.82408     31.21020        -0.013768     -0.056648      0.001148
     10.81965      6.21217     31.61310         0.061125     -0.052066     -0.006900
      9.86648      6.55096     31.61917        -0.013998      0.141896     -0.111747
      2.37903      6.34356      8.04584        -0.008377      0.007132     -0.047923
      5.48197      4.51124      8.05362         0.015857      0.001002     -0.042927
      4.42480      2.34448      9.69929        -0.001581     -0.024824     -0.022469
      1.32409      0.50952      9.69131        -0.007697      0.008514     -0.024451
      4.02949      6.29190     14.25361         0.000550      0.000810      0.001840
      6.19125      2.33974     15.79481         0.003252      0.009940     -0.000472
      2.66044      0.13414     20.34016         0.006529     -0.008101     -0.003363
      5.76282      6.30362     20.34558         0.007390      0.009879     -0.009324
      4.71345      4.13669     21.98930        -0.003539     -0.013037      0.004700
      1.61657      2.30027     21.99321        -0.008733      0.008853      0.004147
      4.28245      0.09558     26.56527        -0.036307     -0.006029     -0.001981
      0.23748      4.10682     28.13956        -0.021638      0.000686      0.057171
      8.58068      6.34356      8.04584        -0.008488      0.007144     -0.047862
     11.68362      4.51124      8.05362         0.015972      0.000960     -0.042850
     10.62645      2.34448      9.69929        -0.001633     -0.024855     -0.022378
      7.52573      0.50952      9.69131        -0.007574      0.008555     -0.024416
     10.23114      6.29190     14.25361         0.000391      0.000818      0.002129
     12.39290      2.33974     15.79481         0.002252      0.010018     -0.000478
      8.86209      0.13414     20.34016         0.003718     -0.004840      0.001000
     11.96446      6.30362     20.34558         0.005521      0.006594     -0.004128
     10.91510      4.13669     21.98930        -0.005264     -0.012517      0.005694
      7.81822      2.30027     21.99321         0.003719      0.009686      0.003076
     10.48736      0.08219     26.55396        -0.034038     -0.010337      0.070166
      6.42155      4.10916     28.18967         0.030220      0.039851      0.005792
      3.10828      4.64367     13.52305         0.003638      0.017172      0.000907
      3.11462      7.95695     13.55829         0.004239     -0.006448      0.001476
      5.96592      6.28797     13.66997        -0.009974      0.002417      0.000863
      0.08380      2.35084     13.77493        -0.001417      0.003757     -0.005904
      3.93397      6.28299     16.27366         0.002855     -0.007219     -0.002795
      4.25517      2.34223     16.37942         0.006185      0.002146     -0.005026
      0.90616      0.67492     16.48848        -0.007238      0.008608     -0.004619
      0.91006      3.98845     16.52538        -0.002191     -0.012485     -0.003261
      3.38059      6.44016     25.82396         0.006655      0.058310      0.035179
      3.36797      1.75877     25.85968         0.012514     -0.053757      0.027036
      0.02712      0.10378     25.97983        -0.038597     -0.006700      0.033447
      0.38285      4.11375     26.12025        -0.010025      0.024828      0.102904
      4.15134      0.07665     28.58783         0.041992      0.001706     -0.106453
      4.47400      4.10237     28.74209         0.074558      0.007831     -0.038371
      1.15865      2.46079     28.87861        -0.036269      0.069436     -0.042666
      1.11060      5.76942     28.90847        -0.049070     -0.096448     -0.072480
      9.30993      4.64367     13.52305         0.003642      0.017017      0.000823
      9.31627      7.95695     13.55829         0.004207     -0.006407      0.001437
     12.16757      6.28797     13.66997        -0.009866      0.002403      0.000856
      6.28544      2.35084     13.77493        -0.001499      0.003765     -0.005832
     10.13562      6.28299     16.27366         0.002911     -0.007226     -0.002948
     10.45681      2.34223     16.37942         0.006749      0.002169     -0.005156
      7.10781      0.67492     16.48848        -0.007416      0.008729     -0.004802
      7.11170      3.98845     16.52538        -0.002414     -0.012528     -0.003401
      9.58927      6.43730     25.77736         0.017907      0.049374      0.047040
      9.56738      1.74781     25.85514         0.014616     -0.036137      0.028520
      6.22085      0.10365     25.98756        -0.023287     -0.004228      0.061154
      6.55556      4.07922     26.16847        -0.001837     -0.014716      0.091487
     10.35289      0.02922     28.57178         0.015880     -0.006433     -0.136344
     10.68877      4.06882     28.68656         0.099913      0.022358     -0.050686
      7.33904      2.47894     28.96824        -0.031370      0.077382     -0.066892
      7.31557      5.79066     28.89315        -0.031220     -0.099268     -0.025493
      1.38460      4.50136      7.15562        -0.062828      0.009685      0.005241
      4.48798      6.35312      7.16034        -0.028098     -0.013426      0.037493
      4.62839      2.48221      7.43152         0.003715      0.035032      0.028519
      1.54294      0.37859      7.42351        -0.020209     -0.056027      0.051316
      2.15677      6.47624     10.30949         0.027981      0.028828      0.000079
      5.27622      4.37191     10.32133         0.006307     -0.030772      0.018277
      5.41871      0.49614     10.57442         0.026750      0.004241      0.022466
      2.31884      2.34813     10.59158         0.018371     -0.005772     -0.006347
      1.66296      6.29713     19.44276        -0.013541     -0.000279     -0.009897
      4.77206      0.14916     19.46900         0.006669     -0.011531     -0.011269
      4.90215      4.28086     19.71965         0.000541      0.001994     -0.002034
      1.83065      2.17554     19.72775        -0.009700     -0.007531      0.010185
      2.44538      0.25874     22.60566         0.005264      0.020781     -0.017758
      5.57315      6.15972     22.61511         0.021128     -0.020032      0.031625
      5.70697      2.28792     22.86522        -0.008533      0.020104      0.023814
      2.61175      4.13937     22.89259         0.022566      0.007116      0.000462
      7.58625      4.50136      7.15562        -0.062802      0.009698      0.005271
     10.68963      6.35312      7.16034        -0.028090     -0.013380      0.037553
     10.83004      2.48221      7.43152         0.003736      0.035018      0.028483
      7.74458      0.37859      7.42351        -0.020287     -0.056057      0.051261
      8.35842      6.47624     10.30949         0.028000      0.028798      0.000054
     11.47787      4.37191     10.32133         0.006347     -0.030741      0.018280
     11.62035      0.49614     10.57442         0.026817      0.004273      0.022452
      8.52049      2.34813     10.59158         0.018350     -0.005777     -0.006334
      7.86461      6.29713     19.44276        -0.016452     -0.002701     -0.009964
     10.97371      0.14916     19.46900         0.006467     -0.011239     -0.012392
     11.10380      4.28086     19.71965         0.000730      0.002080     -0.005305
      8.03230      2.17554     19.72775        -0.011042     -0.006601      0.007274
      8.64703      0.25874     22.60566         0.005271      0.022952     -0.023724
     11.77479      6.15972     22.61511         0.022481     -0.016978      0.024506
     11.90861      2.28792     22.86522        -0.006180      0.017358      0.020427
      8.81340      4.13937     22.89259         0.016623      0.002718      0.000431
 -----------------------------------------------------------------------------------
    total drift:                               -0.027582     -0.068788      0.007700
```

For NH₃ alone:

```
  FREE ENERGIE OF THE ION-ELECTRON SYSTEM (eV)
  ---------------------------------------------------
  free  energy   TOTEN  =       -20.19720939 eV

  energy  without entropy=      -20.19720939  energy(sigma->0) =      -20.19720939
```

So E = −947.7085 − (−927.3797) − (−20.1972) = −0.132 eV, against PET-MAD's −0.148. The largest force on the molecule's atoms is 0.18 eV/Å.

With H₂O:

```
       N       E                     dE             d eps       ncg     rms          rms(c)
DAV:   1    -0.942852489518E+03   -0.94285E+03   -0.14263E+01  1424   0.834E+00    0.916E+00
DAV:   2    -0.942596967638E+03    0.25552E+00   -0.77650E-01  1672   0.178E+00    0.638E+00
DAV:   3    -0.942616866375E+03   -0.19899E-01   -0.68828E-01  1616   0.116E+00    0.875E-01
DAV:   4    -0.942585670060E+03    0.31196E-01   -0.14190E-01  1576   0.690E-01    0.364E-01
DAV:   5    -0.942586907897E+03   -0.12378E-02   -0.19149E-02  1840   0.227E-01    0.338E-01
DAV:   6    -0.942586909040E+03   -0.11435E-05   -0.10665E-03  1760   0.765E-02    0.189E-01
DAV:   7    -0.942586942077E+03   -0.33037E-04   -0.39575E-04  1456   0.579E-02
   1 F= -.94258694E+03 E0= -.94258694E+03  d E =-.531053E-16

  FREE ENERGIE OF THE ION-ELECTRON SYSTEM (eV)
  ---------------------------------------------------
  free  energy   TOTEN  =      -942.58694208 eV

  energy  without entropy=     -942.58694208  energy(sigma->0) =     -942.58694208

 dipolmoment           0.000000      0.000000      0.149129 electrons x Angstroem

 POSITION                                       TOTAL-FORCE (eV/Angst)
 -----------------------------------------------------------------------------------
      9.52647      5.57544     31.76870        -0.022320     -0.031029      0.027544
     10.37190      6.02765     30.59821         0.016178     -0.030333     -0.019185
     10.05278      6.31551     31.45802         0.011961      0.060250     -0.055420
      2.37903      6.34356      8.04584        -0.008475      0.007222     -0.048034
      5.48197      4.51124      8.05362         0.015990      0.000947     -0.042970
      4.42480      2.34448      9.69929        -0.001571     -0.024883     -0.022284
      1.32409      0.50952      9.69131        -0.007666      0.008592     -0.024365
      4.02949      6.29190     14.25361         0.000572      0.000863      0.002538
      6.19125      2.33974     15.79481         0.002820      0.009989      0.000081
      2.66044      0.13414     20.34016         0.005644     -0.005739     -0.002146
      5.76282      6.30362     20.34558         0.005559      0.007375     -0.006816
      4.71345      4.13669     21.98930        -0.001119     -0.015393      0.004559
      1.61657      2.30027     21.99321        -0.004596      0.008973      0.001830
      4.30170      0.12150     26.54085        -0.039669     -0.002904      0.003845
      0.23923      4.18060     28.09405        -0.031348     -0.029577      0.046025
      8.58068      6.34356      8.04584        -0.008268      0.007300     -0.048024
     11.68362      4.51124      8.05362         0.015908      0.000967     -0.042989
     10.62645      2.34448      9.69929        -0.001545     -0.024832     -0.022388
      7.52573      0.50952      9.69131        -0.007500      0.008619     -0.024329
     10.23114      6.29190     14.25361         0.000595      0.000844      0.002341
     12.39290      2.33974     15.79481         0.002730      0.010029     -0.000105
      8.86209      0.13414     20.34016         0.004685     -0.006329     -0.002193
     11.96446      6.30362     20.34558         0.006472      0.008562     -0.009815
     10.91510      4.13669     21.98930        -0.006087     -0.016318      0.003309
      7.81822      2.30027     21.99321        -0.008213      0.009975      0.003154
     10.48436      0.15557     26.54552        -0.031403     -0.009211      0.022957
      6.43351      4.15472     28.13920         0.014237      0.020723      0.034692
      3.10828      4.64367     13.52305         0.004034      0.017905      0.000782
      3.11462      7.95695     13.55829         0.004763     -0.007284      0.001465
      5.96592      6.28797     13.66997        -0.011246      0.002478      0.000918
      0.08380      2.35084     13.77493        -0.001502      0.003808     -0.005221
      3.93397      6.28299     16.27366         0.003136     -0.007227     -0.004534
      4.25517      2.34223     16.37942         0.007903      0.002239     -0.005315
      0.90616      0.67492     16.48848        -0.007694      0.009536     -0.005150
      0.91006      3.98845     16.52538        -0.002701     -0.013267     -0.003610
      3.39013      6.47394     25.79175         0.016868      0.050292      0.052859
      3.38093      1.78272     25.83509         0.032882     -0.048556      0.046965
      0.02349      0.17625     25.97526        -0.045689     -0.013595      0.037613
      0.39126      4.18563     26.07412        -0.008513      0.017152      0.122101
      4.18627      0.09834     28.56240         0.012869      0.008422     -0.115213
      4.48144      4.15617     28.67800         0.102121      0.000771     -0.046577
      1.14447      2.53278     28.84180        -0.028610      0.076777     -0.046830
      1.09200      5.84490     28.87034        -0.049822     -0.090252     -0.065182
      9.30993      4.64367     13.52305         0.004184      0.018064      0.000927
      9.31627      7.95695     13.55829         0.004750     -0.007358      0.001502
     12.16757      6.28797     13.66997        -0.011404      0.002403      0.000986
      6.28544      2.35084     13.77493        -0.001473      0.003791     -0.005384
     10.13562      6.28299     16.27366         0.003093     -0.007220     -0.004626
     10.45681      2.34223     16.37942         0.008158      0.002314     -0.005373
      7.10781      0.67492     16.48848        -0.007681      0.009645     -0.005198
      7.11170      3.98845     16.52538        -0.002581     -0.013276     -0.003606
      9.59124      6.49511     25.80177         0.025152      0.054037      0.052762
      9.55380      1.80506     25.82596         0.035769     -0.054446      0.049836
      6.24030      0.12706     25.96051        -0.043577     -0.003750      0.045862
      6.58060      4.16442     26.11634        -0.006990     -0.003471      0.112668
     10.35895      0.14466     28.56839         0.006409     -0.000342     -0.122291
     10.67609      4.13580     28.61623         0.118700      0.027039     -0.052474
      7.33012      2.49346     28.87788        -0.043670      0.085273     -0.059865
      7.34362      5.79987     28.90029        -0.041587     -0.092216     -0.046574
      1.38460      4.50136      7.15562        -0.062679      0.009552      0.004619
      4.48798      6.35312      7.16034        -0.027944     -0.013279      0.036886
      4.62839      2.48221      7.43152         0.003788      0.034827      0.027874
      1.54294      0.37859      7.42351        -0.020200     -0.055832      0.050632
      2.15677      6.47624     10.30949         0.028065      0.028732      0.000384
      5.27622      4.37191     10.32133         0.006383     -0.030633      0.018409
      5.41871      0.49614     10.57442         0.026831      0.004367      0.022573
      2.31884      2.34813     10.59158         0.018513     -0.005689     -0.006273
      1.66296      6.29713     19.44276        -0.015194     -0.001757     -0.009848
      4.77206      0.14916     19.46900         0.006255     -0.010917     -0.012405
      4.90215      4.28086     19.71965         0.000860      0.003067     -0.004952
      1.83065      2.17554     19.72775        -0.010139     -0.006397      0.008420
      2.44538      0.25874     22.60566         0.004497      0.022799     -0.024128
      5.57315      6.15972     22.61511         0.022221     -0.018227      0.026615
      5.70697      2.28792     22.86522        -0.004055      0.023830      0.014948
      2.61175      4.13937     22.89259         0.023438      0.009345     -0.006352
      7.58625      4.50136      7.15562        -0.062751      0.009473      0.004699
     10.68963      6.35312      7.16034        -0.028038     -0.013280      0.036862
     10.83004      2.48221      7.43152         0.003777      0.034813      0.027939
      7.74458      0.37859      7.42351        -0.020189     -0.055936      0.050748
      8.35842      6.47624     10.30949         0.028027      0.028787      0.000229
     11.47787      4.37191     10.32133         0.006399     -0.030549      0.018555
     11.62035      0.49614     10.57442         0.026942      0.004321      0.022602
      8.52049      2.34813     10.59158         0.018471     -0.005743     -0.006232
      7.86461      6.29713     19.44276        -0.014567     -0.001389     -0.010512
     10.97371      0.14916     19.46900         0.007029     -0.011409     -0.011963
     11.10380      4.28086     19.71965         0.001438      0.003721     -0.003741
      8.03230      2.17554     19.72775        -0.009342     -0.006497      0.008433
      8.64703      0.25874     22.60566         0.004941      0.021863     -0.026166
     11.77479      6.15972     22.61511         0.022145     -0.015931      0.030819
     11.90861      2.28792     22.86522        -0.007343      0.023822      0.009552
      8.81340      4.13937     22.89259         0.022799      0.015778     -0.005262
 -----------------------------------------------------------------------------------
    total drift:                               -0.033057     -0.070748      0.007493
```

So E = −942.5869 − (−927.3797) − (−15.0644) = −0.143 eV, against PET-MAD's −0.111. The largest force on the molecule's atoms is 0.08 eV/Å.

### Result

| Molecule | PET-MAD (eV) | DFT at that geometry, where checked (eV) | Closest contacts (Å) |
| --- | --- | --- | --- |
| H₂O, split | −0.40 | −0.40 | H–Cl 1.29, O–Si 1.62 |
| CO₂ | −0.30 | −0.13 | C–Cl 3.40, O–Cl 3.58 |
| NH₃ | −0.15 | −0.13 | H–Cl 3.05, N–Cl 3.42 |
| CO | −0.12 |  | O–Cl 3.55, C–Cl 3.57 |
| H₂O | −0.11 | −0.14 | H–Cl 2.76, O–Cl 3.43 |

DFT differs from PET-MAD by 0.00, +0.17, +0.02 and −0.03 eV. The largest in size, 0.17 eV, is taken as PET-MAD's error bar for the molecules that were checked.

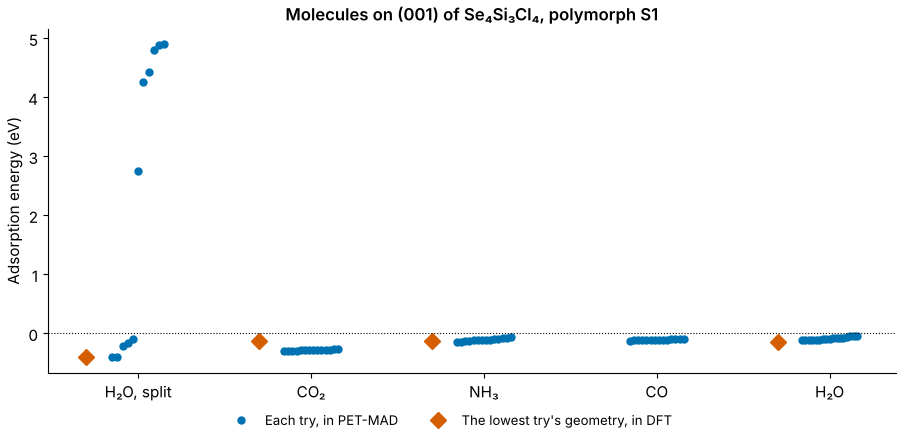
The adsorption energy at the end of each try that counts. Below zero the molecule is bound.

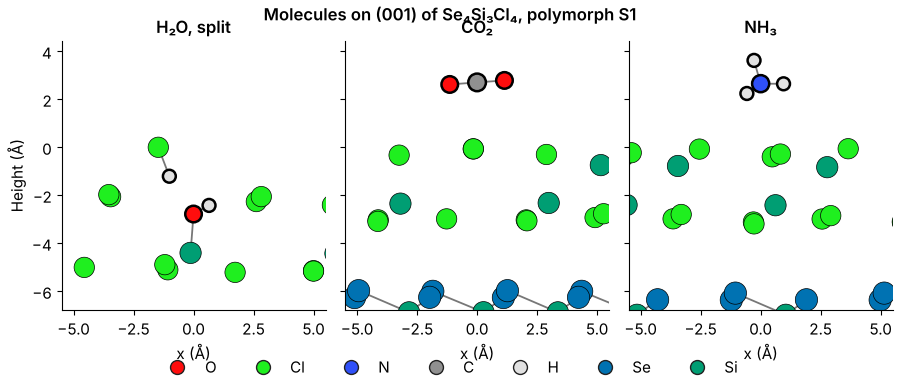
The geometries of the most strongly bound molecules in PET-MAD, seen along y, with a slice of the slab 7.2 Å deep. The molecule's atoms have heavy outlines and are drawn in front, and heights are from the face's outermost atom, which can lie outside the slice.

### Limits

These are static energies at 0 K for one molecule in each cell, with no zero-point energy or entropy. No barrier to splitting was calculated, and a search from random starts can miss the lowest site. Molecules with a spin, such as O₂, were left out, as PET-MAD has none. CO₂ was only started straight, and its lowest try stayed nearly so. Bent and bonded to the face, it might bind far more strongly. Under H₂O, split, an atom of the face moves 2.6 Å.
